# Simulated properties of Si3SnGeO9, polymorph F2

The nominal charges in Si3SnGeO9 are Si +4, Sn +2, Ge +4 and O -2. A structure search gave the polymorphs and their orderings their names. “The learned potential” is the interatomic potential of that search. Our DFT code, like VASP, is a plane-wave DFT code. These logs supplement a report on the compound, whose other calculations supply the inputs that aren't derived here.

F2-19, an ordering of polymorph F2, as relaxed in r²SCAN+rVV10 with no U, in fractional coordinates:
P1; a 9.483, b 9.751, c 11.117, α 87.6, β 69.2, γ 61.0
Si 0.871 0.724 0.312
Si 0.311 0.691 0.395
Si 0.127 0.775 0.688
Si 0.688 0.808 0.603
Si 0.258 0.480 0.247
Si 0.882 0.215 0.312
Si 0.313 0.198 0.391
Si 0.115 0.278 0.686
Si 0.684 0.313 0.605
Si 0.725 0.532 0.750
Si 0.698 0.058 0.260
Si 0.269 0.973 0.250
Sn 0.299 0.149 0.994
Sn 0.686 0.352 0.008
Sn 0.300 0.651 0.986
Sn 0.695 0.854 0.018
Ge 0.299 0.945 0.742
Ge 0.737 0.030 0.754
Ge 0.699 0.550 0.255
Ge 0.297 0.439 0.744
O 0.582 0.043 0.903
O 0.315 0.970 0.887
O 0.824 0.699 0.463
O 0.173 0.797 0.536
O 0.261 0.784 0.742
O 0.709 0.701 0.719
O 0.735 0.944 0.621
O 0.138 0.605 0.707
O 0.292 0.802 0.282
O 0.748 0.704 0.251
O 0.267 0.558 0.367
O 0.841 0.900 0.296
O 0.492 0.890 0.606
O 0.932 0.914 0.777
O 0.507 0.608 0.393
O 0.073 0.593 0.231
O 0.403 0.466 0.108
O 0.679 0.527 0.111
O 0.583 0.544 0.891
O 0.319 0.465 0.886
O 0.828 0.206 0.465
O 0.178 0.297 0.534
O 0.234 0.294 0.754
O 0.720 0.212 0.721
O 0.704 0.464 0.631
O 0.132 0.106 0.707
O 0.275 0.310 0.281
O 0.759 0.190 0.254
O 0.279 0.055 0.367
O 0.867 0.385 0.284
O 0.493 0.368 0.606
O 0.913 0.414 0.759
O 0.510 0.128 0.381
O 0.082 0.078 0.235
O 0.411 0.961 0.110
O 0.684 0.028 0.126
Si has 4 O at 1.59–1.64 Å; Sn has 3 O at 2.06–2.25 Å; Ge has 4 O at 1.71–1.77 Å.
By those neighbours, the Si polyhedra share corners with one another and form sheets; the Sn polyhedra share edges with one another and form isolated groups; no two Ge share an anion. All the bonds between cations and anions together form a three-dimensional network.

F2-123, an ordering of polymorph F2, as relaxed in r²SCAN+rVV10 with no U, in fractional coordinates:
P1; a 9.475, b 9.728, c 11.141, α 88.0, β 69.6, γ 61.0
Si 0.293 0.697 0.397
Si 0.136 0.778 0.688
Si 0.693 0.801 0.610
Si 0.311 0.944 0.739
Si 0.879 0.224 0.313
Si 0.309 0.195 0.393
Si 0.123 0.278 0.687
Si 0.689 0.308 0.607
Si 0.306 0.440 0.738
Si 0.732 0.525 0.752
Si 0.690 0.071 0.264
Si 0.269 0.972 0.250
Sn 0.305 0.144 0.990
Sn 0.693 0.344 0.004
Sn 0.305 0.648 0.980
Sn 0.694 0.854 0.024
Ge 0.854 0.730 0.314
Ge 0.743 0.024 0.757
Ge 0.683 0.553 0.256
Ge 0.246 0.478 0.242
O 0.586 0.043 0.905
O 0.328 0.971 0.872
O 0.827 0.687 0.471
O 0.170 0.807 0.539
O 0.262 0.803 0.741
O 0.720 0.694 0.724
O 0.737 0.939 0.625
O 0.171 0.600 0.700
O 0.281 0.804 0.282
O 0.702 0.726 0.261
O 0.225 0.577 0.381
O 0.832 0.918 0.305
O 0.495 0.883 0.616
O 0.937 0.904 0.781
O 0.493 0.594 0.389
O 0.060 0.590 0.205
O 0.409 0.462 0.099
O 0.683 0.522 0.107
O 0.589 0.537 0.890
O 0.322 0.471 0.871
O 0.826 0.208 0.465
O 0.171 0.293 0.535
O 0.237 0.314 0.747
O 0.737 0.201 0.718
O 0.710 0.459 0.632
O 0.160 0.100 0.709
O 0.260 0.298 0.281
O 0.758 0.199 0.252
O 0.293 0.041 0.367
O 0.855 0.398 0.291
O 0.495 0.363 0.618
O 0.918 0.404 0.764
O 0.501 0.146 0.384
O 0.082 0.090 0.239
O 0.410 0.956 0.109
O 0.675 0.034 0.133
Si has 4 O at 1.59–1.64 Å; Sn has 3 O at 2.05–2.26 Å; Ge has 4 O at 1.71–1.78 Å.
By those neighbours, the Si polyhedra share corners with one another and form sheets; the Sn polyhedra share edges with one another and form isolated groups; the Ge polyhedra share corners with one another and form isolated groups. All the bonds between cations and anions together form a three-dimensional network.

F2-205, an ordering of polymorph F2, as relaxed in r²SCAN+rVV10 with no U, in fractional coordinates:
P1; a 9.471, b 9.701, c 11.044, α 88.1, β 70.0, γ 60.9
Si 0.117 0.786 0.688
Si 0.687 0.801 0.614
Si 0.304 0.945 0.736
Si 0.732 0.026 0.756
Si 0.688 0.564 0.264
Si 0.270 0.461 0.237
Si 0.873 0.235 0.315
Si 0.120 0.284 0.687
Si 0.683 0.309 0.610
Si 0.302 0.447 0.737
Si 0.731 0.526 0.761
Si 0.262 0.973 0.241
Sn 0.302 0.153 0.983
Sn 0.696 0.350 0.017
Sn 0.305 0.647 0.987
Sn 0.687 0.851 0.014
Ge 0.878 0.716 0.315
Ge 0.303 0.694 0.390
Ge 0.313 0.187 0.394
Ge 0.702 0.059 0.262
O 0.586 0.043 0.895
O 0.319 0.977 0.870
O 0.832 0.686 0.476
O 0.148 0.814 0.538
O 0.241 0.814 0.743
O 0.716 0.695 0.730
O 0.718 0.946 0.637
O 0.157 0.606 0.704
O 0.270 0.803 0.262
O 0.735 0.708 0.253
O 0.273 0.535 0.365
O 0.872 0.897 0.294
O 0.493 0.871 0.615
O 0.915 0.912 0.774
O 0.510 0.622 0.392
O 0.087 0.571 0.216
O 0.414 0.454 0.102
O 0.667 0.531 0.133
O 0.588 0.540 0.900
O 0.321 0.475 0.871
O 0.821 0.212 0.466
O 0.149 0.313 0.537
O 0.242 0.314 0.743
O 0.719 0.193 0.719
O 0.712 0.453 0.642
O 0.163 0.103 0.699
O 0.291 0.288 0.261
O 0.751 0.213 0.251
O 0.289 0.024 0.366
O 0.843 0.412 0.296
O 0.488 0.379 0.614
O 0.917 0.408 0.774
O 0.515 0.119 0.405
O 0.075 0.104 0.235
O 0.403 0.962 0.102
O 0.672 0.031 0.122
Si has 4 O at 1.59–1.65 Å; Sn has 3 O at 2.06–2.25 Å; Ge has 4 O at 1.71–1.77 Å.
By those neighbours, the Si polyhedra share corners with one another and form isolated groups and sheets; the Sn polyhedra share edges with one another and form isolated groups; the Ge polyhedra share corners with one another and form isolated groups. All the bonds between cations and anions together form a three-dimensional network.

F2-1, one ordering of polymorph F2, as relaxed in r²SCAN+rVV10 with no U, in fractional coordinates:
P-1; a 4.878, b 8.320, c 11.036, α 68.3, β 86.1, γ 88.1
Si 2i 0.821 0.305 0.313
Si 2i 0.204 0.791 0.394
Si 2i 0.283 0.017 0.752
Sn 2i 0.107 0.205 0.990
Ge 2i 0.688 0.461 0.743
O 2i 0.165 0.019 0.892
O 2i 0.760 0.299 0.887
O 2i 0.727 0.209 0.465
O 2i 0.333 0.509 0.751
O 2i 0.602 0.072 0.720
O 2i 0.111 0.147 0.634
O 2i 0.852 0.659 0.707
O 2i 0.750 0.402 0.606
O 2i 0.251 0.818 0.765
Si has 4 O at 1.61–1.63 Å; Sn has 3 O at 2.07–2.25 Å; Ge has 4 O at 1.71–1.77 Å.
By those neighbours, the Si polyhedra share corners with one another and form chains; the Sn polyhedra share edges with one another and form isolated groups; no two Ge share an anion. All the bonds between cations and anions together form a three-dimensional network.

A calculation below may use another cell or other axes, or relax the structure again.

## Charges and bonding of Si3SnGeO9 in polymorph F2

Values are weighted means over 3 orderings of this polymorph, ordering F2-19 (P1) (51%), ordering F2-123 (P1) (25%) and ordering F2-205 (P1) (18%), which together stand for 94% of its weight at 300 K. Each one's share includes the orderings that it stands for, which have no DFT of their own.

Bader's analysis divides space at the surfaces across which the electron density has no gradient, so that each nucleus has a basin. The basins were found in the density of all electrons, rebuilt from the projector-augmented waves, with the weights of Yu and Trinkle in critic2. The smooth valence density was then added up in them, since a grid can't resolve the cusps at the nuclei.

### Ordering F2-19 (P1)

The cell has 56 atoms, and these vectors in Å, which fix the axes x, y and z and all fractional coordinates: a₁ = (9.4832, 0.0249, -0.0414); a₂ = (4.7070, 8.5397, -0.0067); a₃ = (3.9926, -1.6502, 10.2431). The density is that of r²SCAN+rVV10 in VASP at 600 eV, on a 2×2×2 mesh of k-points, and is tabulated on a grid of 144×144×160 points.

```
       N       E                     dE             d eps       ncg     rms          rms(c)
DAV:   1    -0.603467986760E+03   -0.60347E+03   -0.11253E+01  7024   0.275E+01    0.541E+00
DAV:   2    -0.603643884124E+03   -0.17590E+00   -0.24191E+00  7680   0.106E+01    0.703E+00
DAV:   3    -0.603677972572E+03   -0.34088E-01   -0.24507E-01  7624   0.252E+00    0.838E+00
DAV:   4    -0.603672293215E+03    0.56794E-02   -0.15636E-01  7648   0.348E+00    0.282E+00
DAV:   5    -0.603666436063E+03    0.58572E-02   -0.66265E-02  7616   0.138E+00    0.139E+00
DAV:   6    -0.603664711158E+03    0.17249E-02   -0.89005E-03  7680   0.514E-01    0.120E+00
DAV:   7    -0.603665702434E+03   -0.99128E-03   -0.11913E-03  7680   0.263E-01    0.113E+00
DAV:   8    -0.603662266676E+03    0.34358E-02   -0.11430E-02  7128   0.931E-01    0.526E-01
DAV:   9    -0.603661701549E+03    0.56513E-03   -0.55999E-03  7408   0.361E-01    0.266E-01
DAV:  10    -0.603661885816E+03   -0.18427E-03   -0.50402E-04  7352   0.150E-01    0.266E-01
DAV:  11    -0.603661724402E+03    0.16141E-03   -0.60039E-04  6760   0.125E-01    0.181E-01
DAV:  12    -0.603661430783E+03    0.29362E-03   -0.14948E-03  6888   0.298E-01    0.130E-01
DAV:  13    -0.603661433846E+03   -0.30635E-05   -0.46810E-04  7008   0.116E-01    0.113E-01
DAV:  14    -0.603661432158E+03    0.16879E-05   -0.16304E-05  3152   0.427E-02
   1 F= -.60366143E+03 E0= -.60366143E+03  d E =-.583846E-29
```

This is critic2's table, with the atoms in order of atomic number. Volumes are in bohr³, each of 0.14818 Å³. The last column has the valence electrons in each basin, and the columns cp, ncp and mult, which label the sites, aren't used. Nor are Pop and Lap, the sums of the whole density and its Laplacian, which the cusps spoil.

```
* Integrated atomic properties
# Integrable properties 1 to 4
# Id   cp   ncp   Name  Z   mult     Volume            Pop             Lap          electrons
  1    1    1      O    8   --   1.05062231E+02  9.28879465E+00  8.78517730E+00  7.30564376E+00
  2    2    2      O    8   --   1.28903827E+02  9.31162418E+00  6.16727068E+00  7.28491912E+00
  3    3    3      O    8   --   1.27427582E+02  9.63649603E+00  1.24958400E+00  7.62289269E+00
  4    4    4      O    8   --   1.27988563E+02  9.66134375E+00  8.16815044E-01  7.62560005E+00
  5    5    5      O    8   --   1.15686812E+02  9.47572387E+00 -1.38978559E+01  7.47814409E+00
  6    6    6      O    8   --   1.19292081E+02  9.74665601E+00 -5.27012090E+00  7.63906338E+00
  7    7    7      O    8   --   1.25257254E+02  9.45578480E+00  1.38882169E+00  7.45615731E+00
  8    8    8      O    8   --   1.26468129E+02  9.55139891E+00  6.00364668E+00  7.46257224E+00
  9    9    9      O    8   --   1.19226084E+02  9.64819197E+00  2.82253581E+00  7.64063666E+00
  10   10   10     O    8   --   1.19174360E+02  9.49703218E+00 -2.91566853E+00  7.48005759E+00
  11   11   11     O    8   --   1.25673551E+02  9.63927489E+00  8.74522312E-01  7.63585141E+00
  12   12   12     O    8   --   1.26904922E+02  9.63751834E+00  1.96500205E+00  7.63601914E+00
  13   13   13     O    8   --   1.24547275E+02  9.56005073E+00 -8.33993659E-01  7.45761172E+00
  14   14   14     O    8   --   1.18773986E+02  9.46069921E+00  8.15260388E-01  7.47090141E+00
  15   15   15     O    8   --   1.24161146E+02  9.47016536E+00 -1.39247393E+00  7.45689457E+00
  16   16   16     O    8   --   1.20756010E+02  9.66161150E+00  6.18538169E-01  7.63878089E+00
  17   17   17     O    8   --   1.06456989E+02  9.53333604E+00 -7.39045626E-01  7.50623781E+00
  18   18   18     O    8   --   1.29280382E+02  9.28810603E+00 -2.28946168E+01  7.28621058E+00
  19   19   19     O    8   --   1.05765123E+02  9.48500805E+00  2.12827650E+00  7.50202189E+00
  20   20   20     O    8   --   1.26436650E+02  9.30713398E+00  1.15735025E+01  7.28524675E+00
  21   21   21     O    8   --   1.28573409E+02  9.62326205E+00  9.19147883E-01  7.62568857E+00
  22   22   22     O    8   --   1.28884038E+02  9.62014830E+00 -5.90998067E-02  7.62688147E+00
  23   23   23     O    8   --   1.21395227E+02  9.46181448E+00 -1.84922925E+01  7.48133537E+00
  24   24   24     O    8   --   1.12358492E+02  9.44567818E+00 -2.91772341E+00  7.46327803E+00
  25   25   25     O    8   --   1.23374864E+02  9.69917695E+00  3.84514810E+00  7.63165018E+00
  26   26   26     O    8   --   1.24082721E+02  9.50020614E+00  2.60289720E+00  7.45699777E+00
  27   27   27     O    8   --   1.19469002E+02  9.65316703E+00  1.93477517E+00  7.63849175E+00
  28   28   28     O    8   --   1.24059507E+02  9.63672832E+00 -5.60997627E+00  7.64279324E+00
  29   29   29     O    8   --   1.25529753E+02  9.70824595E+00  3.16265866E+00  7.63559201E+00
  30   30   30     O    8   --   1.25461329E+02  9.44835138E+00  6.47137415E+00  7.46488031E+00
  31   31   31     O    8   --   1.23087765E+02  9.63871227E+00  2.54659442E+00  7.45623524E+00
  32   32   32     O    8   --   1.20726366E+02  9.63172035E+00  9.29136627E-02  7.63851255E+00
  33   33   33     O    8   --   1.23884007E+02  9.64561092E+00 -6.35993244E-01  7.63078318E+00
  34   34   34     O    8   --   1.20205374E+02  9.64976015E+00  1.09960727E-01  7.63784362E+00
  35   35   35     O    8   --   1.06330465E+02  9.48849915E+00  7.36714052E+00  7.50473216E+00
  36   36   36     O    8   --   1.30778368E+02  9.53080184E+00 -1.10113014E+01  7.51980770E+00
  37   37   37     Si   14  --   1.97723128E+01  1.06246014E+01 -1.61222372E+00  7.50274267E-01
  38   38   38     Si   14  --   1.96206561E+01  1.05481791E+01  4.67542655E-01  7.48757637E-01
  39   39   39     Si   14  --   1.98049125E+01  1.07577450E+01 -3.18682399E-01  7.59277566E-01
  40   40   40     Si   14  --   1.97377646E+01  1.04582037E+01  1.98834949E-01  7.54411403E-01
  41   41   41     Si   14  --   1.98890292E+01  1.05780743E+01 -2.73388812E+00  7.54004747E-01
  42   42   42     Si   14  --   1.97239332E+01  1.13895594E+01 -2.53920451E+00  7.49079467E-01
  43   43   43     Si   14  --   1.95142072E+01  1.04264022E+01 -1.42192555E+00  7.43336098E-01
  44   44   44     Si   14  --   1.98915966E+01  1.06228766E+01 -1.90968659E+00  7.53005182E-01
  45   45   45     Si   14  --   1.96550026E+01  1.06046390E+01 -4.51251223E+00  7.54585363E-01
  46   46   46     Si   14  --   1.98823062E+01  1.07159416E+01 -3.33308659E+00  7.54564775E-01
  47   47   47     Si   14  --   2.01507471E+01  1.04966888E+01 -9.33521080E-01  7.60491231E-01
  48   48   48     Si   14  --   1.97127636E+01  1.10647142E+01 -5.08012862E+00  7.52938870E-01
  49   49   49     Ge   32  --   5.46251641E+01  3.13148439E+01 -2.16944833E+00  1.14984732E+01
  50   50   50     Ge   32  --   5.36634402E+01  2.87140942E+01  4.40244465E-01  1.14711938E+01
  51   51   51     Ge   32  --   5.45623073E+01  2.86191613E+01  2.11017192E+00  1.14921611E+01
  52   52   52     Ge   32  --   5.47802412E+01  3.29197119E+01  5.54112510E+00  1.14969641E+01
  53   53   53     Sn   50  --   1.89503518E+02  4.70550189E+01  1.67991930E+00  1.25188592E+01
  54   54   54     Sn   50  --   1.90606502E+02  4.71212364E+01  1.68005633E+01  1.25197713E+01
  55   55   55     Sn   50  --   1.92007441E+02  5.04916320E+01 -6.81341628E-01  1.25207992E+01
  56   56   56     Sn   50  --   1.92273420E+02  1.20630661E+02  1.24158460E+01  1.25200859E+01
------------------------------------------------------------------------------------------------
  Sum                            5.60082091E+03  8.58851819E+02 -3.53104213E-11  3.76000001E+02
```

critic2 took 10.1 s, reading the grids included, with 16 threads (AMD EPYC).

The basins hold 376.000 of the cell's 376 valence electrons, and fill 829.96 of its 829.96 Å³. An atom's charge is the valence count that the calculation gives it, less the electrons N in its basin. Its radius is that of a sphere of the basin's volume.

| Site | Atoms | Fractional position | Valence | N | Charge (e) | Volume (Å³) | Radius (Å) |
| --- | --- | --- | --- | --- | --- | --- | --- |
| Si1 | 1 | 0.871 0.724 0.312 | 4 | 0.750 | +3.250 | 2.93 | 0.89 |
| Si2 | 1 | 0.311 0.691 0.395 | 4 | 0.749 | +3.251 | 2.91 | 0.89 |
| Si3 | 1 | 0.127 0.775 0.688 | 4 | 0.759 | +3.241 | 2.93 | 0.89 |
| Si4 | 1 | 0.688 0.808 0.603 | 4 | 0.754 | +3.246 | 2.92 | 0.89 |
| Si5 | 1 | 0.258 0.480 0.247 | 4 | 0.754 | +3.246 | 2.95 | 0.89 |
| Si6 | 1 | 0.882 0.215 0.312 | 4 | 0.749 | +3.251 | 2.92 | 0.89 |
| Si7 | 1 | 0.313 0.198 0.391 | 4 | 0.743 | +3.257 | 2.89 | 0.88 |
| Si8 | 1 | 0.115 0.278 0.686 | 4 | 0.753 | +3.247 | 2.95 | 0.89 |
| Si9 | 1 | 0.684 0.313 0.605 | 4 | 0.755 | +3.245 | 2.91 | 0.89 |
| Si10 | 1 | 0.725 0.532 0.750 | 4 | 0.755 | +3.245 | 2.95 | 0.89 |
| Si11 | 1 | 0.698 0.058 0.260 | 4 | 0.760 | +3.240 | 2.99 | 0.89 |
| Si12 | 1 | 0.269 0.973 0.250 | 4 | 0.753 | +3.247 | 2.92 | 0.89 |
| Sn1 | 1 | 0.299 0.149 0.994 | 14 | 12.519 | +1.481 | 28.08 | 1.89 |
| Sn2 | 1 | 0.686 0.352 0.008 | 14 | 12.520 | +1.480 | 28.25 | 1.89 |
| Sn3 | 1 | 0.300 0.651 0.986 | 14 | 12.521 | +1.479 | 28.45 | 1.89 |
| Sn4 | 1 | 0.695 0.854 0.018 | 14 | 12.520 | +1.480 | 28.49 | 1.89 |
| Ge1 | 1 | 0.299 0.945 0.742 | 14 | 11.498 | +2.502 | 8.09 | 1.25 |
| Ge2 | 1 | 0.737 0.030 0.754 | 14 | 11.471 | +2.529 | 7.95 | 1.24 |
| Ge3 | 1 | 0.699 0.550 0.255 | 14 | 11.492 | +2.508 | 8.09 | 1.25 |
| Ge4 | 1 | 0.297 0.439 0.744 | 14 | 11.497 | +2.503 | 8.12 | 1.25 |
| O1 | 1 | 0.582 0.043 0.903 | 6 | 7.306 | -1.306 | 15.57 | 1.55 |
| O2 | 1 | 0.315 0.970 0.887 | 6 | 7.285 | -1.285 | 19.10 | 1.66 |
| O3 | 1 | 0.824 0.699 0.463 | 6 | 7.623 | -1.623 | 18.88 | 1.65 |
| O4 | 1 | 0.173 0.797 0.536 | 6 | 7.626 | -1.626 | 18.97 | 1.65 |
| O5 | 1 | 0.261 0.784 0.742 | 6 | 7.478 | -1.478 | 17.14 | 1.60 |
| O6 | 1 | 0.709 0.701 0.719 | 6 | 7.639 | -1.639 | 17.68 | 1.62 |
| O7 | 1 | 0.735 0.944 0.621 | 6 | 7.456 | -1.456 | 18.56 | 1.64 |
| O8 | 1 | 0.138 0.605 0.707 | 6 | 7.463 | -1.463 | 18.74 | 1.65 |
| O9 | 1 | 0.292 0.802 0.282 | 6 | 7.641 | -1.641 | 17.67 | 1.62 |
| O10 | 1 | 0.748 0.704 0.251 | 6 | 7.480 | -1.480 | 17.66 | 1.62 |
| O11 | 1 | 0.267 0.558 0.367 | 6 | 7.636 | -1.636 | 18.62 | 1.64 |
| O12 | 1 | 0.841 0.900 0.296 | 6 | 7.636 | -1.636 | 18.81 | 1.65 |
| O13 | 1 | 0.492 0.890 0.606 | 6 | 7.458 | -1.458 | 18.46 | 1.64 |
| O14 | 1 | 0.932 0.914 0.777 | 6 | 7.471 | -1.471 | 17.60 | 1.61 |
| O15 | 1 | 0.507 0.608 0.393 | 6 | 7.457 | -1.457 | 18.40 | 1.64 |
| O16 | 1 | 0.073 0.593 0.231 | 6 | 7.639 | -1.639 | 17.89 | 1.62 |
| O17 | 1 | 0.403 0.466 0.108 | 6 | 7.506 | -1.506 | 15.78 | 1.56 |
| O18 | 1 | 0.679 0.527 0.111 | 6 | 7.286 | -1.286 | 19.16 | 1.66 |
| O19 | 1 | 0.583 0.544 0.891 | 6 | 7.502 | -1.502 | 15.67 | 1.55 |
| O20 | 1 | 0.319 0.465 0.886 | 6 | 7.285 | -1.285 | 18.74 | 1.65 |
| O21 | 1 | 0.828 0.206 0.465 | 6 | 7.626 | -1.626 | 19.05 | 1.66 |
| O22 | 1 | 0.178 0.297 0.534 | 6 | 7.627 | -1.627 | 19.10 | 1.66 |
| O23 | 1 | 0.234 0.294 0.754 | 6 | 7.481 | -1.481 | 17.99 | 1.63 |
| O24 | 1 | 0.720 0.212 0.721 | 6 | 7.463 | -1.463 | 16.65 | 1.58 |
| O25 | 1 | 0.704 0.464 0.631 | 6 | 7.632 | -1.632 | 18.28 | 1.63 |
| O26 | 1 | 0.132 0.106 0.707 | 6 | 7.457 | -1.457 | 18.39 | 1.64 |
| O27 | 1 | 0.275 0.310 0.281 | 6 | 7.638 | -1.638 | 17.70 | 1.62 |
| O28 | 1 | 0.759 0.190 0.254 | 6 | 7.643 | -1.643 | 18.38 | 1.64 |
| O29 | 1 | 0.279 0.055 0.367 | 6 | 7.636 | -1.636 | 18.60 | 1.64 |
| O30 | 1 | 0.867 0.385 0.284 | 6 | 7.465 | -1.465 | 18.59 | 1.64 |
| O31 | 1 | 0.493 0.368 0.606 | 6 | 7.456 | -1.456 | 18.24 | 1.63 |
| O32 | 1 | 0.913 0.414 0.759 | 6 | 7.638 | -1.638 | 17.89 | 1.62 |
| O33 | 1 | 0.510 0.128 0.381 | 6 | 7.631 | -1.631 | 18.36 | 1.64 |
| O34 | 1 | 0.082 0.078 0.235 | 6 | 7.638 | -1.638 | 17.81 | 1.62 |
| O35 | 1 | 0.411 0.961 0.110 | 6 | 7.505 | -1.505 | 15.76 | 1.56 |
| O36 | 1 | 0.684 0.028 0.126 | 6 | 7.520 | -1.520 | 19.38 | 1.67 |

For an error bar the charges were found again in r²SCAN with lighter settings: 500 eV, a 2×1×1 mesh, a grid of 120×120×144 points and no rVV10.

```
* Integrated atomic properties
# Integrable properties 1 to 4
# Id   cp   ncp   Name  Z   mult     Volume            Pop             Lap          electrons
  1    1    1      O    8   --   1.04952639E+02  9.44964493E+00  6.40563877E-01  7.30390754E+00
  2    2    2      O    8   --   1.29174532E+02  9.26257644E+00  2.62068725E+00  7.28409889E+00
  3    3    3      O    8   --   1.27790540E+02  9.63841365E+00 -1.04361202E+00  7.62070133E+00
  4    4    4      O    8   --   1.28372127E+02  9.60734503E+00 -1.65220919E+00  7.62349108E+00
  5    5    5      O    8   --   1.15514051E+02  9.50534880E+00 -6.75923107E+00  7.47446397E+00
  6    6    6      O    8   --   1.19156667E+02  9.63607853E+00  4.07000053E+00  7.63496711E+00
  7    7    7      O    8   --   1.25296373E+02  9.41423612E+00  4.28481964E-01  7.45288293E+00
  8    8    8      O    8   --   1.25901495E+02  9.45499769E+00  6.71755862E+00  7.45824829E+00
  9    9    9      O    8   --   1.19017845E+02  9.65287644E+00 -1.47356568E+00  7.63642119E+00
  10   10   10     O    8   --   1.19112193E+02  9.46758897E+00 -3.28173053E+00  7.47607492E+00
  11   11   11     O    8   --   1.25941972E+02  9.89533252E+00 -1.67366020E+00  7.63249077E+00
  12   12   12     O    8   --   1.26439318E+02  9.65349323E+00  1.21092817E+00  7.63096571E+00
  13   13   13     O    8   --   1.24053326E+02  9.50467269E+00 -5.40429761E-01  7.45295195E+00
  14   14   14     O    8   --   1.18335619E+02  9.45315632E+00 -4.98870187E-01  7.46612370E+00
  15   15   15     O    8   --   1.23698549E+02  9.45388911E+00 -3.78019139E+00  7.45232402E+00
  16   16   16     O    8   --   1.20339746E+02  9.71888069E+00 -1.15169551E+00  7.63373104E+00
  17   17   17     O    8   --   1.06466951E+02  9.49779359E+00  4.89643813E-01  7.50479730E+00
  18   18   18     O    8   --   1.29600139E+02  9.26866841E+00 -1.85520098E+00  7.28573380E+00
  19   19   19     O    8   --   1.05716378E+02  9.52750345E+00  1.34136504E+00  7.50055944E+00
  20   20   20     O    8   --   1.26731961E+02  9.26753569E+00  4.01203519E-01  7.28477099E+00
  21   21   21     O    8   --   1.28998884E+02  9.66913294E+00 -9.43042509E-01  7.62335626E+00
  22   22   22     O    8   --   1.29265611E+02  9.66429224E+00  3.43013700E-01  7.62462595E+00
  23   23   23     O    8   --   1.21156367E+02  9.43421693E+00 -3.84471310E+00  7.47741577E+00
  24   24   24     O    8   --   1.12259806E+02  9.43814366E+00  6.18679093E-01  7.45955691E+00
  25   25   25     O    8   --   1.23611035E+02  9.65158075E+00  1.77615210E+00  7.62811396E+00
  26   26   26     O    8   --   1.23548906E+02  9.43985183E+00  2.74030340E+00  7.45286391E+00
  27   27   27     O    8   --   1.19323263E+02  9.62096062E+00 -1.29953831E-02  7.63449416E+00
  28   28   28     O    8   --   1.23887351E+02  9.66223404E+00 -5.89644247E+00  7.63852245E+00
  29   29   29     O    8   --   1.25706940E+02  9.64178636E+00 -8.41099735E-01  7.63213909E+00
  30   30   30     O    8   --   1.24896703E+02  9.58648857E+00  4.93750164E+00  7.46039455E+00
  31   31   31     O    8   --   1.22690557E+02  9.46419886E+00 -2.01773721E+00  7.45180705E+00
  32   32   32     O    8   --   1.20141210E+02  9.61406051E+00  6.65597711E-01  7.63333320E+00
  33   33   33     O    8   --   1.23370671E+02  9.63539332E+00 -9.25353042E-01  7.62566634E+00
  34   34   34     O    8   --   1.19555495E+02  9.65959736E+00 -4.13491211E-01  7.63267802E+00
  35   35   35     O    8   --   1.06307681E+02  9.48487739E+00  9.78400649E-01  7.50324339E+00
  36   36   36     O    8   --   1.31177482E+02  9.51416537E+00  1.23216477E-03  7.51901772E+00
  37   37   37     Si   14  --   1.99930716E+01  1.06370333E+01  1.02552635E+00  7.58137635E-01
  38   38   38     Si   14  --   1.98506783E+01  1.11801467E+01  4.26345339E+00  7.56488831E-01
  39   39   39     Si   14  --   2.00356944E+01  1.13656454E+01  2.92606958E+00  7.67362070E-01
  40   40   40     Si   14  --   1.99612599E+01  1.06425149E+01  9.79891837E-01  7.62164412E-01
  41   41   41     Si   14  --   2.01461877E+01  1.03102265E+01  2.00350516E-01  7.62597492E-01
  42   42   42     Si   14  --   1.99447021E+01  1.06849970E+01  7.41675918E-01  7.57036471E-01
  43   43   43     Si   14  --   1.97387590E+01  1.04148161E+01  1.94688890E+00  7.51022880E-01
  44   44   44     Si   14  --   2.01044726E+01  1.06353502E+01  8.11585990E-01  7.60780980E-01
  45   45   45     Si   14  --   1.98827436E+01  1.05699257E+01  3.15946960E-01  7.62577310E-01
  46   46   46     Si   14  --   2.01257498E+01  1.17532769E+01 -5.75215104E+00  7.63206971E-01
  47   47   47     Si   14  --   2.04175227E+01  1.06555980E+01  1.57181223E+00  7.69276717E-01
  48   48   48     Si   14  --   1.99569087E+01  1.11692221E+01  1.60456531E+00  7.61439847E-01
  49   49   49     Ge   32  --   5.47682320E+01  2.90470213E+01  1.02251520E-01  1.15049705E+01
  50   50   50     Ge   32  --   5.39440759E+01  2.81771447E+01 -1.87679958E+00  1.14785432E+01
  51   51   51     Ge   32  --   5.47304715E+01  2.93542305E+01  5.20253586E+00  1.14993528E+01
  52   52   52     Ge   32  --   5.49166298E+01  2.80905528E+01  3.71014317E+00  1.15032618E+01
  53   53   53     Sn   50  --   1.89564761E+02  5.38127119E+01 -6.12642997E+00  1.25179538E+01
  54   54   54     Sn   50  --   1.90709760E+02  4.68004178E+01  3.79703870E-01  1.25184899E+01
  55   55   55     Sn   50  --   1.92026270E+02  5.89145480E+01  7.87329743E-02  1.25192278E+01
  56   56   56     Sn   50  --   1.92388399E+02  4.64671951E+01 -3.63218039E+00  1.25190694E+01
  57    --   --    ??   --  --   1.04176597E-01  1.03505024E-04  1.50384529E-01  1.03646707E-04
------------------------------------------------------------------------------------------------
  Sum                            5.60082091E+03  7.94193692E+02 -5.18474152E-13  3.75999999E+02
```

critic2 took 8.2 s, reading the grids included, with 16 threads (AMD EPYC).

Then they were found with those settings in the hybrid HSE06.

```
       N       E                     dE             d eps       ncg     rms          rms(c)
DAV:   1    -0.504032493964E+03   -0.50403E+03   -0.66103E+00  1488   0.225E+01    0.547E+00
DAV:   2    -0.504187684922E+03   -0.15519E+00   -0.13178E+00  1584   0.621E+00    0.382E+00
DAV:   3    -0.504190135202E+03   -0.24503E-02   -0.90512E-02  1664   0.217E+00    0.315E+00
DAV:   4    -0.504189771312E+03    0.36389E-03   -0.21579E-02  1448   0.871E-01    0.245E+00
DAV:   5    -0.504189774479E+03   -0.31669E-05   -0.35087E-03   720   0.459E-01    0.187E+00
DAV:   6    -0.504189532100E+03    0.24238E-03   -0.10956E-03   536   0.565E-01    0.141E+00
DAV:   7    -0.504189442543E+03    0.89557E-04   -0.19679E-03   544   0.431E-01    0.107E+00
DAV:   8    -0.504189444561E+03   -0.20181E-05   -0.14208E-03   528   0.606E-01    0.811E-01
DAV:   9    -0.504189548548E+03   -0.10399E-03   -0.20012E-03   496   0.453E-01    0.620E-01
DAV:  10    -0.504189659588E+03   -0.11104E-03   -0.13950E-03   488   0.570E-01    0.473E-01
DAV:  11    -0.504189763709E+03   -0.10412E-03   -0.11446E-03   464   0.430E-01    0.363E-01
DAV:  12    -0.504189866986E+03   -0.10328E-03   -0.10280E-03   464   0.533E-01    0.279E-01
DAV:  13    -0.504189967060E+03   -0.10007E-03   -0.97800E-04   464   0.407E-01    0.217E-01
DAV:  14    -0.504190060468E+03   -0.93408E-04   -0.86362E-04   464   0.481E-01
   1 F= -.50419006E+03 E0= -.50419006E+03  d E =-.680477E-23
```

```
* Integrated atomic properties
# Integrable properties 1 to 4
# Id   cp   ncp   Name  Z   mult     Volume            Pop             Lap          electrons
  1    1    1      O    8   --   1.05421724E+02  9.46342257E+00  5.65848389E-01  7.31817901E+00
  2    2    2      O    8   --   1.29853515E+02  9.27833447E+00  7.54059474E-01  7.30052824E+00
  3    3    3      O    8   --   1.27709686E+02  9.63103125E+00 -1.02090472E+00  7.61293464E+00
  4    4    4      O    8   --   1.28279002E+02  9.59987036E+00 -1.67170706E+00  7.61576853E+00
  5    5    5      O    8   --   1.15646038E+02  9.50795503E+00 -6.20422083E+00  7.47736496E+00
  6    6    6      O    8   --   1.18993554E+02  9.62846940E+00  4.08237376E+00  7.62741769E+00
  7    7    7      O    8   --   1.25506103E+02  9.41596550E+00  2.95767116E-01  7.45463150E+00
  8    8    8      O    8   --   1.26043097E+02  9.45649949E+00  6.56674377E+00  7.46011647E+00
  9    9    9      O    8   --   1.18848847E+02  9.64521123E+00 -1.49110852E+00  7.62862169E+00
  10   10   10     O    8   --   1.19271032E+02  9.46957618E+00 -3.13946498E+00  7.47822991E+00
  11   11   11     O    8   --   1.25828781E+02  9.88743095E+00 -1.85165860E+00  7.62431954E+00
  12   12   12     O    8   --   1.26284402E+02  9.64593327E+00  1.25319706E+00  7.62327779E+00
  13   13   13     O    8   --   1.24309790E+02  9.50653782E+00 -6.71083678E-01  7.45483075E+00
  14   14   14     O    8   --   1.18455363E+02  9.45586909E+00 -5.07277053E-01  7.46931830E+00
  15   15   15     O    8   --   1.23919076E+02  9.45560084E+00 -3.56845533E+00  7.45395903E+00
  16   16   16     O    8   --   1.20129469E+02  9.71247066E+00 -1.17419542E+00  7.62746830E+00
  17   17   17     O    8   --   1.06590570E+02  9.50110821E+00  4.54000242E-01  7.50825594E+00
  18   18   18     O    8   --   1.30259143E+02  9.28388154E+00 -2.03580053E+00  7.30157076E+00
  19   19   19     O    8   --   1.05824694E+02  9.53081917E+00  1.48717634E+00  7.50406107E+00
  20   20   20     O    8   --   1.27376159E+02  9.28313068E+00  1.30675769E+00  7.30101823E+00
  21   21   21     O    8   --   1.28921928E+02  9.66166095E+00 -9.72979319E-01  7.61553753E+00
  22   22   22     O    8   --   1.29166783E+02  9.65656798E+00  3.39048265E-01  7.61649708E+00
  23   23   23     O    8   --   1.21365267E+02  9.43647620E+00 -3.56561808E+00  7.48008912E+00
  24   24   24     O    8   --   1.12355455E+02  9.43982006E+00  6.07425212E-01  7.46142169E+00
  25   25   25     O    8   --   1.23515524E+02  9.64417970E+00  1.68840731E+00  7.62050260E+00
  26   26   26     O    8   --   1.23641191E+02  9.44134739E+00  2.61616897E+00  7.45467355E+00
  27   27   27     O    8   --   1.19157458E+02  9.61335009E+00  4.35140992E-02  7.62665261E+00
  28   28   28     O    8   --   1.23808739E+02  9.65575929E+00 -6.03416523E+00  7.63215024E+00
  29   29   29     O    8   --   1.25595319E+02  9.63392665E+00 -1.11880916E+00  7.62384231E+00
  30   30   30     O    8   --   1.25010874E+02  9.58760107E+00  5.02890641E+00  7.46178499E+00
  31   31   31     O    8   --   1.22917975E+02  9.46604756E+00 -1.98856581E+00  7.45367409E+00
  32   32   32     O    8   --   1.19915619E+02  9.60776754E+00  7.11274632E-01  7.62726303E+00
  33   33   33     O    8   --   1.23272862E+02  9.62791738E+00 -9.51789110E-01  7.61776316E+00
  34   34   34     O    8   --   1.19347373E+02  9.65343069E+00 -3.37499841E-01  7.62658812E+00
  35   35   35     O    8   --   1.06433047E+02  9.48799039E+00  1.04636645E+00  7.50650470E+00
  36   36   36     O    8   --   1.31336681E+02  9.51655441E+00  8.01976472E-02  7.52178318E+00
  37   37   37     Si   14  --   2.02288615E+01  1.06540115E+01  1.10122292E+00  7.74452488E-01
  38   38   38     Si   14  --   2.00887612E+01  1.11972402E+01  4.34353476E+00  7.72879486E-01
  39   39   39     Si   14  --   2.02623922E+01  1.13825314E+01  2.92695440E+00  7.83670078E-01
  40   40   40     Si   14  --   2.01933949E+01  1.06594293E+01  1.02481415E+00  7.78447709E-01
  41   41   41     Si   14  --   2.03896832E+01  1.03275029E+01  2.11117480E-01  7.79220460E-01
  42   42   42     Si   14  --   2.01781275E+01  1.07019611E+01  7.56883869E-01  7.73336375E-01
  43   43   43     Si   14  --   1.99759330E+01  1.04317979E+01  2.02415658E+00  7.67278998E-01
  44   44   44     Si   14  --   2.03378659E+01  1.06522708E+01  7.86206792E-01  7.77097269E-01
  45   45   45     Si   14  --   2.01146231E+01  1.05868290E+01  3.90760965E-01  7.78848700E-01
  46   46   46     Si   14  --   2.03665319E+01  1.17705340E+01 -5.68913011E+00  7.79803596E-01
  47   47   47     Si   14  --   2.06618133E+01  1.06728738E+01  1.69482699E+00  7.85919372E-01
  48   48   48     Si   14  --   2.01994354E+01  1.11865552E+01  1.61489507E+00  7.78090284E-01
  49   49   49     Ge   32  --   5.38510023E+01  2.90217298E+01 -4.64565149E-01  1.14794598E+01
  50   50   50     Ge   32  --   5.30849543E+01  2.81527679E+01 -1.93506209E+00  1.14538842E+01
  51   51   51     Ge   32  --   5.38212515E+01  2.93292765E+01  4.93840832E+00  1.14741023E+01
  52   52   52     Ge   32  --   5.40044729E+01  2.80654846E+01  3.54807016E+00  1.14779761E+01
  53   53   53     Sn   50  --   1.89028468E+02  5.37922448E+01 -6.09741509E+00  1.24985709E+01
  54   54   54     Sn   50  --   1.90218581E+02  4.67796024E+01  4.72034471E-01  1.24991052E+01
  55   55   55     Sn   50  --   1.91511390E+02  5.88935623E+01  1.81946978E+00  1.24993862E+01
  56   56   56     Sn   50  --   1.91884007E+02  4.64465797E+01 -4.21790768E+00  1.24997722E+01
  57    --   --    ??   --  --   1.07219197E-01  9.64500008E-05  1.28793870E-01  9.72248456E-05
------------------------------------------------------------------------------------------------
  Sum                            5.60082091E+03  7.94194397E+02 -1.33920652E-11  3.75999999E+02
```

The error bar is the root of the sum of the squares of the two changes in each element's mean. It covers the settings and the choice between these two functionals, and not the choice of how to divide space.

| Element | First run (e) | Lighter settings (e) | HSE06 (e) | ± |
| --- | --- | --- | --- | --- |
| Si | +3.247 | +3.239 | +3.223 | 0.018 |
| Sn | +1.480 | +1.481 | +1.501 | 0.020 |
| Ge | +2.510 | +2.503 | +2.529 | 0.026 |
| O | -1.526 | -1.522 | -1.522 | 0.003 |

Hirshfeld's rule divides space otherwise. It shares the density at each point among the atoms in proportion to their free, neutral densities, and usually gives smaller charges. Here it was applied to the smooth valence density of the first run.

```
* Integrated atomic properties
# Integrable properties 1 to 4
# Id   cp   ncp   Name  Z   mult     Volume            Pop             Lap          electrons
  1    1    1      O    8   --   5.97171345E+01  8.30791070E+00 -2.41003991E+00  6.33755698E+00
  2    2    2      O    8   --   7.02801090E+01  8.39341363E+00 -2.13935103E+00  6.38151749E+00
  3    3    3      O    8   --   6.63557872E+01  8.27887387E+00 -2.94908522E+00  6.24546842E+00
  4    4    4      O    8   --   6.64635733E+01  8.30129103E+00 -2.96068551E+00  6.24589826E+00
  5    5    5      O    8   --   6.23682453E+01  8.28853700E+00 -2.65150303E+00  6.29610257E+00
  6    6    6      O    8   --   6.23645238E+01  8.37657576E+00 -3.00788247E+00  6.24997367E+00
  7    7    7      O    8   --   6.78271110E+01  8.29010288E+00 -2.55356392E+00  6.29662672E+00
  8    8    8      O    8   --   6.85625701E+01  8.38238581E+00 -2.54450227E+00  6.29898481E+00
  9    9    9      O    8   --   6.16141418E+01  8.27476510E+00 -3.00851454E+00  6.24743030E+00
  10   10   10     O    8   --   6.27394264E+01  8.30709000E+00 -2.66845126E+00  6.29531221E+00
  11   11   11     O    8   --   6.49124175E+01  8.27396250E+00 -2.96206064E+00  6.25072279E+00
  12   12   12     O    8   --   6.54395418E+01  8.27362252E+00 -2.95785506E+00  6.25291342E+00
  13   13   13     O    8   --   6.88267422E+01  8.39716724E+00 -2.53197102E+00  6.29999187E+00
  14   14   14     O    8   --   6.48433127E+01  8.28090020E+00 -2.61825655E+00  6.29685343E+00
  15   15   15     O    8   --   6.86248739E+01  8.30764379E+00 -2.53684373E+00  6.29946559E+00
  16   16   16     O    8   --   6.24984953E+01  8.29091081E+00 -3.02544016E+00  6.24860940E+00
  17   17   17     O    8   --   5.78714715E+01  8.33785261E+00 -2.83290928E+00  6.29827087E+00
  18   18   18     O    8   --   7.04834974E+01  8.36874861E+00 -2.15267245E+00  6.38164713E+00
  19   19   19     O    8   --   5.79580882E+01  8.29162526E+00 -2.82352715E+00  6.29628408E+00
  20   20   20     O    8   --   6.95651273E+01  8.38825910E+00 -2.12335692E+00  6.38119265E+00
  21   21   21     O    8   --   6.62594153E+01  8.26270190E+00 -2.96418900E+00  6.24503904E+00
  22   22   22     O    8   --   6.60923056E+01  8.25893731E+00 -2.96151850E+00  6.24554412E+00
  23   23   23     O    8   --   6.36321696E+01  8.27546838E+00 -2.62797079E+00  6.30052991E+00
  24   24   24     O    8   --   6.21436712E+01  8.26934753E+00 -2.60600278E+00  6.29378315E+00
  25   25   25     O    8   --   6.49850252E+01  8.33799456E+00 -2.95462764E+00  6.25119519E+00
  26   26   26     O    8   --   6.78721074E+01  8.33576262E+00 -2.53798470E+00  6.29793737E+00
  27   27   27     O    8   --   6.20317662E+01  8.28192485E+00 -3.00395359E+00  6.24799594E+00
  28   28   28     O    8   --   6.24758130E+01  8.26631014E+00 -3.02366753E+00  6.25397112E+00
  29   29   29     O    8   --   6.51828848E+01  8.34294931E+00 -2.96738865E+00  6.25049973E+00
  30   30   30     O    8   --   6.79958266E+01  8.27815807E+00 -2.56736911E+00  6.30019026E+00
  31   31   31     O    8   --   6.85425767E+01  8.47567665E+00 -2.52943370E+00  6.29824112E+00
  32   32   32     O    8   --   6.22751787E+01  8.26021364E+00 -3.02374009E+00  6.24718229E+00
  33   33   33     O    8   --   6.58749122E+01  8.28845144E+00 -2.92668928E+00  6.25427527E+00
  34   34   34     O    8   --   6.23259633E+01  8.27841435E+00 -3.03623618E+00  6.24666806E+00
  35   35   35     O    8   --   5.78978340E+01  8.29326481E+00 -2.79767731E+00  6.29696616E+00
  36   36   36     O    8   --   6.79308377E+01  8.36740231E+00 -2.54239144E+00  6.34253451E+00
  37   37   37     Si   14  --   1.40406329E+02  1.33631614E+01  5.88337841E+00  3.53074427E+00
  38   38   38     Si   14  --   1.39614162E+02  1.32875096E+01  5.92435297E+00  3.53049470E+00
  39   39   39     Si   14  --   1.37972491E+02  1.35175311E+01  5.94733286E+00  3.56590931E+00
  40   40   40     Si   14  --   1.38654086E+02  1.32050543E+01  5.95391495E+00  3.54534583E+00
  41   41   41     Si   14  --   1.34124913E+02  1.33263383E+01  5.84977159E+00  3.54185414E+00
  42   42   42     Si   14  --   1.41297618E+02  1.41311721E+01  5.93201255E+00  3.53305286E+00
  43   43   43     Si   14  --   1.38910314E+02  1.31579195E+01  5.92236318E+00  3.51460281E+00
  44   44   44     Si   14  --   1.41790821E+02  1.33698244E+01  5.91850520E+00  3.54451436E+00
  45   45   45     Si   14  --   1.36232827E+02  1.33544041E+01  5.95933046E+00  3.54881131E+00
  46   46   46     Si   14  --   1.32991390E+02  1.34650204E+01  5.88129965E+00  3.54313869E+00
  47   47   47     Si   14  --   1.40437070E+02  1.32572421E+01  5.86038794E+00  3.56001202E+00
  48   48   48     Si   14  --   1.33608424E+02  1.38180321E+01  5.87558337E+00  3.54655657E+00
  49   49   49     Ge   32  --   1.52294987E+02  3.32023283E+01  4.01147356E+00  1.33134573E+01
  50   50   50     Ge   32  --   1.47009353E+02  3.06069538E+01  4.06543548E+00  1.32905080E+01
  51   51   51     Ge   32  --   1.54158227E+02  3.05100988E+01  4.06727509E+00  1.33103013E+01
  52   52   52     Ge   32  --   1.53869480E+02  3.48095717E+01  3.96166051E+00  1.33142113E+01
  53   53   53     Sn   50  --   2.51240475E+02  4.80311850E+01  2.94867545E+00  1.35023740E+01
  54   54   54     Sn   50  --   2.50671031E+02  4.80868660E+01  2.89511537E+00  1.34916758E+01
  55   55   55     Sn   50  --   2.50416852E+02  5.14600615E+01  2.90237420E+00  1.34955445E+01
  56   56   56     Sn   50  --   2.52285582E+02  1.21606928E+02  2.76906961E+00  1.35035156E+01
------------------------------------------------------------------------------------------------
  Sum                            5.60082091E+03  8.58851819E+02  1.09317000E-11  3.76000001E+02
```

critic2 took 18.3 s, reading the grids included, with 16 threads (AMD EPYC).

| Element | Valence | Mean N | Hirshfeld charge (e) | Bader charge (e) |
| --- | --- | --- | --- | --- |
| Si | 4 | 3.542 | +0.458 | +3.247 |
| Sn | 14 | 13.498 | +0.502 | +1.480 |
| Ge | 14 | 13.307 | +0.693 | +2.510 |
| O | 6 | 6.285 | -0.285 | -1.526 |

The nominal charges are oxidation states that were assumed with the composition, and not calculated, so they need not be this structure's. Against them the mean Bader charges are Si +3.25 for +4 (81%), Sn +1.48 for +2 (74%), Ge +2.51 for +4 (63%) and O -1.53 for -2 (76%).

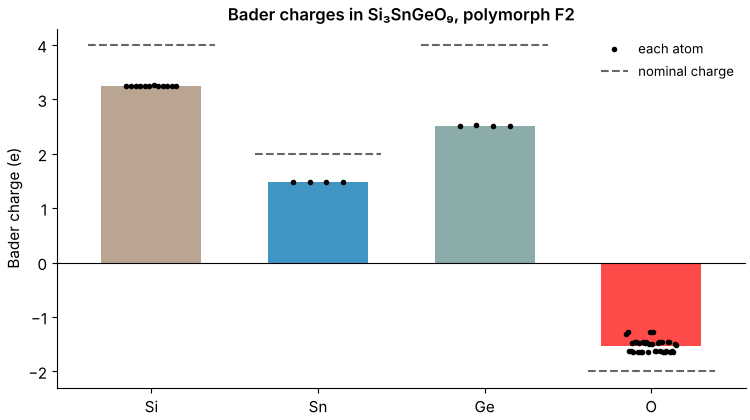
Ordering F2-19 (P1). The Bader charge of each atom (dots) and each element's mean (bars), with the assumed nominal charges (dashed).

Neighbours are pairs with no third atom in the sphere that they span, and within 1.2 times either atom's nearest distance, with each distance scaled by the two covalent radii. A contact with under a fifth of the density of the densest one between the same elements is left out, as is one whose line dips twice. Along each pair's straight line the density of all electrons was interpolated, and its least value found. That lies close to the bond critical point of an unbent bond. It is low where closed shells touch, and higher where electrons are shared. Its place divides the distance into two radii.

| Pair | Distance (Å) | In the cell | Least density (e/Å³) | First radius (Å) | Second radius (Å) |
| --- | --- | --- | --- | --- | --- |
| Ge3–O18 | 1.710 | 1 | 1.189 | 0.82 | 0.89 |
| Ge1–O2 | 1.712 | 1 | 1.185 | 0.82 | 0.89 |
| Ge4–O20 | 1.712 | 1 | 1.186 | 0.82 | 0.89 |
| Ge2–O24 | 1.736 | 1 | 1.105 | 0.83 | 0.90 |
| Ge2–O1 | 1.739 | 1 | 1.116 | 0.83 | 0.90 |
| Ge2–O7 | 1.741 | 1 | 1.088 | 0.84 | 0.91 |
| Ge2–O14 | 1.744 | 1 | 1.077 | 0.84 | 0.91 |
| Ge3–O30 | 1.752 | 1 | 1.063 | 0.84 | 0.91 |
| Ge4–O8 | 1.754 | 1 | 1.060 | 0.84 | 0.91 |
| Ge1–O13 | 1.756 | 1 | 1.055 | 0.84 | 0.91 |
| Ge4–O31 | 1.758 | 1 | 1.050 | 0.84 | 0.91 |
| Ge1–O26 | 1.759 | 1 | 1.049 | 0.84 | 0.91 |
| Ge3–O15 | 1.760 | 1 | 1.047 | 0.84 | 0.92 |
| Ge3–O10 | 1.764 | 1 | 1.035 | 0.85 | 0.92 |
| Ge4–O23 | 1.764 | 1 | 1.036 | 0.85 | 0.92 |
| Ge1–O5 | 1.772 | 1 | 1.020 | 0.85 | 0.92 |
| Si11–O36 | 1.591 | 1 | 1.172 | 0.67 | 0.92 |
| Si7–O33 | 1.611 | 1 | 1.099 | 0.68 | 0.93 |
| Si7–O22 | 1.613 | 1 | 1.081 | 0.68 | 0.94 |
| Si9–O21 | 1.613 | 1 | 1.082 | 0.68 | 0.94 |
| Si12–O9 | 1.613 | 1 | 1.082 | 0.68 | 0.94 |
| Si6–O21 | 1.614 | 1 | 1.077 | 0.68 | 0.94 |
| Si6–O34 | 1.614 | 1 | 1.077 | 0.68 | 0.94 |
| Si8–O22 | 1.614 | 1 | 1.076 | 0.68 | 0.94 |
| Si1–O3 | 1.615 | 1 | 1.079 | 0.68 | 0.94 |
| Si1–O12 | 1.615 | 1 | 1.088 | 0.68 | 0.94 |
| Si8–O32 | 1.615 | 1 | 1.070 | 0.68 | 0.94 |
| Si2–O11 | 1.616 | 1 | 1.079 | 0.68 | 0.94 |
| Si4–O3 | 1.616 | 1 | 1.079 | 0.68 | 0.94 |
| Si9–O31 | 1.616 | 1 | 1.094 | 0.68 | 0.94 |
| Si1–O16 | 1.617 | 1 | 1.071 | 0.68 | 0.94 |
| Si2–O4 | 1.617 | 1 | 1.075 | 0.68 | 0.94 |
| Si3–O4 | 1.617 | 1 | 1.073 | 0.68 | 0.94 |
| Si3–O14 | 1.617 | 1 | 1.078 | 0.68 | 0.94 |
| Si12–O29 | 1.617 | 1 | 1.073 | 0.68 | 0.94 |
| Si3–O8 | 1.618 | 1 | 1.088 | 0.68 | 0.94 |
| Si4–O13 | 1.618 | 1 | 1.089 | 0.68 | 0.94 |
| Si5–O27 | 1.618 | 1 | 1.072 | 0.68 | 0.94 |
| Si6–O30 | 1.618 | 1 | 1.086 | 0.68 | 0.94 |
| Si7–O29 | 1.618 | 1 | 1.074 | 0.68 | 0.94 |
| Si12–O35 | 1.618 | 1 | 1.103 | 0.68 | 0.94 |
| Si2–O15 | 1.619 | 1 | 1.088 | 0.68 | 0.94 |
| Si5–O11 | 1.619 | 1 | 1.065 | 0.68 | 0.94 |
| Si9–O25 | 1.620 | 1 | 1.074 | 0.68 | 0.94 |
| Si10–O6 | 1.620 | 1 | 1.067 | 0.68 | 0.94 |
| Si2–O9 | 1.621 | 1 | 1.057 | 0.68 | 0.94 |
| Si5–O17 | 1.621 | 1 | 1.089 | 0.68 | 0.94 |
| Si4–O7 | 1.622 | 1 | 1.066 | 0.68 | 0.94 |
| Si8–O26 | 1.622 | 1 | 1.079 | 0.68 | 0.94 |
| Si10–O32 | 1.622 | 1 | 1.046 | 0.68 | 0.94 |
| Si12–O34 | 1.622 | 1 | 1.050 | 0.68 | 0.94 |
| Si6–O28 | 1.623 | 1 | 1.064 | 0.68 | 0.94 |
| Si10–O25 | 1.623 | 1 | 1.060 | 0.68 | 0.94 |
| Si10–O19 | 1.623 | 1 | 1.088 | 0.68 | 0.94 |
| Si4–O6 | 1.626 | 1 | 1.048 | 0.68 | 0.94 |
| Si5–O16 | 1.626 | 1 | 1.044 | 0.68 | 0.94 |
| Si1–O10 | 1.627 | 1 | 1.059 | 0.67 | 0.96 |
| Si7–O27 | 1.627 | 1 | 1.046 | 0.68 | 0.94 |
| Si9–O24 | 1.628 | 1 | 1.048 | 0.67 | 0.96 |
| Si3–O5 | 1.630 | 1 | 1.055 | 0.67 | 0.96 |
| Si8–O23 | 1.631 | 1 | 1.051 | 0.67 | 0.96 |
| Si11–O33 | 1.631 | 1 | 1.039 | 0.67 | 0.96 |
| Si11–O12 | 1.633 | 1 | 1.031 | 0.67 | 0.96 |
| Si11–O28 | 1.640 | 1 | 1.014 | 0.67 | 0.97 |
| Sn2–O18 | 2.059 | 1 | 0.652 | 1.05 | 1.01 |
| Sn4–O36 | 2.059 | 1 | 0.651 | 1.05 | 1.01 |
| Sn1–O2 | 2.065 | 1 | 0.642 | 1.05 | 1.01 |
| Sn3–O20 | 2.070 | 1 | 0.636 | 1.06 | 1.01 |
| Sn1–O1 | 2.181 | 1 | 0.492 | 1.11 | 1.07 |
| Sn2–O17 | 2.183 | 1 | 0.490 | 1.11 | 1.07 |
| Sn3–O19 | 2.187 | 1 | 0.488 | 1.12 | 1.07 |
| Sn4–O35 | 2.187 | 1 | 0.487 | 1.12 | 1.07 |
| Sn4–O1 | 2.247 | 1 | 0.438 | 1.15 | 1.10 |
| Sn2–O19 | 2.248 | 1 | 0.436 | 1.15 | 1.10 |
| Sn1–O35 | 2.250 | 1 | 0.434 | 1.15 | 1.10 |
| Sn3–O17 | 2.255 | 1 | 0.429 | 1.15 | 1.10 |

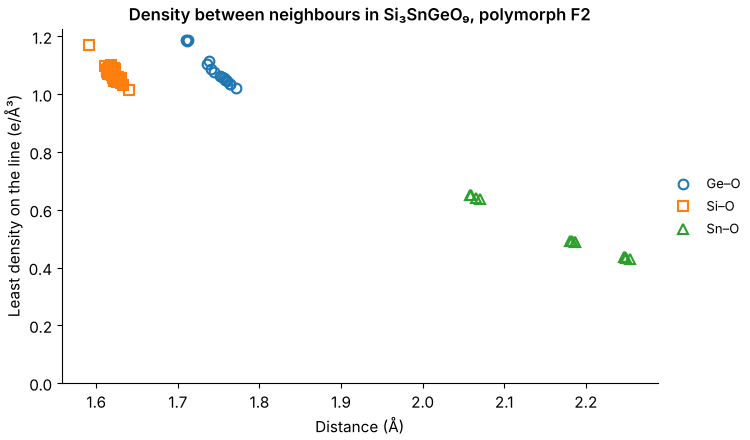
Ordering F2-19 (P1). The least electron density on the straight line between each pair of neighbours, against their distance.

This is the density in e/Å³ along the densest contact of each pair of elements, against the share of the way from the first atom to the second.

| Share | Ge–O, 1.71 Å | Si–O, 1.59 Å | Sn–O, 2.06 Å |
| --- | --- | --- | --- |
| 0.15 | 65.6 | 37.5 | 32.5 |
| 0.20 | 32.8 | 15.7 | 21.1 |
| 0.25 | 14 | 6.33 | 11.4 |
| 0.30 | 5.94 | 2.74 | 5.34 |
| 0.35 | 2.78 | 1.51 | 2.5 |
| 0.40 | 1.61 | 1.19 | 1.28 |
| 0.45 | 1.24 | 1.21 | 0.799 |
| 0.50 | 1.2 | 1.41 | 0.656 |
| 0.55 | 1.37 | 1.72 | 0.696 |
| 0.60 | 1.71 | 2.18 | 0.883 |
| 0.65 | 2.21 | 2.8 | 1.25 |
| 0.70 | 2.95 | 3.65 | 1.88 |
| 0.75 | 3.96 | 4.74 | 2.88 |
| 0.80 | 5.2 | 6.02 | 4.33 |
| 0.85 | 7 | 8.32 | 6.17 |

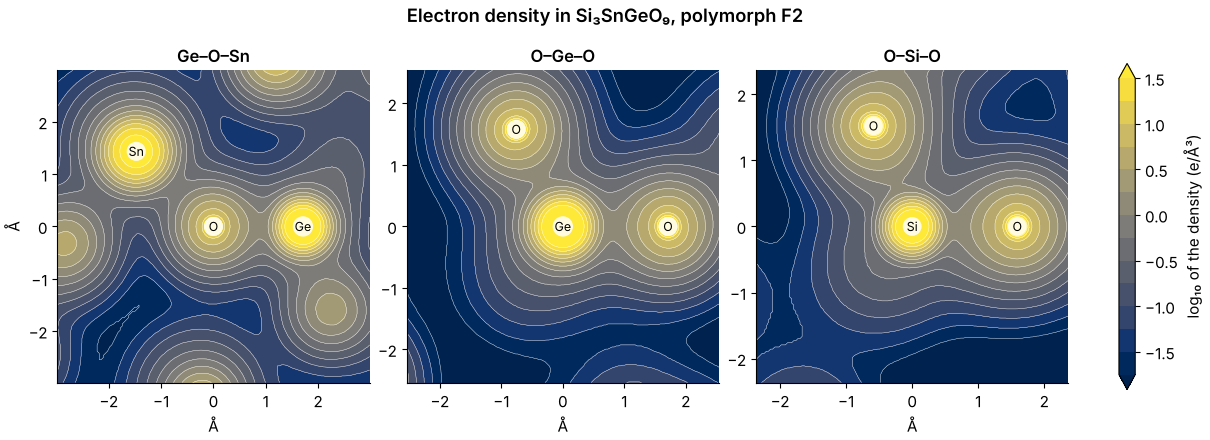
Ordering F2-19 (P1). The density of all electrons in planes through Ge–O–Sn, O–Ge–O and O–Si–O, with contours a quarter of a decade apart. Atoms within 0.35 Å of a plane are labelled.

The electron localisation function, ELF, is near 1 where electrons pair, 0.5 in a uniform gas, and near 0 between closed shells. It was found from the smooth valence orbitals on a grid of 60×60×70 points, so it is only qualitative near a nucleus, and means nothing inside the cores. These are its values along the same lines.

| Share | Ge–O | Si–O | Sn–O |
| --- | --- | --- | --- |
| 0.25 | 0.03 | 0.35 | 0.04 |
| 0.30 | 0.08 | 0.54 | 0.10 |
| 0.35 | 0.17 | 0.69 | 0.18 |
| 0.40 | 0.26 | 0.77 | 0.23 |
| 0.45 | 0.36 | 0.81 | 0.23 |
| 0.50 | 0.49 | 0.84 | 0.25 |
| 0.55 | 0.64 | 0.85 | 0.37 |
| 0.60 | 0.75 | 0.85 | 0.59 |
| 0.65 | 0.79 | 0.83 | 0.77 |
| 0.70 | 0.77 | 0.80 | 0.83 |
| 0.75 | 0.71 | 0.73 | 0.82 |

| Pair | Mean ELF where the density is least |
| --- | --- |
| Ge–O | 0.41 |
| Si–O | 0.81 |
| Sn–O | 0.23 |

Only the outer shell of Si counts in this ELF, which raises it beside that element even where a bond is ionic. A high value there doesn't show covalent bonding.

Its maxima above 0.6 that lie over 0.45 Å from every nucleus mark bonding pairs, lone pairs, or the closed outer shell of an anion or a cation. One this close to a heavy atom can lie inside its core. In a void with almost no density the function is unreliable. Those over 0.5 Å beyond the nearest atom's covalent radius aren't listed. This is the highest beside each site.

| Nearest site | ELF | Fractional position | Distance (Å) | Next nearest | Its distance (Å) |
| --- | --- | --- | --- | --- | --- |
| Sn4 | 0.90 | 0.867 0.667 0.957 | 1.70 | O18 | 2.82 |
| Sn3 | 0.90 | 0.117 0.833 0.057 | 1.72 | O12 | 2.81 |
| Sn2 | 0.90 | 0.867 0.167 0.957 | 1.71 | O36 | 2.85 |
| Sn1 | 0.89 | 0.133 0.333 0.043 | 1.65 | O20 | 2.76 |
| O31 | 0.88 | 0.483 0.367 0.557 | 0.58 | Si9 | 1.97 |
| O15 | 0.88 | 0.517 0.617 0.443 | 0.61 | Si2 | 1.98 |
| O26 | 0.88 | 0.083 0.083 0.700 | 0.63 | Ge1 | 2.04 |
| O7 | 0.88 | 0.767 0.967 0.571 | 0.62 | Si4 | 1.99 |
| O13 | 0.88 | 0.483 0.883 0.557 | 0.59 | Si4 | 1.97 |
| O8 | 0.88 | 0.100 0.583 0.686 | 0.61 | Si3 | 2.01 |
| O24 | 0.88 | 0.700 0.250 0.771 | 0.60 | Si9 | 1.96 |
| O30 | 0.88 | 0.917 0.400 0.286 | 0.57 | Si6 | 1.98 |
| O25 | 0.88 | 0.700 0.500 0.586 | 0.60 | Si9 | 1.90 |
| O14 | 0.88 | 0.917 0.950 0.829 | 0.62 | Ge2 | 1.96 |
| O10 | 0.88 | 0.683 0.767 0.257 | 0.60 | Si1 | 1.93 |
| O23 | 0.88 | 0.283 0.233 0.771 | 0.63 | Si8 | 2.00 |
| O5 | 0.88 | 0.300 0.733 0.771 | 0.61 | Si3 | 2.03 |
| O33 | 0.88 | 0.517 0.150 0.429 | 0.62 | Si11 | 1.91 |
| O12 | 0.88 | 0.883 0.917 0.314 | 0.60 | Si11 | 1.92 |
| O20 | 0.88 | 0.367 0.400 0.900 | 0.63 | Ge4 | 2.03 |
| O6 | 0.88 | 0.717 0.733 0.757 | 0.58 | Si4 | 1.88 |
| O29 | 0.88 | 0.283 0.017 0.414 | 0.63 | Si7 | 1.91 |
| O2 | 0.88 | 0.383 0.917 0.886 | 0.60 | Ge1 | 1.98 |
| O11 | 0.88 | 0.267 0.517 0.414 | 0.65 | Si2 | 1.93 |
| O18 | 0.88 | 0.617 0.583 0.114 | 0.57 | Ge3 | 1.93 |
| O3 | 0.88 | 0.867 0.633 0.471 | 0.60 | Si4 | 1.89 |
| O4 | 0.87 | 0.133 0.867 0.529 | 0.62 | Si2 | 1.90 |
| O1 | 0.87 | 0.583 0.083 0.943 | 0.61 | Ge2 | 1.99 |
| O9 | 0.87 | 0.283 0.767 0.243 | 0.62 | Si2 | 1.87 |
| O27 | 0.87 | 0.300 0.267 0.229 | 0.63 | Si5 | 1.92 |
| O28 | 0.87 | 0.717 0.250 0.229 | 0.65 | Si11 | 1.97 |
| O22 | 0.87 | 0.133 0.367 0.529 | 0.62 | Si7 | 1.90 |
| O16 | 0.87 | 0.083 0.583 0.171 | 0.64 | Si1 | 1.91 |
| O21 | 0.87 | 0.867 0.133 0.471 | 0.64 | Si6 | 1.90 |
| O34 | 0.87 | 0.083 0.050 0.186 | 0.62 | Si6 | 1.87 |
| O36 | 0.87 | 0.650 0.083 0.100 | 0.60 | Si11 | 1.96 |
| O32 | 0.87 | 0.900 0.433 0.814 | 0.60 | Si10 | 1.85 |
| O19 | 0.87 | 0.583 0.583 0.929 | 0.58 | Si10 | 1.88 |
| O35 | 0.87 | 0.417 0.917 0.071 | 0.60 | Si12 | 1.89 |
| O17 | 0.86 | 0.417 0.417 0.071 | 0.58 | Si5 | 1.89 |

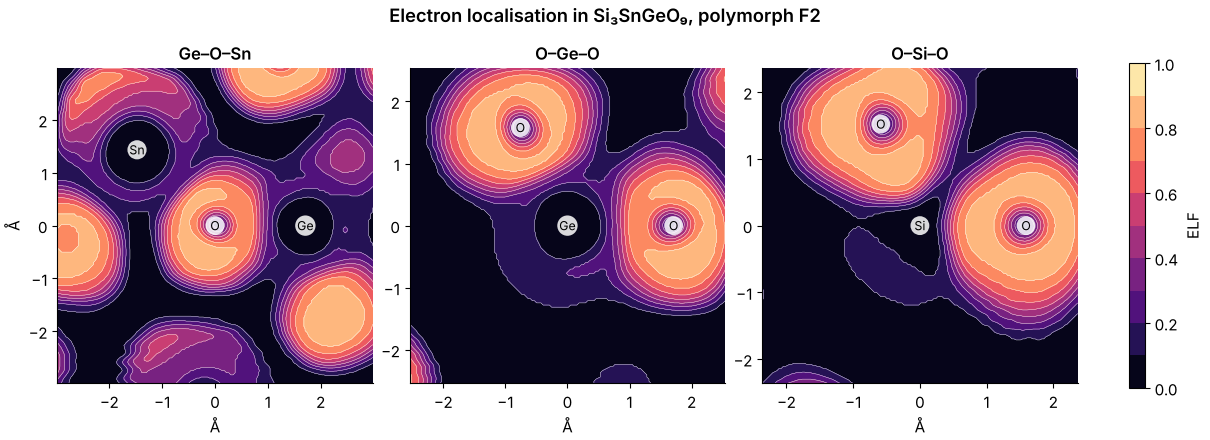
Ordering F2-19 (P1). The electron localisation function of the valence electrons in planes through Ge–O–Sn, O–Ge–O and O–Si–O. Atoms within 0.35 Å of a plane are labelled, and values inside their cores mean nothing. Any specks or ragged edges where the density is low are numerical noise.

VASP averages an electron's electrostatic energy in the smooth density over a small sphere round each nucleus. Between atoms of one element, a lower energy tends to bind the core electrons more tightly. It isn't a core level, which also feels exchange and correlation, and the true shape of the atom's own shells inside its sphere. So calculated core levels can split by more or less. These are VASP's values in eV, with the atoms in order of atomic number.

```
 average (electrostatic) potential at core
       1-121.6394       2-120.9241       3-121.8869       4-121.9400       5-121.9552
       6-121.9545       7-121.8833       8-121.8070       9-121.9484      10-121.9372
      11-121.8134      12-121.7565      13-121.6601      14-121.9754      15-121.6795
      16-121.9884      17-121.4797      18-120.9058      19-121.4907      20-120.9304
      21-121.9131      22-121.8977      23-121.9465      24-121.9702      25-121.8010
      26-121.7868      27-121.9107      28-121.8870      29-121.8058      30-121.7942
      31-121.6852      32-121.9990      33-121.5945      34-121.9858      35-121.4540
      36-120.6586      37 -89.9140      38 -89.8699      39 -89.8622      40 -89.8468
      41 -89.8590      42 -89.9099      43 -89.8694      44 -89.9207      45 -89.8215
      46 -89.8823      47 -89.4976      48 -89.8152      49 -37.3066      50 -37.5924
      51 -37.2878      52 -37.2975      53 -82.6857      54 -82.6966      55 -82.7023
      56 -82.6181
```

| Site | Energy at the core (eV) | Below the element's mean (eV) | Madelung potential of the Bader charges (V) | Of the nominal charges (V) |
| --- | --- | --- | --- | --- |
| Si1 | -89.914 | +0.07 | -37.79 | -46.82 |
| Si2 | -89.870 | +0.03 | -38.03 | -47.10 |
| Si3 | -89.862 | +0.02 | -37.11 | -46.30 |
| Si4 | -89.847 | +0.01 | -37.62 | -46.92 |
| Si5 | -89.859 | +0.02 | -38.79 | -48.53 |
| Si6 | -89.910 | +0.07 | -37.85 | -46.84 |
| Si7 | -89.869 | +0.03 | -38.52 | -47.51 |
| Si8 | -89.921 | +0.08 | -37.71 | -46.73 |
| Si9 | -89.822 | -0.02 | -37.65 | -46.98 |
| Si10 | -89.882 | +0.04 | -38.83 | -48.54 |
| Si11 | -89.498 | -0.34 | -38.11 | -47.62 |
| Si12 | -89.815 | -0.02 | -38.93 | -48.72 |
| Sn1 | -82.686 | +0.01 | -16.07 | -22.52 |
| Sn2 | -82.697 | +0.02 | -16.31 | -22.65 |
| Sn3 | -82.702 | +0.03 | -16.14 | -22.51 |
| Sn4 | -82.618 | -0.06 | -16.39 | -22.56 |
| Ge1 | -37.307 | -0.06 | -28.40 | -43.11 |
| Ge2 | -37.592 | +0.22 | -29.46 | -44.17 |
| Ge3 | -37.288 | -0.08 | -28.58 | -43.34 |
| Ge4 | -37.297 | -0.07 | -28.45 | -43.07 |
| O1 | -121.639 | -0.07 | +13.97 | +21.87 |
| O2 | -120.924 | -0.79 | +14.59 | +23.08 |
| O3 | -121.887 | +0.17 | +25.65 | +31.40 |
| O4 | -121.940 | +0.23 | +25.70 | +31.67 |
| O5 | -121.955 | +0.24 | +22.22 | +30.85 |
| O6 | -121.954 | +0.24 | +25.42 | +30.96 |
| O7 | -121.883 | +0.17 | +21.81 | +30.49 |
| O8 | -121.807 | +0.09 | +22.11 | +30.88 |
| O9 | -121.948 | +0.24 | +25.55 | +30.91 |
| O10 | -121.937 | +0.22 | +22.21 | +30.61 |
| O11 | -121.813 | +0.10 | +25.69 | +31.23 |
| O12 | -121.757 | +0.04 | +25.92 | +31.45 |
| O13 | -121.660 | -0.05 | +21.71 | +30.37 |
| O14 | -121.975 | +0.26 | +21.85 | +30.40 |
| O15 | -121.680 | -0.03 | +21.64 | +30.25 |
| O16 | -121.988 | +0.28 | +25.59 | +31.02 |
| O17 | -121.480 | -0.23 | +18.07 | +22.62 |
| O18 | -120.906 | -0.81 | +14.49 | +22.92 |
| O19 | -121.491 | -0.22 | +17.85 | +22.40 |
| O20 | -120.930 | -0.78 | +14.60 | +23.14 |
| O21 | -121.913 | +0.20 | +25.77 | +31.54 |
| O22 | -121.898 | +0.19 | +25.55 | +31.45 |
| O23 | -121.947 | +0.23 | +22.14 | +30.98 |
| O24 | -121.970 | +0.26 | +21.66 | +30.13 |
| O25 | -121.801 | +0.09 | +25.58 | +31.10 |
| O26 | -121.787 | +0.07 | +21.73 | +30.47 |
| O27 | -121.911 | +0.20 | +25.40 | +30.61 |
| O28 | -121.887 | +0.17 | +25.87 | +31.58 |
| O29 | -121.806 | +0.09 | +25.60 | +31.08 |
| O30 | -121.794 | +0.08 | +22.02 | +30.69 |
| O31 | -121.685 | -0.03 | +21.62 | +30.33 |
| O32 | -121.999 | +0.29 | +25.56 | +31.02 |
| O33 | -121.594 | -0.12 | +25.39 | +30.93 |
| O34 | -121.986 | +0.27 | +25.62 | +30.95 |
| O35 | -121.454 | -0.26 | +17.99 | +22.43 |
| O36 | -120.659 | -1.05 | +19.21 | +24.21 |

The Madelung potentials are Ewald sums over point charges at the other nuclei. A higher one binds electrons more tightly, but it leaves out the atom's own charge and the shapes of its neighbours, so it need not follow small shifts. Their energy, E = ½ Σ qV, is -27.75 eV per atom with the Bader charges and -46.84 with the nominal ones.

### Ordering F2-123 (P1)

The cell has 56 atoms, and these vectors in Å, which fix the axes x, y and z and all fractional coordinates: a₁ = (9.4750, 0.0197, 0.0136); a₂ = (4.6944, 8.5203, -0.0220); a₃ = (3.8691, -1.6523, 10.3156). The density is that of r²SCAN+rVV10 in VASP at 600 eV, on a 2×2×2 mesh of k-points, and is tabulated on a grid of 144×144×160 points.

```
       N       E                     dE             d eps       ncg     rms          rms(c)
DAV:   1    -0.603464590618E+03   -0.60346E+03   -0.11133E+01  7264   0.283E+01    0.712E+00
DAV:   2    -0.603603404469E+03   -0.13881E+00   -0.18347E+00  7672   0.879E+00    0.675E+00
DAV:   3    -0.603608349740E+03   -0.49453E-02   -0.26367E-01  7680   0.319E+00    0.428E+00
DAV:   4    -0.603618432109E+03   -0.10082E-01   -0.12708E-01  7672   0.175E+00    0.118E+00
DAV:   5    -0.603616305273E+03    0.21268E-02   -0.18124E-02  7680   0.120E+00    0.607E-01
DAV:   6    -0.603616298917E+03    0.63568E-05   -0.67422E-03  7680   0.520E-01    0.326E-01
DAV:   7    -0.603616290926E+03    0.79904E-05   -0.10572E-03  7680   0.181E-01    0.289E-01
DAV:   8    -0.603616281867E+03    0.90592E-05   -0.58238E-04  6576   0.195E-01    0.839E-02
DAV:   9    -0.603616191967E+03    0.89900E-04   -0.17580E-04  5336   0.155E-01    0.475E-02
DAV:  10    -0.603616170229E+03    0.21737E-04   -0.17940E-04  5664   0.619E-02    0.216E-02
DAV:  11    -0.603616166017E+03    0.42123E-05   -0.18336E-05  3224   0.577E-02
   1 F= -.60361617E+03 E0= -.60361617E+03  d E =-.745046E-13
```

This is critic2's table, with the atoms in order of atomic number. Volumes are in bohr³, each of 0.14818 Å³. The last column has the valence electrons in each basin, and the columns cp, ncp and mult, which label the sites, aren't used. Nor are Pop and Lap, the sums of the whole density and its Laplacian, which the cusps spoil.

```
* Integrated atomic properties
# Integrable properties 1 to 4
# Id   cp   ncp   Name  Z   mult     Volume            Pop             Lap          electrons
  1    1    1      O    8   --   1.05119678E+02  9.29902164E+00  1.14017089E+00  7.30544503E+00
  2    2    2      O    8   --   1.31531496E+02  9.51406392E+00  3.39497895E+00  7.51950810E+00
  3    3    3      O    8   --   1.21744081E+02  9.45354910E+00 -1.03252824E+00  7.43696700E+00
  4    4    4      O    8   --   1.26935279E+02  9.64171297E+00  1.47351445E+00  7.62317027E+00
  5    5    5      O    8   --   1.18884413E+02  9.62957334E+00  2.02209608E+00  7.64027306E+00
  6    6    6      O    8   --   1.20597411E+02  9.66009293E+00  2.56753000E-01  7.63601258E+00
  7    7    7      O    8   --   1.25084410E+02  9.50214487E+00  9.06239383E-01  7.45573702E+00
  8    8    8      O    8   --   1.28729222E+02  9.66588643E+00  3.56519825E+00  7.63851460E+00
  9    9    9      O    8   --   1.19634531E+02  9.65385292E+00  3.14487382E+00  7.64071887E+00
  10   10   10     O    8   --   1.11316374E+02  9.27103316E+00 -8.18877069E+00  7.28729301E+00
  11   11   11     O    8   --   1.23275409E+02  9.46193971E+00 -1.28418387E+00  7.45384309E+00
  12   12   12     O    8   --   1.26164784E+02  9.48980289E+00  1.35442243E+00  7.45222724E+00
  13   13   13     O    8   --   1.27529881E+02  9.63630311E+00 -1.09839598E+00  7.63267375E+00
  14   14   14     O    8   --   1.21666247E+02  9.57581801E+00  3.73755780E-01  7.47249433E+00
  15   15   15     O    8   --   1.25972441E+02  9.45742692E+00 -1.47087977E+00  7.45829484E+00
  16   16   16     O    8   --   1.19707226E+02  9.26358652E+00 -2.46612109E+00  7.27921307E+00
  17   17   17     O    8   --   1.05404494E+02  9.29681323E+00 -3.40724276E-02  7.30465641E+00
  18   18   18     O    8   --   1.29943856E+02  9.28836531E+00  5.02300834E+00  7.28088473E+00
  19   19   19     O    8   --   1.04685788E+02  9.51341738E+00 -1.63409978E-01  7.50176560E+00
  20   20   20     O    8   --   1.29545059E+02  9.50840444E+00  2.51062689E+00  7.51911233E+00
  21   21   21     O    8   --   1.27806027E+02  9.64240000E+00  1.29874540E+00  7.62634804E+00
  22   22   22     O    8   --   1.28606165E+02  9.62471631E+00  1.39785504E+00  7.62663161E+00
  23   23   23     O    8   --   1.25366455E+02  9.63595915E+00 -8.65413534E-02  7.64261928E+00
  24   24   24     O    8   --   1.14483720E+02  9.63261238E+00 -2.25834790E+00  7.46340894E+00
  25   25   25     O    8   --   1.22774759E+02  9.67909559E+00  2.42073355E+00  7.63058002E+00
  26   26   26     O    8   --   1.26525085E+02  9.62224034E+00  2.47211052E+00  7.63791159E+00
  27   27   27     O    8   --   1.14287055E+02  9.47664614E+00 -2.16569648E+00  7.46071547E+00
  28   28   28     O    8   --   1.22553311E+02  9.64414985E+00 -3.47517922E+00  7.64137689E+00
  29   29   29     O    8   --   1.22769425E+02  9.67484781E+00  4.98299540E+00  7.62981557E+00
  30   30   30     O    8   --   1.22737821E+02  9.43638658E+00  5.21910239E+00  7.45984102E+00
  31   31   31     O    8   --   1.23912159E+02  9.66652700E+00  1.71367804E+00  7.63111607E+00
  32   32   32     O    8   --   1.21965166E+02  9.66779391E+00  3.63338434E-01  7.63806650E+00
  33   33   33     O    8   --   1.26310109E+02  9.63513752E+00  1.70823870E-01  7.63142645E+00
  34   34   34     O    8   --   1.21427375E+02  9.70595228E+00 -2.83789457E-01  7.63828269E+00
  35   35   35     O    8   --   1.07045886E+02  9.49099179E+00  2.27984390E-01  7.50336799E+00
  36   36   36     O    8   --   1.29044600E+02  9.55844671E+00 -8.48974806E-01  7.52351782E+00
  37   37   37     Si   14  --   1.97704273E+01  1.04765571E+01  9.28753582E-01  7.54201623E-01
  38   38   38     Si   14  --   1.96816724E+01  1.07932016E+01 -5.09745882E+00  7.49671201E-01
  39   39   39     Si   14  --   1.97053174E+01  1.05068236E+01 -1.68122467E-01  7.56027201E-01
  40   40   40     Si   14  --   2.01046655E+01  1.08093205E+01 -4.19372324E+00  7.60634855E-01
  41   41   41     Si   14  --   1.98319384E+01  1.08605017E+01 -1.25245905E+00  7.49738962E-01
  42   42   42     Si   14  --   1.96151243E+01  1.06634418E+01 -3.05042583E+00  7.49873008E-01
  43   43   43     Si   14  --   1.97304124E+01  1.08853961E+01 -3.84753428E+00  7.42584895E-01
  44   44   44     Si   14  --   1.95661443E+01  1.05817784E+01 -2.85288122E+00  7.49616376E-01
  45   45   45     Si   14  --   2.00635929E+01  1.06391934E+01 -2.27739115E+00  7.58079124E-01
  46   46   46     Si   14  --   1.98499715E+01  1.05251626E+01 -2.32925184E+00  7.56035025E-01
  47   47   47     Si   14  --   2.02478687E+01  1.05988242E+01 -7.51469716E-01  7.66423345E-01
  48   48   48     Si   14  --   1.98421676E+01  1.08322771E+01 -3.80320110E+00  7.55126032E-01
  49   49   49     Ge   32  --   5.30989050E+01  3.00785473E+01  8.39535852E+00  1.14819947E+01
  50   50   50     Ge   32  --   5.36112479E+01  2.86385245E+01  1.69842094E+00  1.14731720E+01
  51   51   51     Ge   32  --   5.42079082E+01  2.92857413E+01 -4.18677143E+00  1.15060092E+01
  52   52   52     Ge   32  --   5.41883563E+01  3.01773831E+01  3.22640370E+00  1.14890332E+01
  53   53   53     Sn   50  --   1.93032555E+02  4.68557245E+01 -4.18266820E-01  1.25184715E+01
  54   54   54     Sn   50  --   1.89753214E+02  4.67103081E+01  1.40896005E+00  1.25192258E+01
  55   55   55     Sn   50  --   1.96227417E+02  4.72501479E+01 -6.47183440E-01  1.25236768E+01
  56   56   56     Sn   50  --   1.94150592E+02  5.36682582E+01 -1.35787042E+00  1.25165729E+01
------------------------------------------------------------------------------------------------
  Sum                            5.60736670E+03  7.84413825E+02 -1.95432559E-11  3.75999999E+02
```

critic2 took 8.9 s, reading the grids included, with 16 threads (AMD EPYC).

The basins hold 376.000 of the cell's 376 valence electrons, and fill 830.93 of its 830.93 Å³. An atom's charge is the valence count that the calculation gives it, less the electrons N in its basin. Its radius is that of a sphere of the basin's volume.

| Site | Atoms | Fractional position | Valence | N | Charge (e) | Volume (Å³) | Radius (Å) |
| --- | --- | --- | --- | --- | --- | --- | --- |
| Si1 | 1 | 0.293 0.697 0.397 | 4 | 0.754 | +3.246 | 2.93 | 0.89 |
| Si2 | 1 | 0.136 0.778 0.688 | 4 | 0.750 | +3.250 | 2.92 | 0.89 |
| Si3 | 1 | 0.693 0.801 0.610 | 4 | 0.756 | +3.244 | 2.92 | 0.89 |
| Si4 | 1 | 0.311 0.944 0.739 | 4 | 0.761 | +3.239 | 2.98 | 0.89 |
| Si5 | 1 | 0.879 0.224 0.313 | 4 | 0.750 | +3.250 | 2.94 | 0.89 |
| Si6 | 1 | 0.309 0.195 0.393 | 4 | 0.750 | +3.250 | 2.91 | 0.89 |
| Si7 | 1 | 0.123 0.278 0.687 | 4 | 0.743 | +3.257 | 2.92 | 0.89 |
| Si8 | 1 | 0.689 0.308 0.607 | 4 | 0.750 | +3.250 | 2.90 | 0.88 |
| Si9 | 1 | 0.306 0.440 0.738 | 4 | 0.758 | +3.242 | 2.97 | 0.89 |
| Si10 | 1 | 0.732 0.525 0.752 | 4 | 0.756 | +3.244 | 2.94 | 0.89 |
| Si11 | 1 | 0.690 0.071 0.264 | 4 | 0.766 | +3.234 | 3.00 | 0.89 |
| Si12 | 1 | 0.269 0.972 0.250 | 4 | 0.755 | +3.245 | 2.94 | 0.89 |
| Sn1 | 1 | 0.305 0.144 0.990 | 14 | 12.518 | +1.482 | 28.60 | 1.90 |
| Sn2 | 1 | 0.693 0.344 0.004 | 14 | 12.519 | +1.481 | 28.12 | 1.89 |
| Sn3 | 1 | 0.305 0.648 0.980 | 14 | 12.524 | +1.476 | 29.08 | 1.91 |
| Sn4 | 1 | 0.694 0.854 0.024 | 14 | 12.517 | +1.483 | 28.77 | 1.90 |
| Ge1 | 1 | 0.854 0.730 0.314 | 14 | 11.482 | +2.518 | 7.87 | 1.23 |
| Ge2 | 1 | 0.743 0.024 0.757 | 14 | 11.473 | +2.527 | 7.94 | 1.24 |
| Ge3 | 1 | 0.683 0.553 0.256 | 14 | 11.506 | +2.494 | 8.03 | 1.24 |
| Ge4 | 1 | 0.246 0.478 0.242 | 14 | 11.489 | +2.511 | 8.03 | 1.24 |
| O1 | 1 | 0.586 0.043 0.905 | 6 | 7.305 | -1.305 | 15.58 | 1.55 |
| O2 | 1 | 0.328 0.972 0.872 | 6 | 7.519 | -1.519 | 19.49 | 1.67 |
| O3 | 1 | 0.827 0.687 0.471 | 6 | 7.437 | -1.437 | 18.04 | 1.63 |
| O4 | 1 | 0.170 0.807 0.539 | 6 | 7.623 | -1.623 | 18.81 | 1.65 |
| O5 | 1 | 0.262 0.803 0.741 | 6 | 7.640 | -1.640 | 17.62 | 1.61 |
| O6 | 1 | 0.720 0.694 0.724 | 6 | 7.636 | -1.636 | 17.87 | 1.62 |
| O7 | 1 | 0.737 0.939 0.625 | 6 | 7.456 | -1.456 | 18.54 | 1.64 |
| O8 | 1 | 0.171 0.600 0.700 | 6 | 7.638 | -1.638 | 19.08 | 1.66 |
| O9 | 1 | 0.281 0.804 0.282 | 6 | 7.641 | -1.641 | 17.73 | 1.62 |
| O10 | 1 | 0.702 0.726 0.261 | 6 | 7.287 | -1.287 | 16.50 | 1.58 |
| O11 | 1 | 0.225 0.577 0.381 | 6 | 7.454 | -1.454 | 18.27 | 1.63 |
| O12 | 1 | 0.832 0.918 0.305 | 6 | 7.452 | -1.452 | 18.70 | 1.65 |
| O13 | 1 | 0.495 0.883 0.616 | 6 | 7.633 | -1.633 | 18.90 | 1.65 |
| O14 | 1 | 0.937 0.904 0.781 | 6 | 7.473 | -1.473 | 18.03 | 1.63 |
| O15 | 1 | 0.493 0.594 0.389 | 6 | 7.458 | -1.458 | 18.67 | 1.65 |
| O16 | 1 | 0.060 0.590 0.205 | 6 | 7.279 | -1.279 | 17.74 | 1.62 |
| O17 | 1 | 0.409 0.462 0.099 | 6 | 7.305 | -1.305 | 15.62 | 1.55 |
| O18 | 1 | 0.683 0.522 0.107 | 6 | 7.281 | -1.281 | 19.26 | 1.66 |
| O19 | 1 | 0.589 0.537 0.890 | 6 | 7.502 | -1.502 | 15.51 | 1.55 |
| O20 | 1 | 0.322 0.471 0.871 | 6 | 7.519 | -1.519 | 19.20 | 1.66 |
| O21 | 1 | 0.826 0.208 0.465 | 6 | 7.626 | -1.626 | 18.94 | 1.65 |
| O22 | 1 | 0.171 0.293 0.535 | 6 | 7.627 | -1.627 | 19.06 | 1.66 |
| O23 | 1 | 0.237 0.314 0.747 | 6 | 7.643 | -1.643 | 18.58 | 1.64 |
| O24 | 1 | 0.737 0.201 0.718 | 6 | 7.463 | -1.463 | 16.96 | 1.59 |
| O25 | 1 | 0.710 0.459 0.632 | 6 | 7.631 | -1.631 | 18.19 | 1.63 |
| O26 | 1 | 0.160 0.100 0.709 | 6 | 7.638 | -1.638 | 18.75 | 1.65 |
| O27 | 1 | 0.260 0.298 0.281 | 6 | 7.461 | -1.461 | 16.94 | 1.59 |
| O28 | 1 | 0.758 0.199 0.252 | 6 | 7.641 | -1.641 | 18.16 | 1.63 |
| O29 | 1 | 0.293 0.041 0.367 | 6 | 7.630 | -1.630 | 18.19 | 1.63 |
| O30 | 1 | 0.855 0.398 0.291 | 6 | 7.460 | -1.460 | 18.19 | 1.63 |
| O31 | 1 | 0.495 0.363 0.618 | 6 | 7.631 | -1.631 | 18.36 | 1.64 |
| O32 | 1 | 0.918 0.404 0.764 | 6 | 7.638 | -1.638 | 18.07 | 1.63 |
| O33 | 1 | 0.501 0.146 0.384 | 6 | 7.631 | -1.631 | 18.72 | 1.65 |
| O34 | 1 | 0.082 0.090 0.239 | 6 | 7.638 | -1.638 | 17.99 | 1.63 |
| O35 | 1 | 0.410 0.956 0.109 | 6 | 7.503 | -1.503 | 15.86 | 1.56 |
| O36 | 1 | 0.675 0.034 0.133 | 6 | 7.524 | -1.524 | 19.12 | 1.66 |

For an error bar the charges were found again in r²SCAN with lighter settings: 500 eV, a 2×1×1 mesh, a grid of 120×120×144 points and no rVV10.

```
* Integrated atomic properties
# Integrable properties 1 to 4
# Id   cp   ncp   Name  Z   mult     Volume            Pop             Lap          electrons
  1    1    1      O    8   --   1.05012105E+02  9.26370789E+00 -3.41091588E+00  7.30369699E+00
  2    2    2      O    8   --   1.31796214E+02  9.48643850E+00 -3.47188425E+00  7.51829872E+00
  3    3    3      O    8   --   1.22121546E+02  9.41254886E+00 -4.63196853E-01  7.43542017E+00
  4    4    4      O    8   --   1.27406504E+02  9.62958540E+00 -7.46455452E-01  7.62149008E+00
  5    5    5      O    8   --   1.18535839E+02  9.62058196E+00 -2.00829946E+00  7.63584909E+00
  6    6    6      O    8   --   1.20653866E+02  9.62147532E+00  7.14972762E+00  7.63233693E+00
  7    7    7      O    8   --   1.25024808E+02  9.47338178E+00 -2.14422535E+00  7.45251265E+00
  8    8    8      O    8   --   1.28277783E+02  9.64515094E+00  1.49684392E+00  7.63374551E+00
  9    9    9      O    8   --   1.19482334E+02  9.61155320E+00 -3.77504063E+00  7.63682302E+00
  10   10   10     O    8   --   1.11361586E+02  9.28207431E+00 -6.07032503E+00  7.28354780E+00
  11   11   11     O    8   --   1.23136505E+02  9.49137188E+00 -1.53636935E+00  7.45046763E+00
  12   12   12     O    8   --   1.25841060E+02  9.59542461E+00  8.45013265E-01  7.44776167E+00
  13   13   13     O    8   --   1.27109762E+02  9.65936605E+00 -5.22021078E+00  7.62846249E+00
  14   14   14     O    8   --   1.21161989E+02  9.42946388E+00  4.50973818E+00  7.46736572E+00
  15   15   15     O    8   --   1.25537997E+02  9.47162530E+00 -9.68338763E-01  7.45421367E+00
  16   16   16     O    8   --   1.19299633E+02  9.24738295E+00 -7.61978607E-01  7.27492189E+00
  17   17   17     O    8   --   1.05252772E+02  9.24963187E+00  5.21143484E-01  7.30278559E+00
  18   18   18     O    8   --   1.30240449E+02  9.23115073E+00 -1.50510244E+00  7.28007325E+00
  19   19   19     O    8   --   1.04629348E+02  9.52549490E+00  5.95446810E-01  7.49982237E+00
  20   20   20     O    8   --   1.29980511E+02  9.48478834E+00 -2.04780839E+00  7.51849445E+00
  21   21   21     O    8   --   1.28264281E+02  9.93577788E+00  6.10842431E-01  7.62443724E+00
  22   22   22     O    8   --   1.29096344E+02  9.63801646E+00 -1.75621635E+00  7.62469663E+00
  23   23   23     O    8   --   1.24944493E+02  9.62592776E+00 -4.34929019E+00  7.63822907E+00
  24   24   24     O    8   --   1.14306539E+02  9.42547805E+00  2.99246668E+00  7.45967943E+00
  25   25   25     O    8   --   1.22989628E+02  9.76682870E+00 -3.41401772E+00  7.62765194E+00
  26   26   26     O    8   --   1.26006219E+02  9.70249248E+00 -2.57499087E+00  7.63325515E+00
  27   27   27     O    8   --   1.14169761E+02  9.44491951E+00  1.78854650E+00  7.45697662E+00
  28   28   28     O    8   --   1.22405297E+02  9.69620561E+00 -8.26671617E-01  7.63715592E+00
  29   29   29     O    8   --   1.22794784E+02  9.78780422E+00 -4.39622994E-01  7.62639466E+00
  30   30   30     O    8   --   1.22097835E+02  9.43905230E+00  1.62878514E+00  7.45556615E+00
  31   31   31     O    8   --   1.23571400E+02  9.63744214E+00 -1.11442455E+00  7.62675561E+00
  32   32   32     O    8   --   1.21342967E+02  9.63624365E+00  2.17881832E-01  7.63281144E+00
  33   33   33     O    8   --   1.25881991E+02  9.60427472E+00 -2.21296853E+00  7.62692874E+00
  34   34   34     O    8   --   1.20873392E+02  9.63488160E+00  1.44119134E-01  7.63307007E+00
  35   35   35     O    8   --   1.06968212E+02  9.54158535E+00  5.36376867E-01  7.50122728E+00
  36   36   36     O    8   --   1.29341020E+02  9.75161133E+00  7.15174828E-01  7.52188209E+00
  37   37   37     Si   14  --   2.00131129E+01  1.05557664E+01  3.95153118E+00  7.61747174E-01
  38   38   38     Si   14  --   1.99207822E+01  1.04923882E+01  2.51587172E+00  7.57553496E-01
  39   39   39     Si   14  --   1.99147187E+01  1.13528686E+01  8.19267389E+00  7.63243938E-01
  40   40   40     Si   14  --   2.03748196E+01  1.03689444E+01  6.10917874E-01  7.69491997E-01
  41   41   41     Si   14  --   2.00382396E+01  1.05605080E+01  1.25698322E+00  7.57236670E-01
  42   42   42     Si   14  --   1.98629648E+01  1.03469698E+01  1.11816352E+00  7.57923519E-01
  43   43   43     Si   14  --   1.99583532E+01  1.08224096E+01  3.16835070E+00  7.50117340E-01
  44   44   44     Si   14  --   1.98020767E+01  1.05008497E+01  7.28625811E-01  7.57409377E-01
  45   45   45     Si   14  --   2.03346578E+01  1.05755648E+01  2.96887705E+00  7.66702223E-01
  46   46   46     Si   14  --   2.00910470E+01  1.12586960E+01 -1.28227144E+00  7.64498897E-01
  47   47   47     Si   14  --   2.05117827E+01  1.06079151E+01  1.63004671E+00  7.75266763E-01
  48   48   48     Si   14  --   2.00843826E+01  1.10326626E+01  1.05563227E+00  7.63682313E-01
  49   49   49     Ge   32  --   5.32926051E+01  2.80348030E+01 -7.22849307E-01  1.14888614E+01
  50   50   50     Ge   32  --   5.38653399E+01  4.08791751E+01 -3.00032126E+00  1.14798520E+01
  51   51   51     Ge   32  --   5.44046672E+01  2.91274768E+01  6.96584654E+00  1.15130958E+01
  52   52   52     Ge   32  --   5.44748018E+01  2.82118908E+01 -6.45191567E-01  1.14961863E+01
  53   53   53     Sn   50  --   1.93252762E+02  4.64673126E+01  2.38125871E-02  1.25177555E+01
  54   54   54     Sn   50  --   1.89808557E+02  4.63597187E+01  2.14151361E-01  1.25175916E+01
  55   55   55     Sn   50  --   1.96192013E+02  4.69315281E+01  1.32520292E+00  1.25220625E+01
  56   56   56     Sn   50  --   1.94161855E+02  4.62719052E+01 -2.87183373E+00  1.25148259E+01
  57    --   --    ??   --  --   9.03841666E-02  8.28208976E-05 -1.37972665E-01  8.31994848E-05
------------------------------------------------------------------------------------------------
  Sum                            5.60736670E+03  7.84460177E+02  3.83543197E-12  3.75999996E+02
```

critic2 took 7.7 s, reading the grids included, with 16 threads (AMD EPYC).

Then they were found with those settings in the hybrid HSE06.

```
       N       E                     dE             d eps       ncg     rms          rms(c)
DAV:   1    -0.504015616424E+03   -0.50402E+03   -0.66189E+00  1504   0.221E+01    0.563E+00
DAV:   2    -0.504167089699E+03   -0.15147E+00   -0.12764E+00  1608   0.613E+00    0.384E+00
DAV:   3    -0.504169608976E+03   -0.25193E-02   -0.86808E-02  1664   0.209E+00    0.311E+00
DAV:   4    -0.504169246152E+03    0.36282E-03   -0.19859E-02  1392   0.838E-01    0.240E+00
DAV:   5    -0.504169150378E+03    0.95775E-04   -0.27090E-03   640   0.463E-01    0.182E+00
DAV:   6    -0.504168932481E+03    0.21790E-03   -0.18482E-03   568   0.619E-01    0.138E+00
DAV:   7    -0.504168868355E+03    0.64126E-04   -0.22401E-03   560   0.467E-01    0.105E+00
DAV:   8    -0.504168884741E+03   -0.16386E-04   -0.14964E-03   528   0.625E-01    0.799E-01
DAV:   9    -0.504169013699E+03   -0.12896E-03   -0.22296E-03   560   0.467E-01    0.618E-01
DAV:  10    -0.504169138002E+03   -0.12430E-03   -0.14701E-03   552   0.593E-01    0.476E-01
DAV:  11    -0.504169244145E+03   -0.10614E-03   -0.11360E-03   488   0.423E-01    0.365E-01
DAV:  12    -0.504169358342E+03   -0.11420E-03   -0.11264E-03   512   0.539E-01    0.279E-01
DAV:  13    -0.504169458825E+03   -0.10048E-03   -0.93494E-04   464   0.398E-01    0.217E-01
DAV:  14    -0.504169549176E+03   -0.90351E-04   -0.81578E-04   464   0.475E-01
   1 F= -.50416955E+03 E0= -.50416955E+03  d E =-.119952E-18
```

```
* Integrated atomic properties
# Integrable properties 1 to 4
# Id   cp   ncp   Name  Z   mult     Volume            Pop             Lap          electrons
  1    1    1      O    8   --   1.05496044E+02  9.27786865E+00 -3.38793858E+00  7.31803898E+00
  2    2    2      O    8   --   1.31978755E+02  9.48904845E+00 -3.35959511E+00  7.52119765E+00
  3    3    3      O    8   --   1.22272486E+02  9.41480311E+00 -4.86195029E-01  7.43759923E+00
  4    4    4      O    8   --   1.27295221E+02  9.62215806E+00 -7.65233076E-01  7.61361470E+00
  5    5    5      O    8   --   1.18379584E+02  9.61474949E+00 -2.04673088E+00  7.62986483E+00
  6    6    6      O    8   --   1.20536511E+02  9.61423965E+00  8.00646306E+00  7.62496650E+00
  7    7    7      O    8   --   1.25280375E+02  9.47513793E+00 -2.60106934E+00  7.45415625E+00
  8    8    8      O    8   --   1.28116970E+02  9.63747983E+00  1.69162218E+00  7.62585213E+00
  9    9    9      O    8   --   1.19333113E+02  9.60412635E+00 -3.79976689E+00  7.62947785E+00
  10   10   10     O    8   --   1.11753434E+02  9.29459775E+00 -6.05427077E+00  7.29639648E+00
  11   11   11     O    8   --   1.23333303E+02  9.49348422E+00 -1.62851194E+00  7.45264653E+00
  12   12   12     O    8   --   1.25997379E+02  9.59742004E+00  8.73377962E-01  7.45015748E+00
  13   13   13     O    8   --   1.27122946E+02  9.65231646E+00 -5.24420036E+00  7.62101943E+00
  14   14   14     O    8   --   1.21287804E+02  9.43212857E+00  4.78445190E+00  7.47020804E+00
  15   15   15     O    8   --   1.25829229E+02  9.47358563E+00 -9.41773424E-01  7.45624006E+00
  16   16   16     O    8   --   1.19792224E+02  9.26055460E+00 -7.39464764E-01  7.28874513E+00
  17   17   17     O    8   --   1.05750273E+02  9.26401051E+00  6.24176350E-01  7.31739766E+00
  18   18   18     O    8   --   1.30907051E+02  9.24716961E+00 -1.78015498E+00  7.29656124E+00
  19   19   19     O    8   --   1.04734901E+02  9.52848308E+00  5.78793602E-01  7.50293248E+00
  20   20   20     O    8   --   1.30106095E+02  9.48718791E+00 -2.20530101E+00  7.52118177E+00
  21   21   21     O    8   --   1.28152645E+02  9.92796085E+00  6.38772389E-01  7.61620251E+00
  22   22   22     O    8   --   1.28966368E+02  9.63015923E+00 -1.77723440E+00  7.61615051E+00
  23   23   23     O    8   --   1.24820917E+02  9.61937837E+00 -4.39917304E+00  7.63156670E+00
  24   24   24     O    8   --   1.14433149E+02  9.42732821E+00  4.24204124E+00  7.46137040E+00
  25   25   25     O    8   --   1.22899336E+02  9.75935896E+00 -3.40588245E+00  7.61969079E+00
  26   26   26     O    8   --   1.25765051E+02  9.69454312E+00 -3.09867511E+00  7.62509148E+00
  27   27   27     O    8   --   1.14293816E+02  9.44678358E+00  1.96163870E+00  7.45894157E+00
  28   28   28     O    8   --   1.22333685E+02  9.69027188E+00 -6.89042997E-01  7.63152284E+00
  29   29   29     O    8   --   1.22704385E+02  9.78033090E+00 -4.93688790E-01  7.61857453E+00
  30   30   30     O    8   --   1.22171914E+02  9.44036575E+00  1.67688807E+00  7.45728787E+00
  31   31   31     O    8   --   1.23458633E+02  9.63003415E+00 -1.10707589E+00  7.61877767E+00
  32   32   32     O    8   --   1.21125920E+02  9.63001233E+00  4.09384557E-01  7.62650806E+00
  33   33   33     O    8   --   1.25853572E+02  9.59714806E+00 -2.27850334E+00  7.61942951E+00
  34   34   34     O    8   --   1.20677152E+02  9.62881805E+00  1.84302365E-01  7.62721470E+00
  35   35   35     O    8   --   1.07103330E+02  9.54499791E+00  4.79878461E-01  7.50481009E+00
  36   36   36     O    8   --   1.29483114E+02  9.75434959E+00  7.04588233E-01  7.52513574E+00
  37   37   37     Si   14  --   2.02456685E+01  1.05725260E+01  3.86939929E+00  7.77976023E-01
  38   38   38     Si   14  --   2.01522698E+01  1.05091895E+01  2.55658787E+00  7.73769681E-01
  39   39   39     Si   14  --   2.01447523E+01  1.13696523E+01  8.31211674E+00  7.79448223E-01
  40   40   40     Si   14  --   2.06139189E+01  1.03860080E+01  6.74491892E-01  7.86017861E-01
  41   41   41     Si   14  --   2.02706333E+01  1.05772659E+01  1.28869559E+00  7.73450430E-01
  42   42   42     Si   14  --   2.00966273E+01  1.03637833E+01  1.20463781E+00  7.74122416E-01
  43   43   43     Si   14  --   2.01974484E+01  1.08393358E+01  3.19188392E+00  7.66373784E-01
  44   44   44     Si   14  --   2.00359931E+01  1.05176943E+01  8.53422672E-01  7.73613441E-01
  45   45   45     Si   14  --   2.05790885E+01  1.05927611E+01  3.00891166E+00  7.83312761E-01
  46   46   46     Si   14  --   2.03293330E+01  1.12757358E+01 -1.26754996E+00  7.80947607E-01
  47   47   47     Si   14  --   2.07496134E+01  1.06248795E+01  1.68417479E+00  7.91774710E-01
  48   48   48     Si   14  --   2.03208833E+01  1.10496495E+01  1.11168568E+00  7.80121908E-01
  49   49   49     Ge   32  --   5.24321879E+01  2.80092717E+01 -9.75891673E-01  1.14632094E+01
  50   50   50     Ge   32  --   5.30125821E+01  4.08543219E+01 -4.92908308E+00  1.14550531E+01
  51   51   51     Ge   32  --   5.34851281E+01  2.91014633E+01  6.68583694E+00  1.14870727E+01
  52   52   52     Ge   32  --   5.35755522E+01  2.81861956E+01 -7.20360184E-01  1.14704306E+01
  53   53   53     Sn   50  --   1.92730117E+02  4.64465123E+01  2.43334631E-01  1.24986557E+01
  54   54   54     Sn   50  --   1.89353873E+02  4.63394852E+01  1.97317350E-01  1.24991098E+01
  55   55   55     Sn   50  --   1.95766013E+02  4.69107943E+01  1.12747293E+00  1.25031233E+01
  56   56   56     Sn   50  --   1.93636330E+02  4.62510676E+01 -2.54721912E+00  1.24958062E+01
  57    --   --    ??   --  --   9.20001034E-02  7.60908713E-05 -1.36762644E-01  7.65187657E-05
------------------------------------------------------------------------------------------------
  Sum                            5.60736670E+03  7.84460060E+02 -2.40529818E-12  3.75999996E+02
```

The error bar is the root of the sum of the squares of the two changes in each element's mean. It covers the settings and the choice between these two functionals, and not the choice of how to divide space.

| Element | First run (e) | Lighter settings (e) | HSE06 (e) | ± |
| --- | --- | --- | --- | --- |
| Si | +3.246 | +3.238 | +3.222 | 0.018 |
| Sn | +1.481 | +1.482 | +1.501 | 0.019 |
| Ge | +2.512 | +2.505 | +2.531 | 0.027 |
| O | -1.526 | -1.522 | -1.522 | 0.003 |

Hirshfeld's rule divides space otherwise. It shares the density at each point among the atoms in proportion to their free, neutral densities, and usually gives smaller charges. Here it was applied to the smooth valence density of the first run.

```
* Integrated atomic properties
# Integrable properties 1 to 4
# Id   cp   ncp   Name  Z   mult     Volume            Pop             Lap          electrons
  1    1    1      O    8   --   5.98150255E+01  8.31857215E+00 -2.43249551E+00  6.33798643E+00
  2    2    2      O    8   --   6.76433003E+01  8.34911301E+00 -2.60519542E+00  6.34069441E+00
  3    3    3      O    8   --   6.81522300E+01  8.30120047E+00 -2.52226006E+00  6.29100698E+00
  4    4    4      O    8   --   6.63788036E+01  8.28344320E+00 -2.95269739E+00  6.24526840E+00
  5    5    5      O    8   --   6.09150130E+01  8.25795965E+00 -3.02879822E+00  6.24984447E+00
  6    6    6      O    8   --   6.28449537E+01  8.29111626E+00 -2.98893073E+00  6.24768734E+00
  7    7    7      O    8   --   6.79103628E+01  8.33685102E+00 -2.56326560E+00  6.29630779E+00
  8    8    8      O    8   --   6.57490658E+01  8.29979652E+00 -2.96981626E+00  6.25244635E+00
  9    9    9      O    8   --   6.21515786E+01  8.28243039E+00 -3.00285572E+00  6.24976880E+00
  10   10   10     O    8   --   6.33695876E+01  8.28524364E+00 -2.27592803E+00  6.33068256E+00
  11   11   11     O    8   --   6.73196241E+01  8.29867139E+00 -2.54430968E+00  6.29632183E+00
  12   12   12     O    8   --   6.83688422E+01  8.32849510E+00 -2.53819299E+00  6.29773217E+00
  13   13   13     O    8   --   6.69479000E+01  8.27963871E+00 -2.92825224E+00  6.25690181E+00
  14   14   14     O    8   --   6.56023979E+01  8.39567903E+00 -2.63730015E+00  6.29803156E+00
  15   15   15     O    8   --   6.87800411E+01  8.29433441E+00 -2.53860076E+00  6.30038647E+00
  16   16   16     O    8   --   6.86542924E+01  8.29217432E+00 -2.19578938E+00  6.33839235E+00
  17   17   17     O    8   --   5.96914765E+01  8.31646564E+00 -2.42714805E+00  6.33725420E+00
  18   18   18     O    8   --   7.10224377E+01  8.37350779E+00 -2.13130224E+00  6.38114055E+00
  19   19   19     O    8   --   5.75047095E+01  8.31995470E+00 -2.82554056E+00  6.29582770E+00
  20   20   20     O    8   --   6.76736103E+01  8.34507676E+00 -2.59448473E+00  6.34209388E+00
  21   21   21     O    8   --   6.58940295E+01  8.28119113E+00 -2.96560151E+00  6.24470047E+00
  22   22   22     O    8   --   6.60822061E+01  8.26314610E+00 -2.96389718E+00  6.24466637E+00
  23   23   23     O    8   --   6.25925860E+01  8.26480764E+00 -3.01840815E+00  6.25219390E+00
  24   24   24     O    8   --   6.26472818E+01  8.45576324E+00 -2.64229146E+00  6.29303876E+00
  25   25   25     O    8   --   6.48066056E+01  8.31795509E+00 -2.95084689E+00  6.24996645E+00
  26   26   26     O    8   --   6.51642923E+01  8.25661520E+00 -2.96661453E+00  6.25270971E+00
  27   27   27     O    8   --   6.27655097E+01  8.30153333E+00 -2.60342562E+00  6.29219951E+00
  28   28   28     O    8   --   6.19402099E+01  8.27503846E+00 -3.02107905E+00  6.25399521E+00
  29   29   29     O    8   --   6.50100977E+01  8.31506783E+00 -2.94238922E+00  6.25045370E+00
  30   30   30     O    8   --   6.75435112E+01  8.27109303E+00 -2.54808199E+00  6.29994758E+00
  31   31   31     O    8   --   6.58891600E+01  8.30876248E+00 -2.92644165E+00  6.25374073E+00
  32   32   32     O    8   --   6.23736666E+01  8.29557141E+00 -3.04461164E+00  6.24592952E+00
  33   33   33     O    8   --   6.65211474E+01  8.27705262E+00 -2.92362922E+00  6.25404384E+00
  34   34   34     O    8   --   6.23717853E+01  8.33483760E+00 -3.04283720E+00  6.24729256E+00
  35   35   35     O    8   --   5.84623826E+01  8.29743043E+00 -2.81813021E+00  6.29764717E+00
  36   36   36     O    8   --   6.71155025E+01  8.39182355E+00 -2.60250543E+00  6.34326518E+00
  37   37   37     Si   14  --   1.39823908E+02  1.32220490E+01  5.93828833E+00  3.54427720E+00
  38   38   38     Si   14  --   1.40267573E+02  1.35333580E+01  5.89920031E+00  3.53194633E+00
  39   39   39     Si   14  --   1.37586695E+02  1.32537618E+01  5.94847418E+00  3.54731515E+00
  40   40   40     Si   14  --   1.39938287E+02  1.35709817E+01  5.84676505E+00  3.56170941E+00
  41   41   41     Si   14  --   1.41158337E+02  1.35990350E+01  5.92416424E+00  3.53082795E+00
  42   42   42     Si   14  --   1.37490197E+02  1.34018907E+01  5.92269809E+00  3.53049611E+00
  43   43   43     Si   14  --   1.44510428E+02  1.36139630E+01  5.89162316E+00  3.51156540E+00
  44   44   44     Si   14  --   1.37141861E+02  1.33216648E+01  5.94128948E+00  3.53177203E+00
  45   45   45     Si   14  --   1.42568507E+02  1.34023222E+01  5.85331786E+00  3.56112608E+00
  46   46   46     Si   14  --   1.32214544E+02  1.32728241E+01  5.85823400E+00  3.54336234E+00
  47   47   47     Si   14  --   1.40394817E+02  1.33692734E+01  5.85583228E+00  3.57874531E+00
  48   48   48     Si   14  --   1.32348681E+02  1.35828382E+01  5.87569090E+00  3.54544802E+00
  49   49   49     Ge   32  --   1.50362000E+02  3.19623153E+01  4.08431525E+00  1.32966529E+01
  50   50   50     Ge   32  --   1.47121663E+02  3.05280804E+01  4.06974414E+00  1.32893492E+01
  51   51   51     Ge   32  --   1.51728755E+02  3.11796980E+01  4.07412808E+00  1.33300822E+01
  52   52   52     Ge   32  --   1.46569951E+02  3.20649509E+01  4.02756740E+00  1.33059820E+01
  53   53   53     Sn   50  --   2.54785059E+02  4.78210680E+01  2.88129383E+00  1.34895477E+01
  54   54   54     Sn   50  --   2.50205250E+02  4.76864288E+01  2.93952732E+00  1.35025063E+01
  55   55   55     Sn   50  --   2.54071905E+02  4.82213694E+01  2.91042960E+00  1.35016140E+01
  56   56   56     Sn   50  --   2.53403053E+02  5.46485394E+01  2.94137121E+00  1.35041064E+01
------------------------------------------------------------------------------------------------
  Sum                            5.60736670E+03  7.84413825E+02  5.47726753E-10  3.75999999E+02
```

critic2 took 18.9 s, reading the grids included, with 16 threads (AMD EPYC).

| Element | Valence | Mean N | Hirshfeld charge (e) | Bader charge (e) |
| --- | --- | --- | --- | --- |
| Si | 4 | 3.543 | +0.457 | +3.246 |
| Sn | 14 | 13.499 | +0.501 | +1.481 |
| Ge | 14 | 13.306 | +0.694 | +2.512 |
| O | 6 | 6.285 | -0.285 | -1.526 |

The nominal charges are oxidation states that were assumed with the composition, and not calculated, so they need not be this structure's. Against them the mean Bader charges are Si +3.25 for +4 (81%), Sn +1.48 for +2 (74%), Ge +2.51 for +4 (63%) and O -1.53 for -2 (76%).

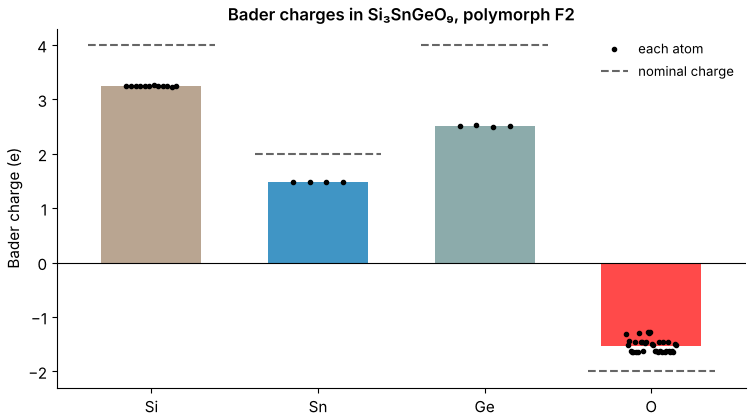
Ordering F2-123 (P1). The Bader charge of each atom (dots) and each element's mean (bars), with the assumed nominal charges (dashed).

Neighbours are pairs with no third atom in the sphere that they span, and within 1.2 times either atom's nearest distance, with each distance scaled by the two covalent radii. A contact with under a fifth of the density of the densest one between the same elements is left out, as is one whose line dips twice. Along each pair's straight line the density of all electrons was interpolated, and its least value found. That lies close to the bond critical point of an unbent bond. It is low where closed shells touch, and higher where electrons are shared. Its place divides the distance into two radii.

| Pair | Distance (Å) | In the cell | Least density (e/Å³) | First radius (Å) | Second radius (Å) |
| --- | --- | --- | --- | --- | --- |
| Ge3–O18 | 1.707 | 1 | 1.198 | 0.82 | 0.89 |
| Ge1–O12 | 1.736 | 1 | 1.109 | 0.83 | 0.90 |
| Ge4–O27 | 1.736 | 1 | 1.103 | 0.83 | 0.90 |
| Ge1–O3 | 1.738 | 1 | 1.100 | 0.83 | 0.90 |
| Ge2–O24 | 1.739 | 1 | 1.096 | 0.83 | 0.90 |
| Ge2–O1 | 1.740 | 1 | 1.111 | 0.84 | 0.90 |
| Ge4–O17 | 1.740 | 1 | 1.109 | 0.84 | 0.90 |
| Ge2–O7 | 1.742 | 1 | 1.085 | 0.84 | 0.91 |
| Ge2–O14 | 1.746 | 1 | 1.074 | 0.84 | 0.91 |
| Ge4–O11 | 1.746 | 1 | 1.078 | 0.84 | 0.91 |
| Ge1–O16 | 1.747 | 1 | 1.086 | 0.84 | 0.91 |
| Ge1–O10 | 1.755 | 1 | 1.069 | 0.84 | 0.91 |
| Ge4–O16 | 1.756 | 1 | 1.062 | 0.84 | 0.91 |
| Ge3–O15 | 1.757 | 1 | 1.051 | 0.84 | 0.91 |
| Ge3–O30 | 1.758 | 1 | 1.051 | 0.84 | 0.91 |
| Ge3–O10 | 1.777 | 1 | 1.013 | 0.85 | 0.92 |
| Si4–O2 | 1.590 | 1 | 1.173 | 0.67 | 0.92 |
| Si9–O20 | 1.591 | 1 | 1.173 | 0.67 | 0.92 |
| Si11–O36 | 1.591 | 1 | 1.171 | 0.67 | 0.92 |
| Si8–O31 | 1.610 | 1 | 1.103 | 0.68 | 0.93 |
| Si2–O8 | 1.611 | 1 | 1.095 | 0.68 | 0.93 |
| Si6–O22 | 1.611 | 1 | 1.085 | 0.68 | 0.93 |
| Si8–O21 | 1.611 | 1 | 1.085 | 0.68 | 0.93 |
| Si5–O21 | 1.612 | 1 | 1.080 | 0.68 | 0.93 |
| Si7–O22 | 1.613 | 1 | 1.079 | 0.68 | 0.94 |
| Si6–O33 | 1.614 | 1 | 1.092 | 0.68 | 0.94 |
| Si5–O34 | 1.615 | 1 | 1.071 | 0.68 | 0.94 |
| Si7–O26 | 1.615 | 1 | 1.085 | 0.68 | 0.94 |
| Si7–O32 | 1.616 | 1 | 1.070 | 0.68 | 0.94 |
| Si3–O13 | 1.617 | 1 | 1.086 | 0.68 | 0.94 |
| Si1–O4 | 1.618 | 1 | 1.075 | 0.68 | 0.94 |
| Si2–O14 | 1.618 | 1 | 1.077 | 0.68 | 0.94 |
| Si2–O4 | 1.619 | 1 | 1.069 | 0.68 | 0.94 |
| Si10–O19 | 1.619 | 1 | 1.099 | 0.68 | 0.94 |
| Si12–O9 | 1.619 | 1 | 1.067 | 0.68 | 0.94 |
| Si1–O15 | 1.620 | 1 | 1.083 | 0.68 | 0.94 |
| Si6–O29 | 1.620 | 1 | 1.075 | 0.68 | 0.94 |
| Si7–O23 | 1.620 | 1 | 1.068 | 0.68 | 0.94 |
| Si10–O6 | 1.620 | 1 | 1.069 | 0.68 | 0.94 |
| Si1–O11 | 1.621 | 1 | 1.072 | 0.68 | 0.94 |
| Si3–O3 | 1.621 | 1 | 1.072 | 0.68 | 0.94 |
| Si3–O7 | 1.621 | 1 | 1.073 | 0.68 | 0.94 |
| Si8–O25 | 1.621 | 1 | 1.072 | 0.68 | 0.94 |
| Si5–O30 | 1.622 | 1 | 1.078 | 0.68 | 0.94 |
| Si12–O35 | 1.622 | 1 | 1.093 | 0.68 | 0.94 |
| Si12–O29 | 1.622 | 1 | 1.064 | 0.68 | 0.94 |
| Si2–O5 | 1.623 | 1 | 1.064 | 0.68 | 0.94 |
| Si10–O25 | 1.623 | 1 | 1.064 | 0.68 | 0.94 |
| Si1–O9 | 1.624 | 1 | 1.050 | 0.68 | 0.94 |
| Si10–O32 | 1.624 | 1 | 1.042 | 0.68 | 0.94 |
| Si3–O6 | 1.626 | 1 | 1.052 | 0.68 | 0.94 |
| Si12–O34 | 1.626 | 1 | 1.037 | 0.68 | 0.94 |
| Si9–O8 | 1.627 | 1 | 1.044 | 0.68 | 0.94 |
| Si6–O27 | 1.628 | 1 | 1.046 | 0.67 | 0.96 |
| Si4–O26 | 1.629 | 1 | 1.040 | 0.67 | 0.96 |
| Si8–O24 | 1.629 | 1 | 1.044 | 0.67 | 0.96 |
| Si5–O28 | 1.630 | 1 | 1.047 | 0.67 | 0.96 |
| Si9–O31 | 1.631 | 1 | 1.038 | 0.67 | 0.96 |
| Si4–O13 | 1.633 | 1 | 1.034 | 0.67 | 0.96 |
| Si9–O23 | 1.633 | 1 | 1.029 | 0.67 | 0.96 |
| Si11–O33 | 1.633 | 1 | 1.034 | 0.67 | 0.96 |
| Si11–O12 | 1.633 | 1 | 1.036 | 0.67 | 0.96 |
| Si4–O5 | 1.638 | 1 | 1.020 | 0.67 | 0.97 |
| Si11–O28 | 1.641 | 1 | 1.014 | 0.67 | 0.97 |
| Sn1–O2 | 2.050 | 1 | 0.664 | 1.05 | 1.00 |
| Sn2–O18 | 2.052 | 1 | 0.662 | 1.05 | 1.01 |
| Sn3–O20 | 2.056 | 1 | 0.656 | 1.05 | 1.01 |
| Sn4–O36 | 2.064 | 1 | 0.642 | 1.05 | 1.01 |
| Sn1–O1 | 2.180 | 1 | 0.494 | 1.11 | 1.07 |
| Sn2–O17 | 2.183 | 1 | 0.486 | 1.11 | 1.07 |
| Sn3–O19 | 2.187 | 1 | 0.487 | 1.12 | 1.07 |
| Sn4–O35 | 2.196 | 1 | 0.480 | 1.12 | 1.08 |
| Sn2–O19 | 2.238 | 1 | 0.445 | 1.14 | 1.10 |
| Sn3–O17 | 2.244 | 1 | 0.440 | 1.12 | 1.12 |
| Sn1–O35 | 2.254 | 1 | 0.430 | 1.15 | 1.10 |
| Sn4–O1 | 2.258 | 1 | 0.427 | 1.15 | 1.11 |

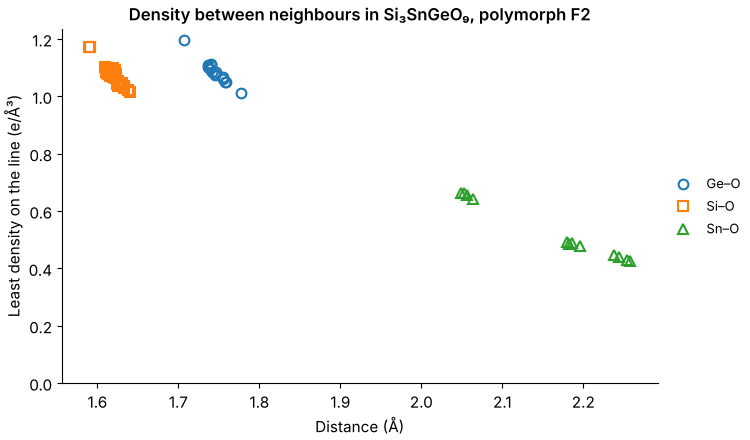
Ordering F2-123 (P1). The least electron density on the straight line between each pair of neighbours, against their distance.

This is the density in e/Å³ along the densest contact of each pair of elements, against the share of the way from the first atom to the second.

| Share | Ge–O, 1.71 Å | Si–O, 1.59 Å | Sn–O, 2.05 Å |
| --- | --- | --- | --- |
| 0.15 | 66 | 37.5 | 32.8 |
| 0.20 | 33 | 15.8 | 21.3 |
| 0.25 | 14.1 | 6.36 | 11.6 |
| 0.30 | 5.99 | 2.75 | 5.46 |
| 0.35 | 2.81 | 1.52 | 2.55 |
| 0.40 | 1.63 | 1.19 | 1.31 |
| 0.45 | 1.25 | 1.22 | 0.815 |
| 0.50 | 1.21 | 1.41 | 0.668 |
| 0.55 | 1.38 | 1.73 | 0.709 |
| 0.60 | 1.72 | 2.18 | 0.901 |
| 0.65 | 2.22 | 2.81 | 1.28 |
| 0.70 | 2.96 | 3.66 | 1.92 |
| 0.75 | 3.97 | 4.75 | 2.92 |
| 0.80 | 5.2 | 6.01 | 4.38 |
| 0.85 | 7.04 | 8.4 | 6.24 |

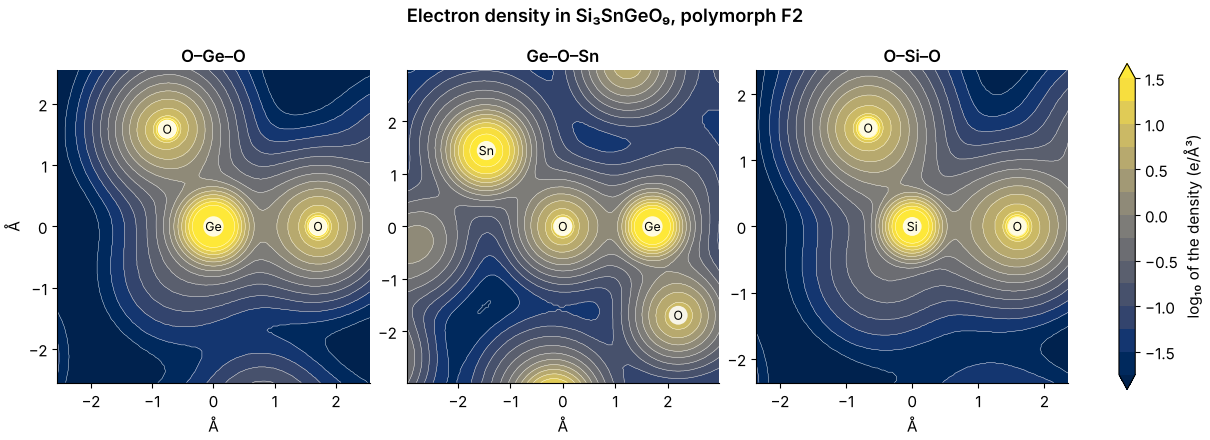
Ordering F2-123 (P1). The density of all electrons in planes through O–Ge–O, Ge–O–Sn and O–Si–O, with contours a quarter of a decade apart. Atoms within 0.35 Å of a plane are labelled.

The electron localisation function, ELF, is near 1 where electrons pair, 0.5 in a uniform gas, and near 0 between closed shells. It was found from the smooth valence orbitals on a grid of 60×60×70 points, so it is only qualitative near a nucleus, and means nothing inside the cores. These are its values along the same lines.

| Share | Ge–O | Si–O | Sn–O |
| --- | --- | --- | --- |
| 0.25 | 0.03 | 0.35 | 0.03 |
| 0.30 | 0.08 | 0.54 | 0.10 |
| 0.35 | 0.17 | 0.69 | 0.17 |
| 0.40 | 0.26 | 0.77 | 0.22 |
| 0.45 | 0.36 | 0.81 | 0.23 |
| 0.50 | 0.49 | 0.84 | 0.25 |
| 0.55 | 0.65 | 0.85 | 0.37 |
| 0.60 | 0.75 | 0.85 | 0.59 |
| 0.65 | 0.79 | 0.83 | 0.77 |
| 0.70 | 0.77 | 0.80 | 0.83 |
| 0.75 | 0.71 | 0.72 | 0.82 |

| Pair | Mean ELF where the density is least |
| --- | --- |
| Ge–O | 0.42 |
| Si–O | 0.81 |
| Sn–O | 0.23 |

Only the outer shell of Si counts in this ELF, which raises it beside that element even where a bond is ionic. A high value there doesn't show covalent bonding.

Its maxima above 0.6 that lie over 0.45 Å from every nucleus mark bonding pairs, lone pairs, or the closed outer shell of an anion or a cation. One this close to a heavy atom can lie inside its core. In a void with almost no density the function is unreliable. Those over 0.5 Å beyond the nearest atom's covalent radius aren't listed. This is the highest beside each site.

| Nearest site | ELF | Fractional position | Distance (Å) | Next nearest | Its distance (Å) |
| --- | --- | --- | --- | --- | --- |
| Sn3 | 0.91 | 0.133 0.833 0.057 | 1.71 | O12 | 2.98 |
| Sn4 | 0.91 | 0.867 0.667 0.957 | 1.71 | O18 | 2.83 |
| Sn1 | 0.90 | 0.100 0.317 0.029 | 1.75 | O30 | 2.86 |
| Sn2 | 0.90 | 0.883 0.150 0.957 | 1.79 | O36 | 2.88 |
| O16 | 0.89 | 0.050 0.550 0.171 | 0.61 | Ge1 | 2.01 |
| O10 | 0.89 | 0.633 0.783 0.286 | 0.59 | Ge1 | 2.03 |
| O11 | 0.88 | 0.200 0.550 0.429 | 0.61 | Si1 | 1.98 |
| O7 | 0.88 | 0.733 0.983 0.586 | 0.60 | Si3 | 1.98 |
| O30 | 0.88 | 0.900 0.417 0.300 | 0.57 | Si5 | 1.98 |
| O3 | 0.88 | 0.867 0.617 0.471 | 0.60 | Si3 | 1.97 |
| O15 | 0.88 | 0.517 0.550 0.429 | 0.63 | Ge3 | 2.03 |
| O27 | 0.88 | 0.250 0.267 0.243 | 0.59 | Si6 | 1.94 |
| O12 | 0.88 | 0.883 0.917 0.329 | 0.63 | Ge1 | 1.99 |
| O24 | 0.88 | 0.750 0.233 0.757 | 0.62 | Si8 | 1.96 |
| O14 | 0.88 | 0.933 0.933 0.829 | 0.60 | Si2 | 1.92 |
| O31 | 0.88 | 0.483 0.350 0.571 | 0.59 | Si9 | 1.89 |
| O33 | 0.88 | 0.500 0.183 0.429 | 0.62 | Si11 | 1.93 |
| O25 | 0.88 | 0.733 0.483 0.586 | 0.58 | Si10 | 1.91 |
| O29 | 0.88 | 0.267 0.017 0.414 | 0.60 | Si12 | 1.89 |
| O18 | 0.88 | 0.650 0.583 0.086 | 0.61 | Ge3 | 2.02 |
| O13 | 0.88 | 0.483 0.867 0.571 | 0.58 | Si4 | 1.87 |
| O6 | 0.88 | 0.717 0.733 0.771 | 0.65 | Si3 | 1.95 |
| O8 | 0.88 | 0.133 0.583 0.671 | 0.62 | Si2 | 1.92 |
| O26 | 0.88 | 0.117 0.083 0.686 | 0.64 | Si7 | 1.92 |
| O1 | 0.87 | 0.583 0.083 0.943 | 0.57 | Ge2 | 1.99 |
| O9 | 0.87 | 0.283 0.767 0.243 | 0.57 | Si1 | 1.85 |
| O4 | 0.87 | 0.117 0.867 0.529 | 0.60 | Si1 | 1.86 |
| O28 | 0.87 | 0.733 0.250 0.214 | 0.65 | Si5 | 1.97 |
| O5 | 0.87 | 0.300 0.750 0.771 | 0.63 | Si4 | 1.95 |
| O23 | 0.87 | 0.250 0.267 0.786 | 0.62 | Si7 | 1.86 |
| O17 | 0.87 | 0.400 0.417 0.071 | 0.60 | Ge4 | 1.85 |
| O21 | 0.87 | 0.883 0.150 0.471 | 0.59 | Si8 | 1.88 |
| O20 | 0.87 | 0.350 0.417 0.900 | 0.60 | Si9 | 1.97 |
| O22 | 0.87 | 0.133 0.367 0.529 | 0.64 | Si6 | 1.89 |
| O2 | 0.87 | 0.383 0.917 0.886 | 0.60 | Si4 | 1.95 |
| O36 | 0.87 | 0.650 0.083 0.100 | 0.60 | Si11 | 1.98 |
| O34 | 0.87 | 0.083 0.083 0.186 | 0.59 | Si5 | 1.81 |
| O32 | 0.87 | 0.917 0.417 0.814 | 0.58 | Si7 | 1.82 |
| O19 | 0.87 | 0.583 0.583 0.929 | 0.61 | Si10 | 1.89 |
| O35 | 0.87 | 0.433 0.900 0.071 | 0.60 | Si12 | 1.94 |

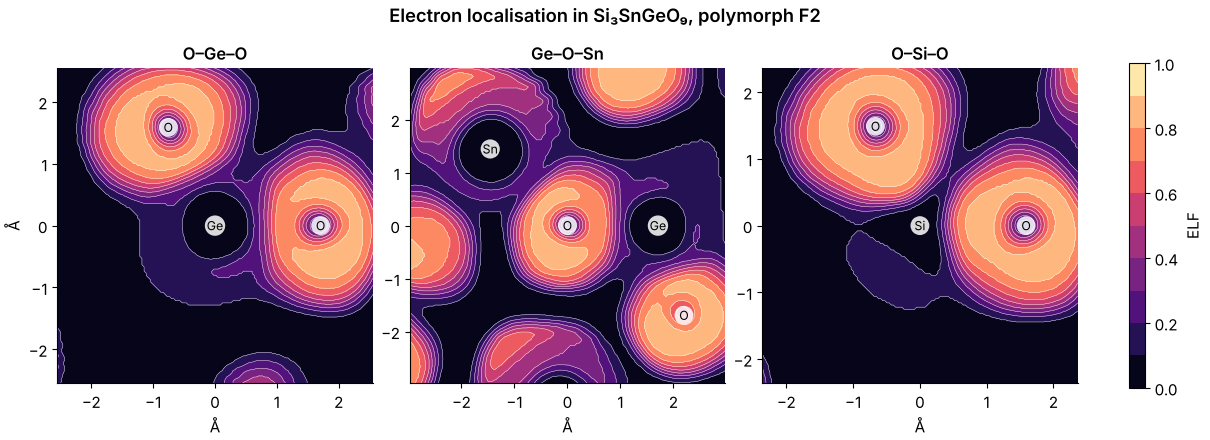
Ordering F2-123 (P1). The electron localisation function of the valence electrons in planes through O–Ge–O, Ge–O–Sn and O–Si–O. Atoms within 0.35 Å of a plane are labelled, and values inside their cores mean nothing. Any specks or ragged edges where the density is low are numerical noise.

VASP averages an electron's electrostatic energy in the smooth density over a small sphere round each nucleus. Between atoms of one element, a lower energy tends to bind the core electrons more tightly. It isn't a core level, which also feels exchange and correlation, and the true shape of the atom's own shells inside its sphere. So calculated core levels can split by more or less. These are VASP's values in eV, with the atoms in order of atomic number.

```
 average (electrostatic) potential at core
       1-121.6382       2-120.7240       3-121.9550       4-121.9364       5-121.9003
       6-121.9708       7-121.8951       8-121.7595       9-122.0041      10-122.0902
      11-121.8936      12-121.8499      13-121.6719      14-121.9588      15-121.7176
      16-122.0837      17-121.6674      18-120.9023      19-121.4472      20-120.6687
      21-121.9100      22-121.9157      23-121.8706      24-121.9765      25-121.7910
      26-121.7908      27-122.0033      28-121.9464      29-121.8148      30-121.8106
      31-121.6226      32-122.0239      33-121.6928      34-122.0327      35-121.4775
      36-120.7121      37 -89.8838      38 -89.8967      39 -89.8601      40 -89.5275
      41 -89.9676      42 -89.8686      43 -89.9582      44 -89.8314      45 -89.4726
      46 -89.8545      47 -89.5208      48 -89.8914      49 -37.6682      50 -37.6075
      51 -37.3036      52 -37.6106      53 -82.6895      54 -82.6841      55 -82.6465
      56 -82.6608
```

| Site | Energy at the core (eV) | Below the element's mean (eV) | Madelung potential of the Bader charges (V) | Of the nominal charges (V) |
| --- | --- | --- | --- | --- |
| Si1 | -89.884 | +0.09 | -37.60 | -46.82 |
| Si2 | -89.897 | +0.10 | -37.73 | -46.75 |
| Si3 | -89.860 | +0.07 | -37.50 | -46.86 |
| Si4 | -89.528 | -0.27 | -37.98 | -47.39 |
| Si5 | -89.968 | +0.17 | -37.92 | -46.80 |
| Si6 | -89.869 | +0.07 | -38.01 | -47.19 |
| Si7 | -89.958 | +0.16 | -38.41 | -47.23 |
| Si8 | -89.831 | +0.04 | -38.05 | -47.30 |
| Si9 | -89.473 | -0.32 | -38.28 | -47.75 |
| Si10 | -89.855 | +0.06 | -38.73 | -48.69 |
| Si11 | -89.521 | -0.27 | -37.64 | -47.18 |
| Si12 | -89.891 | +0.10 | -38.81 | -48.52 |
| Sn1 | -82.689 | +0.02 | -16.33 | -22.50 |
| Sn2 | -82.684 | +0.01 | -16.22 | -22.72 |
| Sn3 | -82.647 | -0.02 | -16.25 | -22.51 |
| Sn4 | -82.661 | -0.01 | -16.36 | -22.51 |
| Ge1 | -37.668 | +0.12 | -28.02 | -42.28 |
| Ge2 | -37.608 | +0.06 | -29.35 | -44.17 |
| Ge3 | -37.304 | -0.24 | -28.24 | -43.17 |
| Ge4 | -37.611 | +0.06 | -28.94 | -43.92 |
| O1 | -121.638 | -0.09 | +13.99 | +21.92 |
| O2 | -120.724 | -1.00 | +19.32 | +24.39 |
| O3 | -121.955 | +0.23 | +21.34 | +30.42 |
| O4 | -121.936 | +0.21 | +25.63 | +31.48 |
| O5 | -121.900 | +0.17 | +26.00 | +31.50 |
| O6 | -121.971 | +0.25 | +25.47 | +30.75 |
| O7 | -121.895 | +0.17 | +21.76 | +30.44 |
| O8 | -121.760 | +0.03 | +26.01 | +31.60 |
| O9 | -122.004 | +0.28 | +25.56 | +31.18 |
| O10 | -122.090 | +0.36 | +18.16 | +29.58 |
| O11 | -121.894 | +0.17 | +21.64 | +30.47 |
| O12 | -121.850 | +0.12 | +21.96 | +30.76 |
| O13 | -121.672 | -0.05 | +25.74 | +31.44 |
| O14 | -121.959 | +0.23 | +21.87 | +30.31 |
| O15 | -121.718 | -0.01 | +21.82 | +30.51 |
| O16 | -122.084 | +0.36 | +17.60 | +29.21 |
| O17 | -121.667 | -0.06 | +14.10 | +21.99 |
| O18 | -120.902 | -0.82 | +14.41 | +22.79 |
| O19 | -121.447 | -0.28 | +17.93 | +22.29 |
| O20 | -120.669 | -1.06 | +19.16 | +24.15 |
| O21 | -121.910 | +0.18 | +25.63 | +31.45 |
| O22 | -121.916 | +0.19 | +25.59 | +31.38 |
| O23 | -121.871 | +0.14 | +25.82 | +31.41 |
| O24 | -121.977 | +0.25 | +21.68 | +30.00 |
| O25 | -121.791 | +0.07 | +25.54 | +30.89 |
| O26 | -121.791 | +0.07 | +25.83 | +31.52 |
| O27 | -122.003 | +0.28 | +21.63 | +30.08 |
| O28 | -121.946 | +0.22 | +25.87 | +31.72 |
| O29 | -121.815 | +0.09 | +25.49 | +30.92 |
| O30 | -121.811 | +0.08 | +21.60 | +30.55 |
| O31 | -121.623 | -0.10 | +25.46 | +31.04 |
| O32 | -122.024 | +0.30 | +25.44 | +30.73 |
| O33 | -121.693 | -0.03 | +25.57 | +31.29 |
| O34 | -122.033 | +0.31 | +25.59 | +31.06 |
| O35 | -121.478 | -0.25 | +17.88 | +22.47 |
| O36 | -120.712 | -1.01 | +19.45 | +24.59 |

The Madelung potentials are Ewald sums over point charges at the other nuclei. A higher one binds electrons more tightly, but it leaves out the atom's own charge and the shapes of its neighbours, so it need not follow small shifts. Their energy, E = ½ Σ qV, is -27.74 eV per atom with the Bader charges and -46.83 with the nominal ones.

### Ordering F2-205 (P1)

The cell has 56 atoms, and these vectors in Å, which fix the axes x, y and z and all fractional coordinates: a₁ = (9.4710, 0.0317, -0.0671); a₂ = (4.6909, 8.4915, -0.0197); a₃ = (3.8579, -1.6931, 10.2090). The density is that of r²SCAN+rVV10 in VASP at 600 eV, on a 2×2×2 mesh of k-points, and is tabulated on a grid of 144×144×160 points.

```
       N       E                     dE             d eps       ncg     rms          rms(c)
DAV:   1    -0.603533420673E+03   -0.60353E+03   -0.11084E+01  7288   0.290E+01    0.788E+00
DAV:   2    -0.603600206069E+03   -0.66785E-01   -0.13569E+00  7672   0.816E+00    0.657E+00
DAV:   3    -0.603615026563E+03   -0.14820E-01   -0.50996E-01  7680   0.645E+00    0.124E+00
DAV:   4    -0.603604158042E+03    0.10869E-01   -0.86322E-02  7680   0.305E+00    0.609E-01
DAV:   5    -0.603604102389E+03    0.55653E-04   -0.18443E-02  7680   0.105E+00    0.387E-01
DAV:   6    -0.603604379329E+03   -0.27694E-03   -0.27143E-03  7680   0.408E-01    0.182E-01
DAV:   7    -0.603604232811E+03    0.14652E-03   -0.10458E-03  6888   0.306E-01    0.547E-02
DAV:   8    -0.603604271156E+03   -0.38345E-04   -0.29203E-04  5400   0.149E-01    0.485E-02
DAV:   9    -0.603604256546E+03    0.14610E-04   -0.56457E-05  3656   0.706E-02
   1 F= -.60360426E+03 E0= -.60360426E+03  d E =-.834755E-17
```

This is critic2's table, with the atoms in order of atomic number. Volumes are in bohr³, each of 0.14818 Å³. The last column has the valence electrons in each basin, and the columns cp, ncp and mult, which label the sites, aren't used. Nor are Pop and Lap, the sums of the whole density and its Laplacian, which the cusps spoil.

```
* Integrated atomic properties
# Integrable properties 1 to 4
# Id   cp   ncp   Name  Z   mult     Volume            Pop             Lap          electrons
  1    1    1      O    8   --   1.05951213E+02  9.50309255E+00 -1.05859066E-01  7.50490162E+00
  2    2    2      O    8   --   1.30981311E+02  9.53422677E+00 -6.35290714E-01  7.52201296E+00
  3    3    3      O    8   --   1.24504980E+02  9.45913651E+00 -3.24788935E-01  7.43956566E+00
  4    4    4      O    8   --   1.25887182E+02  9.45582550E+00  1.67218936E+00  7.44852927E+00
  5    5    5      O    8   --   1.22542686E+02  9.70679748E+00 -2.93987044E+00  7.64217952E+00
  6    6    6      O    8   --   1.15810734E+02  9.71741437E+00  2.35326511E+00  7.63729038E+00
  7    7    7      O    8   --   1.23118543E+02  9.65339977E+00  2.46289578E+00  7.63511819E+00
  8    8    8      O    8   --   1.27571783E+02  9.63428889E+00  3.46239445E+00  7.63926132E+00
  9    9    9      O    8   --   1.11811577E+02  9.46415030E+00 -3.43927724E+00  7.45999174E+00
  10   10   10     O    8   --   1.16658349E+02  9.46096220E+00  1.93769255E+00  7.46282407E+00
  11   11   11     O    8   --   1.21818556E+02  9.44956640E+00 -6.35649906E+00  7.46325461E+00
  12   12   12     O    8   --   1.22625251E+02  9.29253158E+00  9.55542414E-01  7.26202450E+00
  13   13   13     O    8   --   1.23046596E+02  9.61880202E+00 -5.64158551E-01  7.63093530E+00
  14   14   14     O    8   --   1.21699888E+02  9.68688495E+00  3.86703217E-01  7.63617635E+00
  15   15   15     O    8   --   1.21628996E+02  9.44431054E+00 -2.19780245E+00  7.43829317E+00
  16   16   16     O    8   --   1.17914081E+02  9.45353978E+00  3.44766226E-01  7.46547675E+00
  17   17   17     O    8   --   1.04379078E+02  9.50391022E+00  1.22181961E+00  7.50445542E+00
  18   18   18     O    8   --   1.26712747E+02  9.50908133E+00  1.58532831E+00  7.52072571E+00
  19   19   19     O    8   --   1.05409973E+02  9.53310807E+00  4.78485530E-01  7.50729419E+00
  20   20   20     O    8   --   1.29617193E+02  9.50972097E+00  3.51723597E+00  7.52153628E+00
  21   21   21     O    8   --   1.28011692E+02  9.62115721E+00 -4.12057868E-02  7.62629841E+00
  22   22   22     O    8   --   1.25647226E+02  9.45700883E+00  1.82149432E+00  7.44291166E+00
  23   23   23     O    8   --   1.21439053E+02  9.70546000E+00 -4.40343676E+00  7.64240396E+00
  24   24   24     O    8   --   1.19870036E+02  9.66101428E+00  3.37523758E+00  7.63892995E+00
  25   25   25     O    8   --   1.21807020E+02  9.63252331E+00  1.90632078E+00  7.63500963E+00
  26   26   26     O    8   --   1.26562833E+02  9.67783096E+00  4.00244787E+00  7.63985104E+00
  27   27   27     O    8   --   1.10700434E+02  9.46247396E+00  2.56562043E+00  7.46545639E+00
  28   28   28     O    8   --   1.16835006E+02  9.49871434E+00 -3.54821603E+00  7.47770764E+00
  29   29   29     O    8   --   1.20569143E+02  9.43639876E+00 -4.59174495E+01  7.45912162E+00
  30   30   30     O    8   --   1.24030195E+02  9.64258627E+00  2.50571202E+00  7.63345467E+00
  31   31   31     O    8   --   1.23167066E+02  9.62722505E+00 -6.39129741E-01  7.63017174E+00
  32   32   32     O    8   --   1.21746916E+02  9.73454800E+00  7.77855827E-01  7.63774920E+00
  33   33   33     O    8   --   1.20651849E+02  9.28848232E+00 -1.06630325E+01  7.24937460E+00
  34   34   34     O    8   --   1.20197956E+02  9.64342287E+00  1.55418673E+00  7.64010911E+00
  35   35   35     O    8   --   1.04655661E+02  9.48527773E+00  1.56881449E+00  7.50435019E+00
  36   36   36     O    8   --   1.24933947E+02  9.25338911E+00  1.44710814E+00  7.28614426E+00
  37   37   37     Si   14  --   1.98054560E+01  1.12708468E+01 -2.19208872E+00  7.49999692E-01
  38   38   38     Si   14  --   1.95846346E+01  1.07222287E+01 -4.10589752E-01  7.50634645E-01
  39   39   39     Si   14  --   2.00877732E+01  1.09340793E+01 -1.76498343E+00  7.59274452E-01
  40   40   40     Si   14  --   1.98111424E+01  1.09484468E+01 -4.42602024E+00  7.55023449E-01
  41   41   41     Si   14  --   2.02534243E+01  1.07851416E+01 -2.18019892E+00  7.72138304E-01
  42   42   42     Si   14  --   1.99729567E+01  1.07121978E+01 -2.80701724E+00  7.68723635E-01
  43   43   43     Si   14  --   1.97416459E+01  1.05315931E+01 -3.40528337E-01  7.49575283E-01
  44   44   44     Si   14  --   1.97549324E+01  1.13356033E+01 -7.10505786E-01  7.50431286E-01
  45   45   45     Si   14  --   1.95120760E+01  1.04963476E+01 -1.01466996E+00  7.43813492E-01
  46   46   46     Si   14  --   2.01197673E+01  1.06610679E+01 -2.20936525E+00  7.59987446E-01
  47   47   47     Si   14  --   1.97100194E+01  1.07510632E+01 -2.84615637E+00  7.55059012E-01
  48   48   48     Si   14  --   1.99928993E+01  1.05532415E+01 -2.80156048E+00  7.64089659E-01
  49   49   49     Ge   32  --   5.30072004E+01  2.83025782E+01 -1.52176096E+00  1.14677260E+01
  50   50   50     Ge   32  --   5.19826021E+01  2.90468044E+01  4.03818754E+00  1.14517079E+01
  51   51   51     Ge   32  --   5.24385893E+01  4.43778752E+01  5.99679071E+01  1.14698589E+01
  52   52   52     Ge   32  --   5.52456801E+01  2.86109800E+01  7.69662432E-01  1.15229588E+01
  53   53   53     Sn   50  --   1.89868924E+02  4.69295484E+01  1.77766242E+00  1.25138779E+01
  54   54   54     Sn   50  --   1.92266679E+02  4.68082282E+01  1.32969463E-01  1.25149334E+01
  55   55   55     Sn   50  --   1.91459663E+02  5.05557423E+01  6.64978104E-01  1.25141329E+01
  56   56   56     Sn   50  --   1.91556478E+02  4.69031634E+01 -2.25302152E+00  1.25151652E+01
------------------------------------------------------------------------------------------------
  Sum                            5.54668929E+03  7.94655041E+02 -7.09876602E-12  3.76000002E+02
```

critic2 took 13.1 s, reading the grids included, with 16 threads (AMD EPYC).

The basins hold 376.000 of the cell's 376 valence electrons, and fill 821.93 of its 821.93 Å³. An atom's charge is the valence count that the calculation gives it, less the electrons N in its basin. Its radius is that of a sphere of the basin's volume.

| Site | Atoms | Fractional position | Valence | N | Charge (e) | Volume (Å³) | Radius (Å) |
| --- | --- | --- | --- | --- | --- | --- | --- |
| Si1 | 1 | 0.117 0.786 0.688 | 4 | 0.750 | +3.250 | 2.93 | 0.89 |
| Si2 | 1 | 0.687 0.801 0.614 | 4 | 0.751 | +3.249 | 2.90 | 0.88 |
| Si3 | 1 | 0.304 0.945 0.736 | 4 | 0.759 | +3.241 | 2.98 | 0.89 |
| Si4 | 1 | 0.732 0.026 0.756 | 4 | 0.755 | +3.245 | 2.94 | 0.89 |
| Si5 | 1 | 0.688 0.564 0.264 | 4 | 0.772 | +3.228 | 3.00 | 0.89 |
| Si6 | 1 | 0.270 0.461 0.237 | 4 | 0.769 | +3.231 | 2.96 | 0.89 |
| Si7 | 1 | 0.873 0.235 0.315 | 4 | 0.750 | +3.250 | 2.93 | 0.89 |
| Si8 | 1 | 0.120 0.284 0.687 | 4 | 0.750 | +3.250 | 2.93 | 0.89 |
| Si9 | 1 | 0.683 0.309 0.610 | 4 | 0.744 | +3.256 | 2.89 | 0.88 |
| Si10 | 1 | 0.302 0.447 0.737 | 4 | 0.760 | +3.240 | 2.98 | 0.89 |
| Si11 | 1 | 0.731 0.526 0.761 | 4 | 0.755 | +3.245 | 2.92 | 0.89 |
| Si12 | 1 | 0.262 0.973 0.241 | 4 | 0.764 | +3.236 | 2.96 | 0.89 |
| Sn1 | 1 | 0.302 0.153 0.983 | 14 | 12.514 | +1.486 | 28.14 | 1.89 |
| Sn2 | 1 | 0.696 0.350 0.017 | 14 | 12.515 | +1.485 | 28.49 | 1.89 |
| Sn3 | 1 | 0.305 0.647 0.987 | 14 | 12.514 | +1.486 | 28.37 | 1.89 |
| Sn4 | 1 | 0.687 0.851 0.014 | 14 | 12.515 | +1.485 | 28.39 | 1.89 |
| Ge1 | 1 | 0.878 0.716 0.315 | 14 | 11.468 | +2.532 | 7.85 | 1.23 |
| Ge2 | 1 | 0.303 0.694 0.390 | 14 | 11.452 | +2.548 | 7.70 | 1.23 |
| Ge3 | 1 | 0.313 0.187 0.394 | 14 | 11.470 | +2.530 | 7.77 | 1.23 |
| Ge4 | 1 | 0.702 0.059 0.262 | 14 | 11.523 | +2.477 | 8.19 | 1.25 |
| O1 | 1 | 0.586 0.043 0.895 | 6 | 7.505 | -1.505 | 15.70 | 1.55 |
| O2 | 1 | 0.319 0.977 0.870 | 6 | 7.522 | -1.522 | 19.41 | 1.67 |
| O3 | 1 | 0.832 0.686 0.476 | 6 | 7.440 | -1.440 | 18.45 | 1.64 |
| O4 | 1 | 0.148 0.814 0.538 | 6 | 7.449 | -1.449 | 18.65 | 1.65 |
| O5 | 1 | 0.241 0.814 0.743 | 6 | 7.642 | -1.642 | 18.16 | 1.63 |
| O6 | 1 | 0.716 0.695 0.730 | 6 | 7.637 | -1.637 | 17.16 | 1.60 |
| O7 | 1 | 0.718 0.946 0.637 | 6 | 7.635 | -1.635 | 18.24 | 1.63 |
| O8 | 1 | 0.157 0.606 0.704 | 6 | 7.639 | -1.639 | 18.90 | 1.65 |
| O9 | 1 | 0.270 0.803 0.262 | 6 | 7.460 | -1.460 | 16.57 | 1.58 |
| O10 | 1 | 0.735 0.708 0.253 | 6 | 7.463 | -1.463 | 17.29 | 1.60 |
| O11 | 1 | 0.273 0.535 0.365 | 6 | 7.463 | -1.463 | 18.05 | 1.63 |
| O12 | 1 | 0.872 0.897 0.294 | 6 | 7.262 | -1.262 | 18.17 | 1.63 |
| O13 | 1 | 0.493 0.871 0.615 | 6 | 7.631 | -1.631 | 18.23 | 1.63 |
| O14 | 1 | 0.915 0.912 0.774 | 6 | 7.636 | -1.636 | 18.03 | 1.63 |
| O15 | 1 | 0.510 0.622 0.392 | 6 | 7.438 | -1.438 | 18.02 | 1.63 |
| O16 | 1 | 0.087 0.571 0.216 | 6 | 7.465 | -1.465 | 17.47 | 1.61 |
| O17 | 1 | 0.414 0.454 0.102 | 6 | 7.505 | -1.505 | 15.47 | 1.55 |
| O18 | 1 | 0.667 0.531 0.133 | 6 | 7.521 | -1.521 | 18.78 | 1.65 |
| O19 | 1 | 0.588 0.540 0.900 | 6 | 7.507 | -1.507 | 15.62 | 1.55 |
| O20 | 1 | 0.321 0.475 0.871 | 6 | 7.521 | -1.521 | 19.21 | 1.66 |
| O21 | 1 | 0.821 0.212 0.466 | 6 | 7.626 | -1.626 | 18.97 | 1.65 |
| O22 | 1 | 0.149 0.313 0.537 | 6 | 7.443 | -1.443 | 18.62 | 1.64 |
| O23 | 1 | 0.242 0.314 0.743 | 6 | 7.642 | -1.642 | 18.00 | 1.63 |
| O24 | 1 | 0.719 0.193 0.719 | 6 | 7.639 | -1.639 | 17.76 | 1.62 |
| O25 | 1 | 0.712 0.453 0.642 | 6 | 7.635 | -1.635 | 18.05 | 1.63 |
| O26 | 1 | 0.163 0.103 0.699 | 6 | 7.640 | -1.640 | 18.75 | 1.65 |
| O27 | 1 | 0.291 0.288 0.261 | 6 | 7.465 | -1.465 | 16.40 | 1.58 |
| O28 | 1 | 0.751 0.213 0.251 | 6 | 7.478 | -1.478 | 17.31 | 1.60 |
| O29 | 1 | 0.289 0.024 0.366 | 6 | 7.459 | -1.459 | 17.87 | 1.62 |
| O30 | 1 | 0.843 0.412 0.296 | 6 | 7.633 | -1.633 | 18.38 | 1.64 |
| O31 | 1 | 0.488 0.379 0.614 | 6 | 7.630 | -1.630 | 18.25 | 1.63 |
| O32 | 1 | 0.917 0.408 0.774 | 6 | 7.638 | -1.638 | 18.04 | 1.63 |
| O33 | 1 | 0.515 0.119 0.405 | 6 | 7.249 | -1.249 | 17.88 | 1.62 |
| O34 | 1 | 0.075 0.104 0.235 | 6 | 7.640 | -1.640 | 17.81 | 1.62 |
| O35 | 1 | 0.403 0.962 0.102 | 6 | 7.504 | -1.504 | 15.51 | 1.55 |
| O36 | 1 | 0.672 0.031 0.122 | 6 | 7.286 | -1.286 | 18.51 | 1.64 |

For an error bar the charges were found again in r²SCAN with lighter settings: 500 eV, a 2×1×1 mesh, a grid of 120×120×144 points and no rVV10.

```
* Integrated atomic properties
# Integrable properties 1 to 4
# Id   cp   ncp   Name  Z   mult     Volume            Pop             Lap          electrons
  1    1    1      O    8   --   1.05860573E+02  9.50595636E+00  1.85436988E+00  7.50261165E+00
  2    2    2      O    8   --   1.31320516E+02  9.48697612E+00 -1.32462294E+00  7.52076791E+00
  3    3    3      O    8   --   1.24822901E+02  9.40560390E+00 -4.05099553E-01  7.43747613E+00
  4    4    4      O    8   --   1.26284769E+02  9.39720841E+00 -1.11743521E+00  7.44720568E+00
  5    5    5      O    8   --   1.22048606E+02  9.68998326E+00 -4.21391614E+00  7.63734013E+00
  6    6    6      O    8   --   1.15727443E+02  9.64781093E+00  7.45191002E-01  7.63346523E+00
  7    7    7      O    8   --   1.23091322E+02  9.61771006E+00 -2.06050895E+00  7.63146473E+00
  8    8    8      O    8   --   1.26869914E+02  9.62509913E+00  1.46273694E+00  7.63400720E+00
  9    9    9      O    8   --   1.11705540E+02  9.42546389E+00 -1.13862000E-01  7.45655107E+00
  10   10   10     O    8   --   1.16383864E+02  9.46365214E+00 -4.92241193E+00  7.45888826E+00
  11   11   11     O    8   --   1.21924056E+02  9.44269382E+00 -2.44079624E+00  7.46036966E+00
  12   12   12     O    8   --   1.21967213E+02  9.20473479E+00  4.05312089E+00  7.25784057E+00
  13   13   13     O    8   --   1.22760637E+02  9.59722972E+00 -1.17899122E+00  7.62651752E+00
  14   14   14     O    8   --   1.21063666E+02  9.60043334E+00 -1.34961413E+00  7.63090802E+00
  15   15   15     O    8   --   1.21330845E+02  9.39983534E+00 -1.72142231E+00  7.43427768E+00
  16   16   16     O    8   --   1.17371194E+02  9.45488992E+00 -9.99725523E-01  7.46036823E+00
  17   17   17     O    8   --   1.04285200E+02  9.46846156E+00  6.38292534E-02  7.50204843E+00
  18   18   18     O    8   --   1.27029813E+02  9.57556358E+00 -1.73818785E+00  7.51921500E+00
  19   19   19     O    8   --   1.05407817E+02  9.47567826E+00  2.82610386E-01  7.50507078E+00
  20   20   20     O    8   --   1.30058509E+02  9.50637016E+00 -2.53198932E+00  7.52030653E+00
  21   21   21     O    8   --   1.28468286E+02  9.63895612E+00 -1.73226807E-01  7.62451942E+00
  22   22   22     O    8   --   1.25979604E+02  9.39536805E+00 -1.70193122E+00  7.44133751E+00
  23   23   23     O    8   --   1.21212932E+02  9.72838907E+00 -6.00274951E+00  7.63795434E+00
  24   24   24     O    8   --   1.19657331E+02  9.61774654E+00  1.31978545E+00  7.63477539E+00
  25   25   25     O    8   --   1.21645914E+02  9.61085018E+00 -1.87066318E+00  7.63138750E+00
  26   26   26     O    8   --   1.26064021E+02  9.61473108E+00  1.67201924E+00  7.63508970E+00
  27   27   27     O    8   --   1.10547069E+02  9.41285807E+00  1.54796448E-01  7.46176015E+00
  28   28   28     O    8   --   1.16444202E+02  9.46790734E+00 -1.17785539E+01  7.47298927E+00
  29   29   29     O    8   --   1.20583172E+02  9.43511315E+00  7.08260182E-01  7.45617276E+00
  30   30   30     O    8   --   1.23497547E+02  9.59313390E+00  5.23306645E-01  7.62842263E+00
  31   31   31     O    8   --   1.22740119E+02  9.60085443E+00 -7.98291195E+00  7.62579128E+00
  32   32   32     O    8   --   1.21081120E+02  9.65170691E+00 -2.65966262E-01  7.63232492E+00
  33   33   33     O    8   --   1.20476727E+02  9.23977938E+00 -2.62023438E+00  7.24589402E+00
  34   34   34     O    8   --   1.19621842E+02  9.63581467E+00  1.14058272E+00  7.63477999E+00
  35   35   35     O    8   --   1.04633617E+02  9.47436588E+00 -2.55501961E-01  7.50228845E+00
  36   36   36     O    8   --   1.25344799E+02  9.24189235E+00 -4.57722904E+00  7.28570679E+00
  37   37   37     Si   14  --   2.00363705E+01  1.06274963E+01  2.51305241E+00  7.57886797E-01
  38   38   38     Si   14  --   1.97901267E+01  1.04343694E+01  1.77677487E+00  7.57973975E-01
  39   39   39     Si   14  --   2.03721199E+01  1.06095333E+01  2.95356802E+00  7.68302508E-01
  40   40   40     Si   14  --   2.00696449E+01  1.12640755E+01  1.51812353E+00  7.63829590E-01
  41   41   41     Si   14  --   2.05283268E+01  1.05429925E+01  1.99075613E+00  7.81418130E-01
  42   42   42     Si   14  --   2.02468702E+01  1.05143688E+01  2.17665772E-02  7.77761848E-01
  43   43   43     Si   14  --   1.99671670E+01  1.10016516E+01  5.04394732E+00  7.57554520E-01
  44   44   44     Si   14  --   1.99798816E+01  1.06495127E+01  2.12298384E+00  7.58202719E-01
  45   45   45     Si   14  --   1.97560728E+01  1.21273830E+01  9.05794987E+00  7.51519675E-01
  46   46   46     Si   14  --   2.03950677E+01  1.07927127E+01  6.19863785E+00  7.68969854E-01
  47   47   47     Si   14  --   1.99716614E+01  1.05315967E+01 -6.36117136E-01  7.63789175E-01
  48   48   48     Si   14  --   2.02444788E+01  1.06897955E+01 -6.50801887E-02  7.72818168E-01
  49   49   49     Ge   32  --   5.32161756E+01  2.80738676E+01 -2.48596798E-01  1.14746197E+01
  50   50   50     Ge   32  --   5.22043504E+01  2.81477029E+01  2.88593654E+00  1.14573966E+01
  51   51   51     Ge   32  --   5.26727410E+01  2.79988143E+01  2.09057358E+00  1.14761803E+01
  52   52   52     Ge   32  --   5.53877717E+01  2.99961569E+01  1.18467392E+01  1.15297332E+01
  53   53   53     Sn   50  --   1.90061161E+02  4.63416930E+01  5.00556476E-01  1.25125765E+01
  54   54   54     Sn   50  --   1.92498044E+02  4.66086336E+01  7.14672345E-02  1.25144979E+01
  55   55   55     Sn   50  --   1.91464389E+02  4.68428409E+01 -6.89225087E-01  1.25126259E+01
  56   56   56     Sn   50  --   1.91618698E+02  4.70280654E+01  6.56443790E-01  1.25134776E+01
  57    --   --    ??   --  --   2.91519832E-01  3.11015560E-04 -1.84048842E-01  3.11779975E-04
  58    --   --    ??   --  --   2.11748152E-01  2.48427377E-04  7.48096128E-02  2.48572834E-04
  59    --   --    ??   --  --   2.31871774E-01  2.43730499E-04 -1.37394884E-01  2.43934822E-04
  60    --   --    ??   --  --   1.33680302E-01  1.43859123E-04  5.18005187E-03  1.44135899E-04
  61    --   --    ??   --  --   2.66532751E-02  2.70971761E-05 -1.86145351E-03  2.71661605E-05
------------------------------------------------------------------------------------------------
  Sum                            5.54668929E+03  7.73175058E+02  7.62818259E-12  3.76000005E+02
```

critic2 took 8.2 s, reading the grids included, with 16 threads (Intel(R) Xeon(R) Processor @ 2.80GHz).

Then they were found with those settings in the hybrid HSE06.

```
       N       E                     dE             d eps       ncg     rms          rms(c)
DAV:   1    -0.503910522542E+03   -0.50391E+03   -0.65881E+00  1456   0.224E+01    0.565E+00
DAV:   2    -0.504062771057E+03   -0.15225E+00   -0.12826E+00  1560   0.621E+00    0.384E+00
DAV:   3    -0.504066019704E+03   -0.32486E-02   -0.94663E-02  1664   0.216E+00    0.312E+00
DAV:   4    -0.504065783508E+03    0.23620E-03   -0.21470E-02  1480   0.820E-01    0.242E+00
DAV:   5    -0.504065674531E+03    0.10898E-03   -0.23222E-03   616   0.445E-01    0.183E+00
DAV:   6    -0.504065473831E+03    0.20070E-03   -0.18633E-03   600   0.585E-01    0.139E+00
DAV:   7    -0.504065483404E+03   -0.95725E-05   -0.26993E-03   600   0.457E-01    0.106E+00
DAV:   8    -0.504065568283E+03   -0.84880E-04   -0.16456E-03   576   0.558E-01    0.811E-01
DAV:   9    -0.504065682044E+03   -0.11376E-03   -0.16465E-03   528   0.428E-01    0.629E-01
DAV:  10    -0.504065776974E+03   -0.94930E-04   -0.10097E-03   464   0.512E-01    0.477E-01
DAV:  11    -0.504065869738E+03   -0.92764E-04   -0.96897E-04   464   0.410E-01    0.366E-01
DAV:  12    -0.504065977118E+03   -0.10738E-03   -0.10276E-03   488   0.476E-01    0.280E-01
DAV:  13    -0.504066069353E+03   -0.92235E-04   -0.81358E-04   464   0.393E-01    0.218E-01
DAV:  14    -0.504066152595E+03   -0.83243E-04   -0.73093E-04   464   0.426E-01
   1 F= -.50406615E+03 E0= -.50406615E+03  d E =-.711262E-30
```

```
* Integrated atomic properties
# Integrable properties 1 to 4
# Id   cp   ncp   Name  Z   mult     Volume            Pop             Lap          electrons
  1    1    1      O    8   --   1.05993143E+02  9.50943074E+00  1.84459945E+00  7.50607612E+00
  2    2    2      O    8   --   1.31490588E+02  9.48927383E+00 -1.45403517E+00  7.52342517E+00
  3    3    3      O    8   --   1.25017448E+02  9.40764136E+00 -4.35022176E-01  7.43941142E+00
  4    4    4      O    8   --   1.26469910E+02  9.39839059E+00 -1.11708662E+00  7.44809925E+00
  5    5    5      O    8   --   1.21941629E+02  9.68370556E+00 -4.26956563E+00  7.63105394E+00
  6    6    6      O    8   --   1.15589715E+02  9.64085541E+00  8.89843804E-01  7.62629687E+00
  7    7    7      O    8   --   1.22971031E+02  9.61007058E+00 -1.93008119E+00  7.62340745E+00
  8    8    8      O    8   --   1.26702811E+02  9.61748520E+00  1.40171385E+00  7.62629647E+00
  9    9    9      O    8   --   1.11782457E+02  9.42769852E+00 -2.66950656E-01  7.45893823E+00
  10   10   10     O    8   --   1.16541857E+02  9.46718377E+00 -4.77907745E+00  7.46290048E+00
  11   11   11     O    8   --   1.22124117E+02  9.44419088E+00 -2.21313136E+00  7.46194840E+00
  12   12   12     O    8   --   1.22443294E+02  9.21701192E+00  3.88544840E+00  7.27066594E+00
  13   13   13     O    8   --   1.22656945E+02  9.58996869E+00 -1.22098239E+00  7.61888742E+00
  14   14   14     O    8   --   1.20909997E+02  9.59450534E+00 -1.41555756E+00  7.62505775E+00
  15   15   15     O    8   --   1.21571485E+02  9.40265417E+00 -1.65141566E+00  7.43702851E+00
  16   16   16     O    8   --   1.17531125E+02  9.45810261E+00 -1.04144872E+00  7.46413581E+00
  17   17   17     O    8   --   1.04405422E+02  9.47207412E+00  3.38719277E-02  7.50578241E+00
  18   18   18     O    8   --   1.27168623E+02  9.57808759E+00 -1.66970280E+00  7.52230637E+00
  19   19   19     O    8   --   1.05537305E+02  9.47883603E+00  2.69216558E-01  7.50824368E+00
  20   20   20     O    8   --   1.30197751E+02  9.50870219E+00 -2.38919422E+00  7.52295370E+00
  21   21   21     O    8   --   1.28368643E+02  9.63123334E+00 -1.56235250E-01  7.61633353E+00
  22   22   22     O    8   --   1.26200568E+02  9.39707034E+00 -1.71186234E+00  7.44281821E+00
  23   23   23     O    8   --   1.21123448E+02  9.72225410E+00 -5.93390031E+00  7.63180895E+00
  24   24   24     O    8   --   1.19497560E+02  9.61017237E+00  1.29957497E+00  7.62684818E+00
  25   25   25     O    8   --   1.21512222E+02  9.60312789E+00 -2.17124208E+00  7.62307899E+00
  26   26   26     O    8   --   1.25890928E+02  9.60714077E+00  1.70842640E+00  7.62737396E+00
  27   27   27     O    8   --   1.10638872E+02  9.41509717E+00  2.99221604E-01  7.46415605E+00
  28   28   28     O    8   --   1.16636006E+02  9.47065125E+00 -1.14493785E+01  7.47609811E+00
  29   29   29     O    8   --   1.20866904E+02  9.43689138E+00  9.16053967E-01  7.45801011E+00
  30   30   30     O    8   --   1.23346211E+02  9.58619991E+00  5.27738516E-01  7.62163856E+00
  31   31   31     O    8   --   1.22631647E+02  9.59347696E+00 -8.00573740E+00  7.61790783E+00
  32   32   32     O    8   --   1.20929154E+02  9.64589377E+00 -3.26593463E-01  7.62660989E+00
  33   33   33     O    8   --   1.21041611E+02  9.25305888E+00 -2.62451792E+00  7.25936027E+00
  34   34   34     O    8   --   1.19429314E+02  9.62976109E+00  1.12358281E+00  7.62904264E+00
  35   35   35     O    8   --   1.04743626E+02  9.47800884E+00 -2.76918043E-01  7.50604554E+00
  36   36   36     O    8   --   1.25951545E+02  9.25773906E+00 -4.56694473E+00  7.30227763E+00
  37   37   37     Si   14  --   2.02674665E+01  1.06442062E+01  2.51587051E+00  7.73935764E-01
  38   38   38     Si   14  --   2.00217882E+01  1.04511230E+01  1.84182166E+00  7.74069320E-01
  39   39   39     Si   14  --   2.06120353E+01  1.06265673E+01  3.01599669E+00  7.84713997E-01
  40   40   40     Si   14  --   2.03079661E+01  1.12810661E+01  1.54936183E+00  7.80159188E-01
  41   41   41     Si   14  --   2.07562834E+01  1.05596576E+01  2.04299341E+00  7.97633565E-01
  42   42   42     Si   14  --   2.04700039E+01  1.05308929E+01  2.46514525E-02  7.93829751E-01
  43   43   43     Si   14  --   2.02004084E+01  1.10183784E+01  5.05588588E+00  7.73669403E-01
  44   44   44     Si   14  --   2.02115648E+01  1.06662414E+01  2.12784107E+00  7.74276039E-01
  45   45   45     Si   14  --   1.99910877E+01  1.21442493E+01  9.27919111E+00  7.67607406E-01
  46   46   46     Si   14  --   2.06353784E+01  1.08097364E+01  6.23068296E+00  7.85366403E-01
  47   47   47     Si   14  --   2.02088500E+01  1.05485441E+01 -5.93469175E-01  7.80096585E-01
  48   48   48     Si   14  --   2.04721980E+01  1.07064682E+01 -8.17071041E-03  7.88993981E-01
  49   49   49     Ge   32  --   5.23729165E+01  2.80493252E+01 -2.70447499E-01  1.14498045E+01
  50   50   50     Ge   32  --   5.14460053E+01  2.81241988E+01  2.76983102E+00  1.14334470E+01
  51   51   51     Ge   32  --   5.18634325E+01  2.79740201E+01  1.93131521E+00  1.14509962E+01
  52   52   52     Ge   32  --   5.44109986E+01  2.99691591E+01  1.14852808E+01  1.15026185E+01
  53   53   53     Sn   50  --   1.89569220E+02  4.63205053E+01  3.71878870E-01  1.24927848E+01
  54   54   54     Sn   50  --   1.92041979E+02  4.65881808E+01 -2.53485851E-01  1.24956309E+01
  55   55   55     Sn   50  --   1.91020669E+02  4.68217743E+01 -5.63119374E-01  1.24931468E+01
  56   56   56     Sn   50  --   1.91182931E+02  4.70069582E+01  6.55023975E-01  1.24941421E+01
  57    --   --    ??   --  --   2.91303395E-01  2.81721967E-04 -1.86432942E-01  2.83092794E-04
  58    --   --    ??   --  --   9.45719359E-02  1.04053767E-04 -1.02764892E-02  1.04754870E-04
  59    --   --    ??   --  --   2.27461352E-01  2.16132053E-04 -1.27919612E-01  2.17841695E-04
  60    --   --    ??   --  --   1.30124247E-01  1.26750863E-04 -5.82159303E-03  1.27443033E-04
  61    --   --    ??   --  --   2.77350300E-02  2.54106384E-05 -1.19378235E-03  2.55450396E-05
------------------------------------------------------------------------------------------------
  Sum                            5.54668929E+03  7.73175653E+02 -1.00296843E-11  3.76000005E+02
```

The error bar is the root of the sum of the squares of the two changes in each element's mean. It covers the settings and the choice between these two functionals, and not the choice of how to divide space.

| Element | First run (e) | Lighter settings (e) | HSE06 (e) | ± |
| --- | --- | --- | --- | --- |
| Si | +3.243 | +3.235 | +3.219 | 0.018 |
| Sn | +1.485 | +1.487 | +1.506 | 0.019 |
| Ge | +2.522 | +2.516 | +2.541 | 0.026 |
| O | -1.526 | -1.523 | -1.523 | 0.003 |

Hirshfeld's rule divides space otherwise. It shares the density at each point among the atoms in proportion to their free, neutral densities, and usually gives smaller charges. Here it was applied to the smooth valence density of the first run.

```
* Integrated atomic properties
# Integrable properties 1 to 4
# Id   cp   ncp   Name  Z   mult     Volume            Pop             Lap          electrons
  1    1    1      O    8   --   5.78488901E+01  8.30753324E+00 -2.83273590E+00  6.29702574E+00
  2    2    2      O    8   --   6.76146936E+01  8.36841989E+00 -2.60615052E+00  6.34233692E+00
  3    3    3      O    8   --   6.85845017E+01  8.30281283E+00 -2.54719586E+00  6.28970742E+00
  4    4    4      O    8   --   6.87127351E+01  8.29359123E+00 -2.55684838E+00  6.29245057E+00
  5    5    5      O    8   --   6.19156982E+01  8.33514268E+00 -3.03940086E+00  6.25140786E+00
  6    6    6      O    8   --   6.09294925E+01  8.34579786E+00 -3.01737152E+00  6.24613127E+00
  7    7    7      O    8   --   6.47663240E+01  8.28930289E+00 -2.96374929E+00  6.25116179E+00
  8    8    8      O    8   --   6.53712061E+01  8.26833165E+00 -2.97153232E+00  6.25365675E+00
  9    9    9      O    8   --   6.24643820E+01  8.29019080E+00 -2.60597791E+00  6.29163679E+00
  10   10   10     O    8   --   6.27985321E+01  8.28704287E+00 -2.63927119E+00  6.29562319E+00
  11   11   11     O    8   --   6.69279195E+01  8.27797632E+00 -2.55929858E+00  6.29782653E+00
  12   12   12     O    8   --   7.04220903E+01  8.33780688E+00 -2.13964759E+00  6.33802368E+00
  13   13   13     O    8   --   6.59118026E+01  8.26299702E+00 -2.92062611E+00  6.25603976E+00
  14   14   14     O    8   --   6.30412910E+01  8.31858705E+00 -3.03395551E+00  6.24834986E+00
  15   15   15     O    8   --   6.84009922E+01  8.29487553E+00 -2.50588306E+00  6.29600478E+00
  16   16   16     O    8   --   6.46092960E+01  8.27638716E+00 -2.61552940E+00  6.29459685E+00
  17   17   17     O    8   --   5.72888960E+01  8.30686901E+00 -2.82494274E+00  6.29486897E+00
  18   18   18     O    8   --   6.62269658E+01  8.34230975E+00 -2.60188933E+00  6.34004890E+00
  19   19   19     O    8   --   5.75662851E+01  8.33510710E+00 -2.83668732E+00  6.29670636E+00
  20   20   20     O    8   --   6.71723196E+01  8.34282408E+00 -2.60563300E+00  6.34079427E+00
  21   21   21     O    8   --   6.61275117E+01  8.25935046E+00 -2.96125115E+00  6.24434142E+00
  22   22   22     O    8   --   6.90739588E+01  8.29879962E+00 -2.45426156E+00  6.29086741E+00
  23   23   23     O    8   --   6.14538407E+01  8.33280188E+00 -3.04121036E+00  6.25075469E+00
  24   24   24     O    8   --   6.19882811E+01  8.28815261E+00 -3.01561907E+00  6.24635130E+00
  25   25   25     O    8   --   6.38381650E+01  8.26615523E+00 -2.96804317E+00  6.24859972E+00
  26   26   26     O    8   --   6.49909078E+01  8.31080923E+00 -2.98544797E+00  6.25307314E+00
  27   27   27     O    8   --   6.14186889E+01  8.28305981E+00 -2.52915374E+00  6.29157507E+00
  28   28   28     O    8   --   6.20197692E+01  8.30970679E+00 -2.67473817E+00  6.29400954E+00
  29   29   29     O    8   --   6.66725886E+01  8.26864781E+00 -2.46036751E+00  6.29756463E+00
  30   30   30     O    8   --   6.48123174E+01  8.28069185E+00 -2.94913445E+00  6.25270186E+00
  31   31   31     O    8   --   6.58782390E+01  8.27169716E+00 -2.91603591E+00  6.25540518E+00
  32   32   32     O    8   --   6.26003940E+01  8.36343836E+00 -3.04887095E+00  6.24695829E+00
  33   33   33     O    8   --   7.10087095E+01  8.34479623E+00 -2.01870416E+00  6.33605151E+00
  34   34   34     O    8   --   6.17264473E+01  8.27052935E+00 -3.03080347E+00  6.24718785E+00
  35   35   35     O    8   --   5.75376766E+01  8.28989604E+00 -2.82495230E+00  6.29659720E+00
  36   36   36     O    8   --   6.88402646E+01  8.33335604E+00 -2.15487523E+00  6.38120516E+00
  37   37   37     Si   14  --   1.41635380E+02  1.40095036E+01  5.92969702E+00  3.53094899E+00
  38   38   38     Si   14  --   1.34966689E+02  1.34631609E+01  5.94211124E+00  3.53343914E+00
  39   39   39     Si   14  --   1.40253196E+02  1.36971046E+01  5.86945677E+00  3.56190361E+00
  40   40   40     Si   14  --   1.32318739E+02  1.36985205E+01  5.86547522E+00  3.54484552E+00
  41   41   41     Si   14  --   1.35730672E+02  1.35638585E+01  5.87164888E+00  3.59531451E+00
  42   42   42     Si   14  --   1.28167245E+02  1.34911850E+01  5.89396790E+00  3.59466392E+00
  43   43   43     Si   14  --   1.39390344E+02  1.32708368E+01  5.89222544E+00  3.53134785E+00
  44   44   44     Si   14  --   1.40685660E+02  1.40753547E+01  5.94381592E+00  3.53277916E+00
  45   45   45     Si   14  --   1.37874817E+02  1.32267325E+01  5.92122295E+00  3.51415102E+00
  46   46   46     Si   14  --   1.40033792E+02  1.34234630E+01  5.84582032E+00  3.56191480E+00
  47   47   47     Si   14  --   1.30314238E+02  1.35042173E+01  5.86306138E+00  3.54828946E+00
  48   48   48     Si   14  --   1.30019032E+02  1.33207122E+01  5.89783254E+00  3.57622176E+00
  49   49   49     Ge   32  --   1.50969273E+02  3.01868684E+01  4.12119326E+00  1.32805381E+01
  50   50   50     Ge   32  --   1.47982361E+02  3.09293674E+01  4.13579125E+00  1.32601360E+01
  51   51   51     Ge   32  --   1.47393338E+02  4.62599079E+01  3.71704257E+00  1.32805040E+01
  52   52   52     Ge   32  --   1.52368591E+02  3.05036301E+01  4.10134146E+00  1.33489109E+01
  53   53   53     Sn   50  --   2.48630264E+02  4.78954466E+01  2.89883015E+00  1.34842296E+01
  54   54   54     Sn   50  --   2.50032401E+02  4.77818416E+01  2.92616354E+00  1.34936568E+01
  55   55   55     Sn   50  --   2.49843740E+02  5.15238689E+01  2.89741672E+00  1.34869879E+01
  56   56   56     Sn   50  --   2.49517447E+02  4.78736661E+01  2.92368102E+00  1.34915771E+01
------------------------------------------------------------------------------------------------
  Sum                            5.54668929E+03  7.94655041E+02  5.84652327E-11  3.76000002E+02
```

critic2 took 24.1 s, reading the grids included, with 16 threads (AMD EPYC).

| Element | Valence | Mean N | Hirshfeld charge (e) | Bader charge (e) |
| --- | --- | --- | --- | --- |
| Si | 4 | 3.552 | +0.448 | +3.243 |
| Sn | 14 | 13.489 | +0.511 | +1.485 |
| Ge | 14 | 13.293 | +0.708 | +2.522 |
| O | 6 | 6.285 | -0.285 | -1.526 |

The nominal charges are oxidation states that were assumed with the composition, and not calculated, so they need not be this structure's. Against them the mean Bader charges are Si +3.24 for +4 (81%), Sn +1.49 for +2 (74%), Ge +2.52 for +4 (63%) and O -1.53 for -2 (76%).

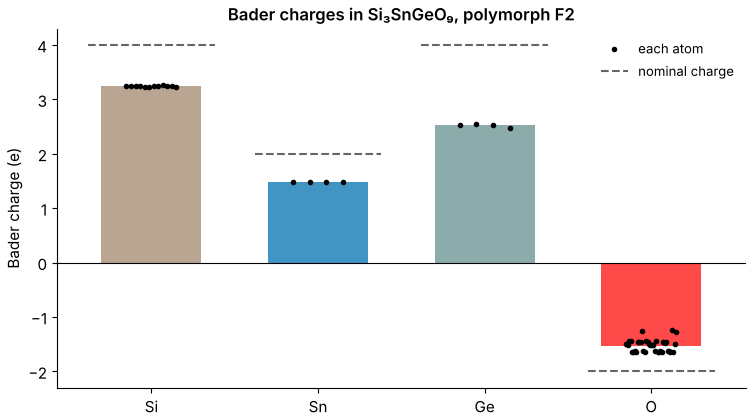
Ordering F2-205 (P1). The Bader charge of each atom (dots) and each element's mean (bars), with the assumed nominal charges (dashed).

Neighbours are pairs with no third atom in the sphere that they span, and within 1.2 times either atom's nearest distance, with each distance scaled by the two covalent radii. A contact with under a fifth of the density of the densest one between the same elements is left out, as is one whose line dips twice. Along each pair's straight line the density of all electrons was interpolated, and its least value found. That lies close to the bond critical point of an unbent bond. It is low where closed shells touch, and higher where electrons are shared. Its place divides the distance into two radii.

| Pair | Distance (Å) | In the cell | Least density (e/Å³) | First radius (Å) | Second radius (Å) |
| --- | --- | --- | --- | --- | --- |
| Ge4–O36 | 1.710 | 1 | 1.188 | 0.82 | 0.89 |
| Ge1–O16 | 1.736 | 1 | 1.100 | 0.83 | 0.90 |
| Ge1–O3 | 1.736 | 1 | 1.103 | 0.83 | 0.90 |
| Ge2–O15 | 1.737 | 1 | 1.111 | 0.83 | 0.90 |
| Ge2–O4 | 1.737 | 1 | 1.102 | 0.83 | 0.90 |
| Ge3–O22 | 1.739 | 1 | 1.099 | 0.83 | 0.90 |
| Ge3–O33 | 1.741 | 1 | 1.109 | 0.84 | 0.91 |
| Ge1–O12 | 1.744 | 1 | 1.098 | 0.84 | 0.91 |
| Ge2–O11 | 1.746 | 1 | 1.081 | 0.84 | 0.91 |
| Ge3–O29 | 1.746 | 1 | 1.084 | 0.84 | 0.91 |
| Ge3–O27 | 1.749 | 1 | 1.070 | 0.84 | 0.91 |
| Ge1–O10 | 1.751 | 1 | 1.074 | 0.84 | 0.91 |
| Ge2–O9 | 1.753 | 1 | 1.065 | 0.84 | 0.91 |
| Ge4–O12 | 1.758 | 1 | 1.058 | 0.84 | 0.91 |
| Ge4–O28 | 1.764 | 1 | 1.036 | 0.85 | 0.92 |
| Ge4–O33 | 1.768 | 1 | 1.036 | 0.85 | 0.92 |
| Si5–O18 | 1.587 | 1 | 1.182 | 0.67 | 0.92 |
| Si3–O2 | 1.589 | 1 | 1.177 | 0.67 | 0.92 |
| Si10–O20 | 1.590 | 1 | 1.175 | 0.67 | 0.92 |
| Si7–O21 | 1.612 | 1 | 1.081 | 0.68 | 0.93 |
| Si8–O26 | 1.612 | 1 | 1.093 | 0.68 | 0.93 |
| Si1–O8 | 1.613 | 1 | 1.089 | 0.68 | 0.94 |
| Si7–O34 | 1.613 | 1 | 1.075 | 0.68 | 0.94 |
| Si9–O31 | 1.614 | 1 | 1.096 | 0.68 | 0.94 |
| Si2–O13 | 1.615 | 1 | 1.092 | 0.68 | 0.94 |
| Si4–O24 | 1.616 | 1 | 1.074 | 0.68 | 0.94 |
| Si8–O32 | 1.616 | 1 | 1.073 | 0.68 | 0.94 |
| Si9–O21 | 1.616 | 1 | 1.074 | 0.68 | 0.94 |
| Si11–O19 | 1.616 | 1 | 1.107 | 0.68 | 0.94 |
| Si2–O7 | 1.617 | 1 | 1.079 | 0.68 | 0.94 |
| Si6–O17 | 1.617 | 1 | 1.102 | 0.68 | 0.94 |
| Si9–O25 | 1.617 | 1 | 1.077 | 0.68 | 0.94 |
| Si11–O25 | 1.617 | 1 | 1.072 | 0.68 | 0.94 |
| Si11–O6 | 1.617 | 1 | 1.078 | 0.68 | 0.94 |
| Si1–O14 | 1.618 | 1 | 1.071 | 0.68 | 0.94 |
| Si6–O27 | 1.619 | 1 | 1.076 | 0.68 | 0.94 |
| Si7–O30 | 1.619 | 1 | 1.081 | 0.68 | 0.94 |
| Si1–O4 | 1.620 | 1 | 1.071 | 0.68 | 0.94 |
| Si4–O7 | 1.620 | 1 | 1.066 | 0.68 | 0.94 |
| Si12–O35 | 1.620 | 1 | 1.095 | 0.68 | 0.94 |
| Si1–O5 | 1.621 | 1 | 1.068 | 0.68 | 0.94 |
| Si2–O3 | 1.621 | 1 | 1.066 | 0.68 | 0.94 |
| Si4–O1 | 1.621 | 1 | 1.094 | 0.68 | 0.94 |
| Si8–O22 | 1.621 | 1 | 1.073 | 0.68 | 0.94 |
| Si8–O23 | 1.621 | 1 | 1.066 | 0.68 | 0.94 |
| Si12–O34 | 1.623 | 1 | 1.044 | 0.68 | 0.94 |
| Si2–O6 | 1.625 | 1 | 1.052 | 0.68 | 0.94 |
| Si6–O16 | 1.625 | 1 | 1.051 | 0.68 | 0.94 |
| Si9–O24 | 1.625 | 1 | 1.049 | 0.68 | 0.94 |
| Si12–O9 | 1.625 | 1 | 1.067 | 0.68 | 0.94 |
| Si6–O11 | 1.626 | 1 | 1.055 | 0.68 | 0.94 |
| Si11–O32 | 1.626 | 1 | 1.043 | 0.68 | 0.94 |
| Si4–O14 | 1.627 | 1 | 1.043 | 0.68 | 0.94 |
| Si12–O29 | 1.627 | 1 | 1.058 | 0.67 | 0.96 |
| Si3–O26 | 1.629 | 1 | 1.037 | 0.67 | 0.96 |
| Si7–O28 | 1.629 | 1 | 1.055 | 0.67 | 0.96 |
| Si10–O8 | 1.629 | 1 | 1.038 | 0.67 | 0.96 |
| Si10–O31 | 1.633 | 1 | 1.036 | 0.67 | 0.96 |
| Si3–O13 | 1.635 | 1 | 1.031 | 0.67 | 0.96 |
| Si3–O5 | 1.635 | 1 | 1.026 | 0.67 | 0.96 |
| Si5–O30 | 1.635 | 1 | 1.029 | 0.67 | 0.96 |
| Si5–O15 | 1.637 | 1 | 1.031 | 0.67 | 0.97 |
| Si10–O23 | 1.637 | 1 | 1.021 | 0.67 | 0.97 |
| Si5–O10 | 1.647 | 1 | 1.007 | 0.68 | 0.97 |
| Sn1–O2 | 2.056 | 1 | 0.654 | 1.05 | 1.01 |
| Sn3–O20 | 2.057 | 1 | 0.653 | 1.05 | 1.01 |
| Sn2–O18 | 2.058 | 1 | 0.651 | 1.05 | 1.01 |
| Sn4–O36 | 2.067 | 1 | 0.637 | 1.05 | 1.01 |
| Sn2–O17 | 2.179 | 1 | 0.495 | 1.11 | 1.07 |
| Sn1–O1 | 2.187 | 1 | 0.486 | 1.12 | 1.07 |
| Sn3–O19 | 2.187 | 1 | 0.487 | 1.12 | 1.07 |
| Sn4–O35 | 2.189 | 1 | 0.486 | 1.12 | 1.07 |
| Sn2–O19 | 2.242 | 1 | 0.440 | 1.14 | 1.10 |
| Sn1–O35 | 2.246 | 1 | 0.437 | 1.15 | 1.10 |
| Sn3–O17 | 2.251 | 1 | 0.433 | 1.13 | 1.13 |
| Sn4–O1 | 2.255 | 1 | 0.429 | 1.13 | 1.13 |

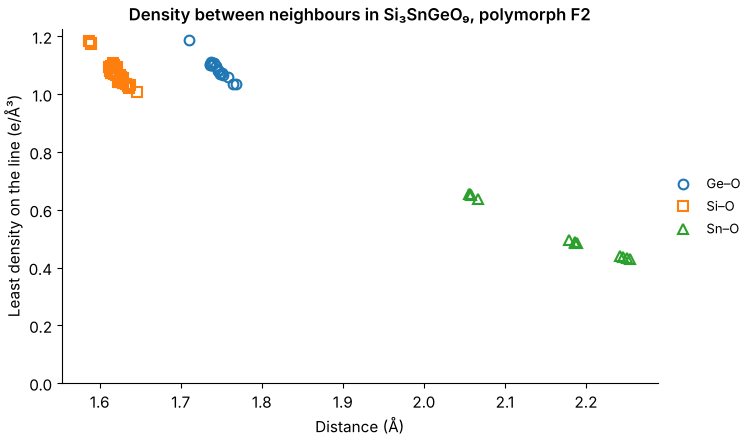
Ordering F2-205 (P1). The least electron density on the straight line between each pair of neighbours, against their distance.

This is the density in e/Å³ along the densest contact of each pair of elements, against the share of the way from the first atom to the second.

| Share | Ge–O, 1.71 Å | Si–O, 1.59 Å | Sn–O, 2.06 Å |
| --- | --- | --- | --- |
| 0.15 | 66 | 37.4 | 32.6 |
| 0.20 | 32.8 | 15.9 | 21.2 |
| 0.25 | 14 | 6.41 | 11.4 |
| 0.30 | 5.94 | 2.78 | 5.37 |
| 0.35 | 2.79 | 1.53 | 2.51 |
| 0.40 | 1.61 | 1.2 | 1.29 |
| 0.45 | 1.24 | 1.22 | 0.802 |
| 0.50 | 1.2 | 1.42 | 0.658 |
| 0.55 | 1.37 | 1.74 | 0.699 |
| 0.60 | 1.71 | 2.19 | 0.889 |
| 0.65 | 2.21 | 2.82 | 1.26 |
| 0.70 | 2.95 | 3.67 | 1.9 |
| 0.75 | 3.95 | 4.76 | 2.9 |
| 0.80 | 5.19 | 6.04 | 4.36 |
| 0.85 | 7.05 | 8.4 | 6.22 |

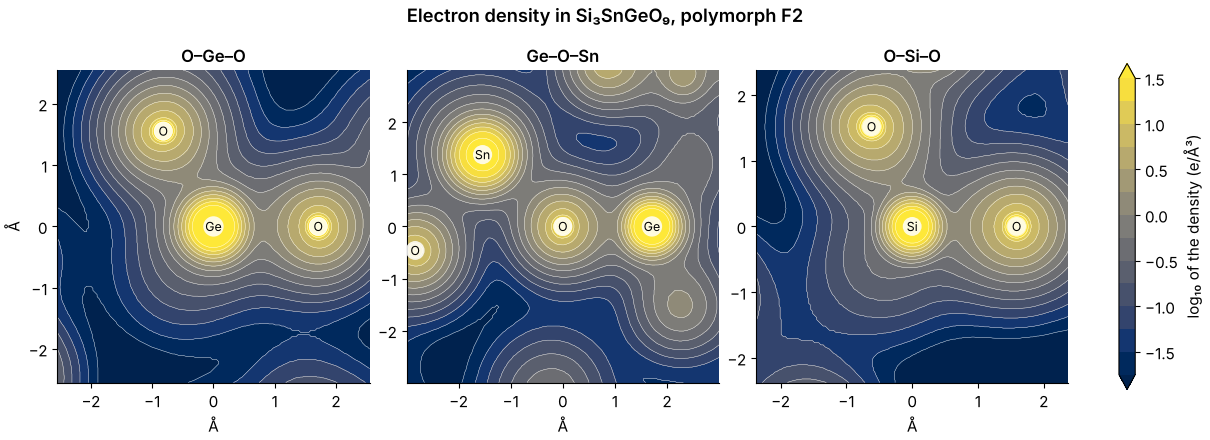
Ordering F2-205 (P1). The density of all electrons in planes through O–Ge–O, Ge–O–Sn and O–Si–O, with contours a quarter of a decade apart. Atoms within 0.35 Å of a plane are labelled.

The electron localisation function, ELF, is near 1 where electrons pair, 0.5 in a uniform gas, and near 0 between closed shells. It was found from the smooth valence orbitals on a grid of 60×60×70 points, so it is only qualitative near a nucleus, and means nothing inside the cores. These are its values along the same lines.

| Share | Ge–O | Si–O | Sn–O |
| --- | --- | --- | --- |
| 0.25 | 0.03 | 0.36 | 0.04 |
| 0.30 | 0.08 | 0.54 | 0.10 |
| 0.35 | 0.16 | 0.68 | 0.17 |
| 0.40 | 0.25 | 0.77 | 0.22 |
| 0.45 | 0.36 | 0.81 | 0.23 |
| 0.50 | 0.50 | 0.84 | 0.25 |
| 0.55 | 0.64 | 0.85 | 0.38 |
| 0.60 | 0.74 | 0.85 | 0.59 |
| 0.65 | 0.79 | 0.83 | 0.77 |
| 0.70 | 0.77 | 0.80 | 0.83 |
| 0.75 | 0.71 | 0.72 | 0.82 |

| Pair | Mean ELF where the density is least |
| --- | --- |
| Ge–O | 0.42 |
| Si–O | 0.81 |
| Sn–O | 0.22 |

Only the outer shell of Si counts in this ELF, which raises it beside that element even where a bond is ionic. A high value there doesn't show covalent bonding.

Its maxima above 0.6 that lie over 0.45 Å from every nucleus mark bonding pairs, lone pairs, or the closed outer shell of an anion or a cation. One this close to a heavy atom can lie inside its core. In a void with almost no density the function is unreliable. Those over 0.5 Å beyond the nearest atom's covalent radius aren't listed. This is the highest beside each site.

| Nearest site | ELF | Fractional position | Distance (Å) | Next nearest | Its distance (Å) |
| --- | --- | --- | --- | --- | --- |
| Sn1 | 0.92 | 0.100 0.333 0.029 | 1.77 | O30 | 2.94 |
| Sn3 | 0.92 | 0.100 0.833 0.029 | 1.81 | O12 | 2.85 |
| Sn4 | 0.92 | 0.883 0.650 0.957 | 1.85 | O18 | 2.96 |
| Sn2 | 0.91 | 0.883 0.150 0.957 | 1.81 | O36 | 2.88 |
| O33 | 0.89 | 0.517 0.133 0.457 | 0.60 | Ge3 | 2.10 |
| O12 | 0.89 | 0.900 0.917 0.329 | 0.61 | Ge1 | 2.07 |
| O15 | 0.89 | 0.500 0.650 0.443 | 0.59 | Ge2 | 1.99 |
| O29 | 0.88 | 0.267 0.000 0.414 | 0.59 | Si12 | 1.96 |
| O11 | 0.88 | 0.267 0.500 0.414 | 0.63 | Si6 | 2.00 |
| O22 | 0.88 | 0.117 0.383 0.529 | 0.62 | Si8 | 1.97 |
| O4 | 0.88 | 0.100 0.883 0.529 | 0.64 | Si1 | 1.99 |
| O27 | 0.88 | 0.300 0.250 0.214 | 0.60 | Si6 | 1.94 |
| O9 | 0.88 | 0.283 0.767 0.214 | 0.58 | Si12 | 1.93 |
| O3 | 0.88 | 0.867 0.617 0.471 | 0.58 | Ge1 | 1.95 |
| O10 | 0.88 | 0.700 0.767 0.229 | 0.61 | Si5 | 2.04 |
| O31 | 0.88 | 0.483 0.383 0.557 | 0.65 | Si9 | 1.96 |
| O16 | 0.88 | 0.083 0.533 0.171 | 0.64 | Si6 | 1.94 |
| O30 | 0.88 | 0.883 0.433 0.314 | 0.60 | Si5 | 1.93 |
| O28 | 0.88 | 0.700 0.267 0.229 | 0.63 | Ge4 | 2.03 |
| O13 | 0.88 | 0.483 0.850 0.571 | 0.58 | Si3 | 1.88 |
| O7 | 0.88 | 0.750 0.967 0.586 | 0.62 | Si4 | 1.91 |
| O6 | 0.88 | 0.717 0.733 0.771 | 0.60 | Si2 | 1.90 |
| O25 | 0.88 | 0.700 0.500 0.600 | 0.64 | Si9 | 1.94 |
| O8 | 0.88 | 0.117 0.583 0.686 | 0.61 | Si10 | 1.88 |
| O26 | 0.88 | 0.117 0.083 0.686 | 0.61 | Si3 | 1.89 |
| O36 | 0.88 | 0.617 0.100 0.114 | 0.64 | Ge4 | 2.00 |
| O24 | 0.87 | 0.733 0.217 0.757 | 0.57 | Si4 | 1.86 |
| O14 | 0.87 | 0.900 0.933 0.829 | 0.58 | Si4 | 1.85 |
| O23 | 0.87 | 0.300 0.250 0.743 | 0.60 | Si8 | 1.89 |
| O5 | 0.87 | 0.283 0.750 0.757 | 0.60 | Si1 | 1.85 |
| O32 | 0.87 | 0.917 0.417 0.829 | 0.61 | Si8 | 1.86 |
| O21 | 0.87 | 0.883 0.150 0.471 | 0.62 | Si7 | 1.90 |
| O18 | 0.87 | 0.650 0.583 0.100 | 0.60 | Si5 | 1.95 |
| O2 | 0.87 | 0.367 0.917 0.886 | 0.60 | Si3 | 1.90 |
| O20 | 0.87 | 0.350 0.417 0.900 | 0.63 | Si10 | 1.98 |
| O19 | 0.87 | 0.583 0.583 0.943 | 0.61 | Si11 | 1.92 |
| O34 | 0.87 | 0.150 0.050 0.243 | 0.68 | Si12 | 0.95 |
| O35 | 0.87 | 0.417 0.917 0.057 | 0.61 | Si12 | 1.96 |
| O1 | 0.87 | 0.567 0.100 0.929 | 0.58 | Si4 | 1.88 |
| O17 | 0.86 | 0.417 0.417 0.057 | 0.61 | Si6 | 1.91 |

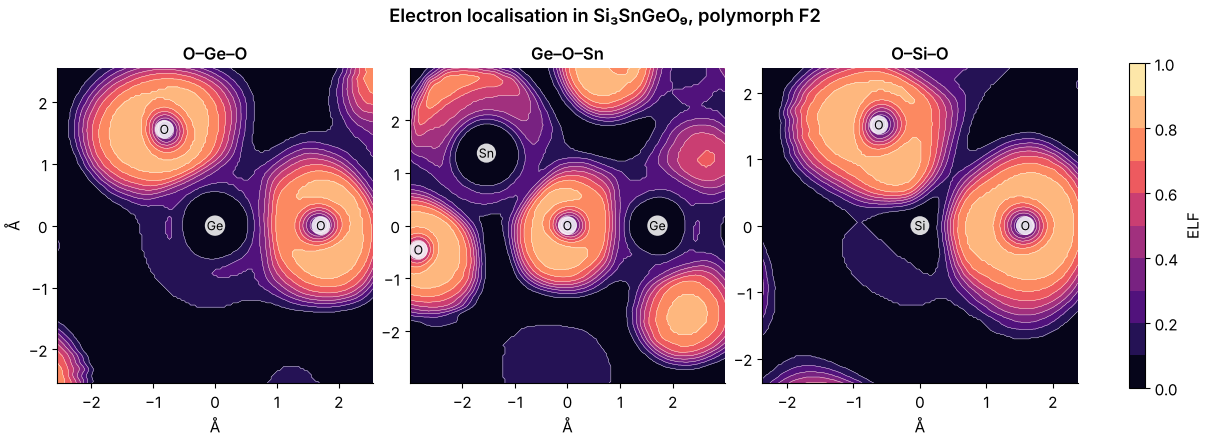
Ordering F2-205 (P1). The electron localisation function of the valence electrons in planes through O–Ge–O, Ge–O–Sn and O–Si–O. Atoms within 0.35 Å of a plane are labelled, and values inside their cores mean nothing. Any specks or ragged edges where the density is low are numerical noise.

VASP averages an electron's electrostatic energy in the smooth density over a small sphere round each nucleus. Between atoms of one element, a lower energy tends to bind the core electrons more tightly. It isn't a core level, which also feels exchange and correlation, and the true shape of the atom's own shells inside its sphere. So calculated core levels can split by more or less. These are VASP's values in eV, with the atoms in order of atomic number.

```
 average (electrostatic) potential at core
       1-121.3595       2-120.5551       3-121.9017       4-121.8439       5-121.7738
       6-121.8404       7-121.7141       8-121.6938       9-121.8874      10-121.9463
      11-121.8504      12-121.8612      13-121.5433      14-121.8862      15-121.6741
      16-121.9561      17-121.4032      18-120.6320      19-121.3490      20-120.5747
      21-121.8637      22-121.8671      23-121.8096      24-121.8508      25-121.7246
      26-121.7049      27-121.9042      28-121.9032      29-121.8138      30-121.7606
      31-121.5314      32-121.9382      33-121.7672      34-121.9738      35-121.3969
      36-120.8600      37 -89.8114      38 -89.7744      39 -89.3971      40 -89.7462
      41 -89.4339      42 -89.6848      43 -89.9004      44 -89.8326      45 -89.8051
      46 -89.4057      47 -89.7271      48 -89.7424      49 -37.6313      50 -37.5861
      51 -37.5541      52 -37.2084      53 -82.5335      54 -82.5378      55 -82.5365
      56 -82.6107
```

| Site | Energy at the core (eV) | Below the element's mean (eV) | Madelung potential of the Bader charges (V) | Of the nominal charges (V) |
| --- | --- | --- | --- | --- |
| Si1 | -89.811 | +0.12 | -37.87 | -46.89 |
| Si2 | -89.774 | +0.09 | -37.94 | -47.23 |
| Si3 | -89.397 | -0.29 | -38.20 | -47.59 |
| Si4 | -89.746 | +0.06 | -38.77 | -48.63 |
| Si5 | -89.434 | -0.25 | -37.23 | -47.00 |
| Si6 | -89.685 | 0.00 | -37.93 | -48.20 |
| Si7 | -89.900 | +0.21 | -37.84 | -46.74 |
| Si8 | -89.833 | +0.14 | -37.75 | -46.77 |
| Si9 | -89.805 | +0.12 | -38.48 | -47.51 |
| Si10 | -89.406 | -0.28 | -38.17 | -47.60 |
| Si11 | -89.727 | +0.04 | -38.72 | -48.54 |
| Si12 | -89.742 | +0.05 | -38.20 | -48.29 |
| Sn1 | -82.534 | -0.02 | -16.58 | -22.74 |
| Sn2 | -82.538 | -0.02 | -16.55 | -22.56 |
| Sn3 | -82.537 | -0.02 | -16.55 | -22.63 |
| Sn4 | -82.611 | +0.06 | -16.31 | -22.57 |
| Ge1 | -37.631 | +0.14 | -28.37 | -42.40 |
| Ge2 | -37.586 | +0.09 | -29.04 | -43.12 |
| Ge3 | -37.554 | +0.06 | -28.53 | -42.78 |
| Ge4 | -37.208 | -0.29 | -27.70 | -42.83 |
| O1 | -121.359 | -0.28 | +17.87 | +22.39 |
| O2 | -120.555 | -1.08 | +19.24 | +24.24 |
| O3 | -121.902 | +0.27 | +21.49 | +30.34 |
| O4 | -121.844 | +0.21 | +21.52 | +30.27 |
| O5 | -121.774 | +0.14 | +25.93 | +31.52 |
| O6 | -121.840 | +0.20 | +25.55 | +30.67 |
| O7 | -121.714 | +0.08 | +25.62 | +31.05 |
| O8 | -121.694 | +0.06 | +25.92 | +31.66 |
| O9 | -121.887 | +0.25 | +21.43 | +29.56 |
| O10 | -121.946 | +0.31 | +22.04 | +30.87 |
| O11 | -121.850 | +0.21 | +21.69 | +30.43 |
| O12 | -121.861 | +0.22 | +17.79 | +29.66 |
| O13 | -121.543 | -0.09 | +25.36 | +31.01 |
| O14 | -121.886 | +0.25 | +25.56 | +30.89 |
| O15 | -121.674 | +0.04 | +21.46 | +30.17 |
| O16 | -121.956 | +0.32 | +21.73 | +30.15 |
| O17 | -121.403 | -0.23 | +17.89 | +22.62 |
| O18 | -120.632 | -1.00 | +19.29 | +24.45 |
| O19 | -121.349 | -0.29 | +17.94 | +22.64 |
| O20 | -120.575 | -1.06 | +19.22 | +24.22 |
| O21 | -121.864 | +0.23 | +25.54 | +31.39 |
| O22 | -121.867 | +0.23 | +21.54 | +30.31 |
| O23 | -121.810 | +0.17 | +25.98 | +31.53 |
| O24 | -121.851 | +0.21 | +25.47 | +30.67 |
| O25 | -121.725 | +0.09 | +25.64 | +31.02 |
| O26 | -121.705 | +0.07 | +26.00 | +31.79 |
| O27 | -121.904 | +0.27 | +21.57 | +29.84 |
| O28 | -121.903 | +0.27 | +22.31 | +30.83 |
| O29 | -121.814 | +0.18 | +21.59 | +30.34 |
| O30 | -121.761 | +0.12 | +25.79 | +31.62 |
| O31 | -121.531 | -0.11 | +25.31 | +30.90 |
| O32 | -121.938 | +0.30 | +25.75 | +31.15 |
| O33 | -121.767 | +0.13 | +17.38 | +29.32 |
| O34 | -121.974 | +0.34 | +25.74 | +31.27 |
| O35 | -121.397 | -0.24 | +17.89 | +22.59 |
| O36 | -120.860 | -0.78 | +14.52 | +23.28 |

The Madelung potentials are Ewald sums over point charges at the other nuclei. A higher one binds electrons more tightly, but it leaves out the atom's own charge and the shapes of its neighbours, so it need not follow small shifts. Their energy, E = ½ Σ qV, is -27.71 eV per atom with the Bader charges and -46.81 with the nominal ones.

### Means over the orderings

The weights are scaled to add to one: 0.546, 0.266 and 0.188. The spread is the weighted standard deviation.

| Element | Bader charge (e) | Spread between orderings (e) | Volume (Å³) |
| --- | --- | --- | --- |
| Si | +3.246 | 0.001 | 2.94 |
| Sn | +1.481 | 0.002 | 28.41 |
| Ge | +2.513 | 0.004 | 8.00 |
| O | -1.526 | 0.000 | 18.00 |

| Pair | Distance (Å) | Least density (e/Å³) | Orderings that have it |
| --- | --- | --- | --- |
| Ge–O | 1.745 | 1.086 | F2-19 (P1), F2-123 (P1) and F2-205 (P1) |
| Si–O | 1.620 | 1.071 | F2-19 (P1), F2-123 (P1) and F2-205 (P1) |
| Sn–O | 2.165 | 0.524 | F2-19 (P1), F2-123 (P1) and F2-205 (P1) |

## Thermal expansion and heat capacity of polymorph F2

The phonons here are calculated in the learned interatomic potential that was used for the structure search.

A harmonic crystal doesn't expand. A real one does because its frequencies change with strain, so that straining it can lower the phonons' free energy at the cost of some elastic energy. Two routes are taken. The first expands to first order about the static structure, which gives every direction. The second finds the least of the free energy over several volumes, which also gives the bulk modulus against temperature, but it keeps the static shape of the cell at each volume. Neither includes the change of frequency that the phonons' own amplitudes bring.

Polymorph F2 is an ensemble of orderings. The values are for ordering F2-19 (P1, 56 atoms), ordering F2-123 (P1, 56 atoms), ordering F2-205 (P1, 56 atoms) and ordering F2-1 (P-1, 28 atoms), which stand for 51%, 25%, 18% and 6% of its weight at 300 K, each for itself and for any uncalculated orderings that are assigned to it. Its values are their averages with those weights, scaled to add up to one, at every temperature, and a spread is their weighted standard deviation. Each is a periodic ordering, so disorder within a crystal isn't included.

### Ordering F2-19

The ordering (P1, 56 atoms) was taken from DFT and relaxed again in the learned potential, since phonons need a structure at rest in the forces that are used. Its volume went from 14.821 to 15.166 Å³ per atom, a change of 2.3%, and the furthest that an atom moved within the cell was 0.226 Å. The conventional cell is then a = 9.592, b = 9.858 and c = 11.171 Å, with α = 87.7°, β = 68.4° and γ = 61.3°.

The force constants come from moving each of the 56 atoms of the primitive cell by ±0.02 Å along three axes, in a supercell of 2800 atoms whose shortest repeat is 36.0 Å. On a mesh of 8×6×6 wave vectors, which avoids Γ, the frequencies reach 36.87 THz and average 14.92 THz. As interpolated, the lowest is imaginary, at 0.29i THz, and the 0.00% of the modes that are imaginary or under 0.1 THz are left out of every sum.

The softest interpolated modes were calculated again in supercells that hold their wave vectors, which are given in the conventional cell's reciprocal axes.

| q | Atoms in the supercell | Lowest mode as interpolated (THz) | Calculated directly (THz) |
| --- | --- | --- | --- |
| (−1/17, 1/17, −4/17) | 952 | 0.34i | 0.48 |
| (1/8, 0, 1/4) | 448 | 0.30i | 0.53 |

The mesh's modes are spread as follows, per atom of the crystal. Each mode is divided among the elements by their shares of its kinetic energy.

| Frequency (THz) | All | O | Si | Ge | Sn |
| --- | --- | --- | --- | --- | --- |
| 0.00 to 1.23 | 0.0394 | 0.0158 | 0.0055 | 0.0062 | 0.0120 |
| 1.23 to 2.46 | 0.2054 | 0.0897 | 0.0222 | 0.0279 | 0.0655 |
| 2.46 to 3.69 | 0.2078 | 0.1006 | 0.0240 | 0.0236 | 0.0597 |
| 3.69 to 4.92 | 0.1360 | 0.0700 | 0.0208 | 0.0146 | 0.0307 |
| 4.92 to 6.15 | 0.1466 | 0.0866 | 0.0200 | 0.0193 | 0.0206 |
| 6.15 to 7.38 | 0.1657 | 0.1171 | 0.0235 | 0.0164 | 0.0088 |
| 7.38 to 8.60 | 0.1503 | 0.1116 | 0.0176 | 0.0180 | 0.0030 |
| 8.60 to 9.83 | 0.1358 | 0.1023 | 0.0187 | 0.0129 | 0.0019 |
| 9.83 to 11.06 | 0.1741 | 0.1380 | 0.0241 | 0.0100 | 0.0020 |
| 11.06 to 12.29 | 0.1860 | 0.1453 | 0.0259 | 0.0104 | 0.0044 |
| 12.29 to 13.52 | 0.1675 | 0.1291 | 0.0281 | 0.0079 | 0.0025 |
| 13.52 to 14.75 | 0.1221 | 0.0889 | 0.0286 | 0.0031 | 0.0016 |
| 14.75 to 15.98 | 0.0552 | 0.0373 | 0.0134 | 0.0040 | 0.0005 |
| 15.98 to 17.21 | 0.0543 | 0.0359 | 0.0146 | 0.0035 | 0.0003 |
| 17.21 to 18.44 | 0.0449 | 0.0263 | 0.0156 | 0.0028 | 0.0001 |
| 18.44 to 19.67 | 0.0316 | 0.0166 | 0.0123 | 0.0027 | 0.0000 |
| 19.67 to 20.90 | 0.1195 | 0.0586 | 0.0473 | 0.0135 | 0.0001 |
| 20.90 to 22.13 | 0.0534 | 0.0223 | 0.0280 | 0.0031 | 0.0000 |
| 22.13 to 23.36 | 0.0430 | 0.0142 | 0.0276 | 0.0012 | 0.0000 |
| 23.36 to 24.58 | 0.1151 | 0.0369 | 0.0753 | 0.0029 | 0.0000 |
| 24.58 to 25.81 | 0.0210 | 0.0050 | 0.0159 | 0.0001 | 0.0000 |
| 25.81 to 27.04 | 0.0536 | 0.0450 | 0.0021 | 0.0062 | 0.0002 |
| 27.04 to 28.27 | 0.0179 | 0.0114 | 0.0064 | 0.0001 | 0.0000 |
| 28.27 to 29.50 | 0.0521 | 0.0360 | 0.0155 | 0.0006 | 0.0000 |
| 29.50 to 30.73 | 0.0938 | 0.0701 | 0.0222 | 0.0015 | 0.0000 |
| 30.73 to 31.96 | 0.0685 | 0.0520 | 0.0156 | 0.0008 | 0.0000 |
| 31.96 to 33.19 | 0.1124 | 0.0865 | 0.0256 | 0.0002 | 0.0000 |
| 33.19 to 34.42 | 0.0894 | 0.0704 | 0.0185 | 0.0005 | 0.0000 |
| 34.42 to 35.65 | 0.1057 | 0.0847 | 0.0206 | 0.0003 | 0.0000 |
| 35.65 to 36.88 | 0.0319 | 0.0244 | 0.0074 | 0.0000 | 0.0000 |

#### Heat capacity and entropy

With x = hν/kT, a mode adds k·x²eˣ/(eˣ − 1)² to the heat capacity, k[x/(eˣ − 1) − ln(1 − e⁻ˣ)] to the entropy, and hν/2 + kT ln(1 − e⁻ˣ) to the free energy. These are averaged over the mesh, and given per atom. The mean square frequency is 334.04 THz², which corresponds to a Debye temperature of (h/k)·√(5⟨ν²⟩/3) = 1132 K.

| T (K) | Free energy (meV) | Energy (meV) | Entropy (k) | Cv (k) | Cv (J/(g K)) |
| --- | --- | --- | --- | --- | --- |
| 0 | 92.59 | 92.59 | 0.0000 | 0.0000 | 0.0000 |
| 30 | 92.52 | 92.75 | 0.0861 | 0.1852 | 0.0514 |
| 40 | 92.42 | 92.95 | 0.1531 | 0.2845 | 0.0789 |
| 50 | 92.26 | 93.23 | 0.2269 | 0.3797 | 0.1053 |
| 75 | 91.56 | 94.30 | 0.4240 | 0.6055 | 0.1680 |
| 100 | 90.43 | 95.83 | 0.6277 | 0.8185 | 0.2271 |
| 125 | 88.85 | 97.81 | 0.8318 | 1.0147 | 0.2815 |
| 150 | 86.84 | 100.19 | 1.0326 | 1.1910 | 0.3304 |
| 200 | 81.56 | 105.99 | 1.4178 | 1.4898 | 0.4133 |
| 250 | 74.66 | 112.95 | 1.7772 | 1.7327 | 0.4807 |
| 300 | 66.28 | 120.86 | 2.1114 | 1.9330 | 0.5362 |
| 350 | 56.50 | 129.56 | 2.4222 | 2.0980 | 0.5820 |
| 400 | 45.44 | 138.90 | 2.7115 | 2.2336 | 0.6197 |
| 450 | 33.17 | 148.77 | 2.9812 | 2.3449 | 0.6505 |
| 500 | 19.77 | 159.08 | 3.2331 | 2.4362 | 0.6758 |
| 600 | −10.10 | 180.70 | 3.6902 | 2.5736 | 0.7140 |
| 700 | −43.68 | 203.31 | 4.0945 | 2.6689 | 0.7404 |
| 800 | −80.54 | 226.62 | 4.4556 | 2.7368 | 0.7593 |
| 900 | −120.36 | 250.43 | 4.7810 | 2.7864 | 0.7730 |
| 1000 | −162.86 | 274.61 | 5.0766 | 2.8236 | 0.7833 |

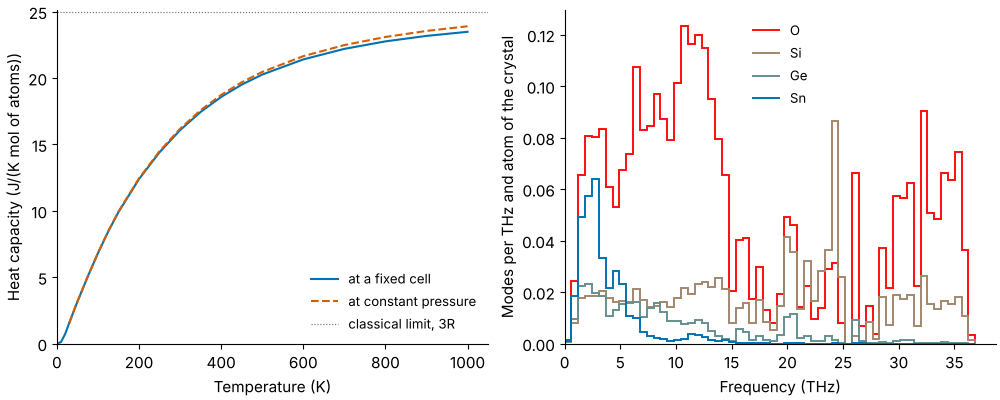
The lattice's heat capacity in ordering F2-19 (left), and the density of the phonons from which it comes, divided among the elements by their shares of each mode's kinetic energy (right).

#### Stiffness

The cell was strained by ±0.6% in each of the six Voigt directions, with shears as engineering strains, and its atoms were relaxed each time. x, y and z are the Cartesian axes in which the conventional cell's unit vectors are a = (1.000, 0.000, 0.001), b = (0.481, 0.877, −0.001), c = (0.367, −0.154, 0.917). Stresses are in GPa, and positive in tension.

| Strain | xx | yy | zz | yz | xz | xy | Energy (meV/atom) | Largest shift (Å) |
| --- | --- | --- | --- | --- | --- | --- | --- | --- |
| +xx | 0.444 | −0.062 | 0.042 | 0.097 | 0.003 | 0.016 | 0.131 | 0.029 |
| −xx | −0.441 | 0.062 | −0.047 | −0.099 | −0.003 | −0.017 | 0.130 | 0.028 |
| +yy | −0.061 | 0.375 | 0.031 | −0.022 | −0.041 | −0.001 | 0.112 | 0.045 |
| −yy | 0.063 | −0.375 | −0.036 | 0.026 | 0.042 | 0.001 | 0.111 | 0.045 |
| +zz | 0.041 | 0.030 | 0.437 | −0.060 | 0.009 | −0.019 | 0.129 | 0.030 |
| −zz | −0.049 | −0.037 | −0.438 | 0.057 | −0.014 | 0.018 | 0.130 | 0.032 |
| +yz | 0.098 | −0.025 | −0.060 | 0.134 | 0.002 | −0.005 | 0.043 | 0.024 |
| −yz | −0.099 | 0.022 | 0.057 | −0.131 | −0.007 | 0.003 | 0.042 | 0.027 |
| +xz | 0.003 | −0.042 | 0.012 | 0.005 | 0.113 | 0.022 | 0.037 | 0.041 |
| −xz | −0.002 | 0.041 | −0.012 | −0.004 | −0.116 | −0.022 | 0.038 | 0.040 |
| +xy | 0.017 | −0.002 | −0.020 | −0.004 | 0.022 | 0.184 | 0.057 | 0.013 |
| −xy | −0.016 | 0.000 | 0.018 | 0.004 | −0.022 | −0.185 | 0.058 | 0.013 |

Each column of the stiffness is the difference between two such stresses over 0.012. So C₁₁ = (0.444 − (−0.441))/0.012 = 73.7 GPa. Making the matrix symmetric and giving it the relaxed structure's symmetry changes no entry by more than 0.1 GPa.

| C (GPa) | xx | yy | zz | yz | xz | xy |
| --- | --- | --- | --- | --- | --- | --- |
| xx | 73.7 | −10.3 | 7.5 | 16.4 | 0.4 | 2.7 |
| yy | −10.3 | 62.5 | 5.6 | −4.0 | −6.9 | −0.2 |
| zz | 7.5 | 5.6 | 72.9 | −9.8 | 2.0 | −3.1 |
| yz | 16.4 | −4.0 | −9.8 | 22.1 | 0.7 | −0.6 |
| xz | 0.4 | −6.9 | 2.0 | 0.7 | 19.1 | 3.7 |
| xy | 2.7 | −0.2 | −3.1 | −0.6 | 3.7 | 30.8 |

Its least eigenvalue is 14.1 GPa, so it resists every strain. Its inverse is the compliance S, and one over the sum of S's upper left nine entries is the static bulk modulus under even pressure, 22.7 GPa.

#### Grüneisen parameters

The force constants were calculated again in each of the twelve strained cells. A mode with eigenvector e and angular frequency ω then has γᵢ = −⟨e|∂D/∂εᵢ|e⟩/(2ω²) = −∂ln ω/∂εᵢ, where D is the dynamical matrix, and its volume parameter is the mean of γ along x, y and z. The optical modes at Γ are these. Modes within 0.005 THz share their mean. No separate long-range electric term is added to the phonons, so the splitting of longitudinal from transverse optical modes is missing at Γ and rough near it.

| Mode | THz | Mostly | γ xx | γ yy | γ zz | γ volume |
| --- | --- | --- | --- | --- | --- | --- |
| 4 | 0.83 | O 51% | −4.28 | 0.05 | 3.67 | −0.19 |
| 5 | 1.02 | O 51% | 5.97 | 3.40 | −3.94 | 1.81 |
| 6 | 1.21 | O 51% | 1.90 | 5.90 | 1.15 | 2.98 |
| 7 | 1.35 | O 62% | 0.97 | 5.61 | 2.65 | 3.08 |
| 8 | 1.43 | O 51% | 0.96 | 0.79 | 0.76 | 0.84 |
| 9 | 1.50 | O 60% | 2.45 | 2.03 | 1.08 | 1.86 |
| 10 | 1.54 | O 70% | 0.65 | 7.18 | 1.73 | 3.18 |
| 11 | 1.90 | O 50% | 0.00 | 2.06 | −0.59 | 0.49 |
| 12 | 2.08 | O 46% | 1.60 | 2.18 | 0.77 | 1.52 |
| 13 | 2.13 | Sn 63% | 1.28 | 1.59 | 0.73 | 1.20 |
| 14 | 2.21 | O 41% | 1.77 | 1.03 | 1.43 | 1.41 |
| 15 | 2.34 | O 46% | 0.62 | 1.31 | 1.11 | 1.01 |
| 16 | 2.48 | Sn 52% | 0.07 | 0.94 | 0.57 | 0.53 |
| 17 | 2.51 | Sn 50% | 0.40 | 2.49 | 0.57 | 1.15 |
| 18 | 2.62 | O 44% | 0.45 | 2.63 | −0.33 | 0.92 |
| 19 | 2.80 | O 43% | 0.49 | 1.76 | 0.23 | 0.82 |
| 20 | 2.88 | Sn 46% | 0.49 | 1.51 | 0.77 | 0.92 |
| 21 | 2.94 | Sn 46% | 0.70 | 1.09 | 0.74 | 0.84 |
| 22 | 2.99 | O 45% | 0.92 | 1.81 | −0.35 | 0.79 |
| 23 | 3.02 | O 51% | 0.62 | 1.00 | 1.22 | 0.95 |
| 24 | 3.15 | O 64% | 0.24 | 1.66 | −0.02 | 0.63 |
| 25 | 3.21 | O 67% | 0.17 | 0.85 | 0.69 | 0.57 |
| 26 | 3.42 | O 70% | −0.33 | 1.97 | −1.09 | 0.19 |
| 27 | 3.53 | O 40% | 1.15 | 0.93 | 0.93 | 1.00 |
| 28 | 3.80 | O 48% | 0.52 | 1.16 | 0.45 | 0.71 |
| 29 | 4.02 | Sn 41% | −0.12 | 0.07 | −0.24 | −0.10 |
| 30 | 4.67 | Sn 52% | 0.13 | −0.29 | 0.39 | 0.08 |
| 31 | 4.74 | O 56% | 1.07 | 1.94 | 0.56 | 1.19 |
| 32 | 4.79 | O 42% | 0.38 | −0.14 | 0.55 | 0.27 |
| 33 | 4.90 | O 42% | −0.21 | −0.12 | 0.36 | 0.01 |
| 34 | 4.99 | O 53% | 0.64 | 1.16 | 0.41 | 0.74 |
| 35 | 5.35 | O 57% | 0.41 | 0.29 | 0.31 | 0.34 |
| 36 | 5.51 | O 60% | 0.20 | 0.04 | 0.07 | 0.10 |
| 37 | 5.71 | O 48% | 0.76 | 0.46 | 0.41 | 0.55 |
| 38 | 5.76 | O 82% | −0.06 | 0.32 | −0.64 | −0.13 |
| 39 | 5.98 | O 71% | 0.27 | 0.81 | −0.28 | 0.26 |
| 40 | 6.09 | O 66% | −0.09 | 0.40 | −0.39 | −0.03 |
| 41 | 6.16 | O 64% | 0.04 | 0.05 | −0.48 | −0.13 |
| 42 | 6.27 | O 75% | 0.33 | 0.50 | −0.45 | 0.13 |
| 43 | 6.38 | O 64% | 0.42 | 0.37 | 0.07 | 0.29 |
| 44 | 6.52 | O 66% | 0.13 | 0.19 | 0.17 | 0.17 |
| 45 | 6.55 | O 72% | 0.14 | 0.44 | −0.02 | 0.19 |
| 46 | 7.04 | O 75% | 0.04 | −0.05 | −0.02 | −0.01 |
| 47 | 7.11 | O 74% | −0.18 | −0.09 | −0.10 | −0.12 |
| 48 | 7.19 | O 74% | −0.08 | −0.28 | 0.02 | −0.11 |
| 49 | 7.33 | O 67% | −0.10 | 0.06 | −0.31 | −0.12 |
| 50 | 7.54 | O 75% | 0.22 | −0.15 | −0.07 | 0.00 |
| 51 | 7.60 | O 63% | −0.08 | 0.04 | 0.06 | 0.01 |
| 52 | 7.71 | O 71% | −0.12 | −0.01 | 0.21 | 0.03 |
| 53 | 7.83 | O 78% | −0.01 | −0.06 | 0.01 | −0.02 |
| 54 | 7.96 | O 76% | 0.16 | 0.06 | 0.20 | 0.14 |
| 55 | 8.03 | O 72% | −0.15 | −0.08 | 0.11 | −0.04 |
| 56 | 8.11 | O 79% | 0.01 | −0.15 | −0.16 | −0.10 |
| 57 | 8.29 | O 73% | 0.18 | 0.24 | −0.06 | 0.12 |
| 58 | 8.48 | O 64% | −0.15 | 0.09 | 0.13 | 0.02 |
| 59 | 8.57 | O 81% | 0.02 | 0.01 | −0.11 | −0.03 |
| 60 | 8.65 | O 76% | −0.10 | 0.02 | −0.03 | −0.03 |
| 61 | 8.89 | O 71% | 0.13 | −0.05 | 0.26 | 0.11 |
| 62 | 9.01 | O 73% | 0.21 | 0.11 | −0.01 | 0.10 |
| 63 | 9.11 | O 79% | 0.07 | 0.46 | 0.02 | 0.18 |
| 64 | 9.30 | O 74% | 0.15 | −0.26 | 0.09 | −0.01 |
| 65 | 9.40 | O 74% | 0.12 | 0.02 | −0.07 | 0.02 |
| 66 | 9.53 | O 75% | 0.23 | −0.05 | 0.18 | 0.12 |
| 67 | 9.76 | O 70% | 0.24 | 0.20 | −0.04 | 0.13 |
| 68 | 9.84 | O 78% | 0.17 | −0.08 | 0.13 | 0.07 |
| 69 | 9.97 | O 80% | 0.21 | 0.02 | 0.34 | 0.19 |
| 70 | 10.14 | O 70% | 0.08 | 0.17 | 0.10 | 0.12 |
| 71 | 10.37 | O 81% | 0.14 | −0.05 | −0.21 | −0.04 |
| 72 | 10.50 | O 84% | 0.07 | −0.10 | 0.37 | 0.12 |
| 73 | 10.61 | O 75% | 0.20 | 0.35 | 0.18 | 0.24 |
| 74 | 10.70 | O 82% | 0.23 | 0.30 | −0.07 | 0.16 |
| 75 | 10.77 | O 78% | 0.11 | 0.74 | 0.26 | 0.37 |
| 76 | 10.89 | O 78% | 0.39 | 0.39 | 0.12 | 0.30 |
| 77 | 10.98 | O 82% | 0.18 | 0.25 | 0.30 | 0.24 |
| 78 | 11.17 | O 74% | 0.27 | 0.09 | 0.30 | 0.22 |
| 79 | 11.31 | O 84% | 0.02 | −0.31 | 0.14 | −0.05 |
| 80 | 11.58 | O 81% | 0.07 | 0.04 | 0.18 | 0.10 |
| 81 | 11.63 | O 82% | 0.20 | 0.13 | 0.47 | 0.27 |
| 82 | 11.70 | O 79% | 0.32 | 0.08 | 0.45 | 0.28 |
| 83 | 11.75 | O 71% | 0.27 | 0.28 | 0.13 | 0.23 |
| 84 | 11.87 | O 77% | 0.13 | −0.01 | 0.34 | 0.15 |
| 85 | 11.89 | O 73% | 0.26 | 0.04 | 0.30 | 0.20 |
| 86 | 11.94 | O 77% | −0.04 | 0.06 | 0.44 | 0.15 |
| 87 | 12.13 | O 80% | 0.19 | 0.09 | 0.32 | 0.20 |
| 88 | 12.38 | O 81% | 0.24 | 0.25 | 0.35 | 0.28 |
| 89 | 12.63 | O 84% | 0.30 | 0.26 | 0.40 | 0.32 |
| 90 | 12.71 | O 73% | 0.33 | 0.71 | 0.21 | 0.42 |
| 91 | 12.79 | O 76% | 0.27 | 0.29 | 0.21 | 0.26 |
| 92 | 12.89 | O 75% | 0.13 | 0.23 | 0.08 | 0.15 |
| 93 | 13.01 | O 79% | 0.21 | 0.37 | 0.07 | 0.22 |
| 94 | 13.06 | O 78% | 0.33 | 0.43 | 0.21 | 0.32 |
| 95 | 13.17 | O 80% | 0.29 | 0.39 | 0.02 | 0.23 |
| 96 | 13.25 | O 77% | 0.34 | 0.33 | 0.12 | 0.26 |
| 97 | 13.67 | O 70% | 0.28 | 0.33 | 0.20 | 0.27 |
| 98 | 13.75 | O 74% | 0.53 | 0.47 | 0.17 | 0.39 |
| 99 | 13.95 | O 72% | 0.30 | 0.43 | 0.02 | 0.25 |
| 100 | 14.02 | O 74% | 0.19 | 0.43 | 0.21 | 0.28 |
| 101 | 14.21 | O 77% | 0.29 | 0.62 | 0.27 | 0.39 |
| 102 | 14.35 | O 71% | 0.17 | 0.13 | 0.10 | 0.13 |
| 103 | 14.42 | O 74% | 0.07 | 0.42 | 0.26 | 0.25 |
| 104 | 14.88 | O 67% | 0.00 | 0.19 | 0.03 | 0.07 |
| 105 | 15.35 | O 69% | 0.55 | 0.86 | 0.27 | 0.56 |
| 106 | 15.83 | O 63% | 0.54 | 0.67 | 0.29 | 0.50 |
| 107 | 15.99 | O 68% | 0.38 | 0.52 | 0.25 | 0.39 |
| 108 | 16.36 | O 66% | 0.33 | 0.55 | 0.23 | 0.37 |
| 109 | 16.52 | O 68% | 0.36 | 0.31 | 0.29 | 0.32 |
| 110 | 17.60 | O 53% | 0.45 | 0.67 | 0.28 | 0.46 |
| 111 | 17.82 | O 59% | 0.47 | 0.67 | 0.21 | 0.45 |
| 112 | 18.35 | O 56% | 0.37 | 0.50 | 0.05 | 0.31 |
| 113 | 19.28 | O 50% | 0.47 | 0.20 | 0.06 | 0.24 |
| 114 | 19.76 | Si 47% | 0.43 | 0.45 | 0.27 | 0.38 |
| 115 | 19.83 | O 51% | 0.52 | 0.65 | 0.26 | 0.47 |
| 116 | 20.09 | O 49% | 0.44 | 0.52 | 0.13 | 0.36 |
| 117 | 20.32 | O 53% | 0.52 | 0.55 | 0.15 | 0.40 |
| 118 | 20.35 | O 48% | 0.37 | 0.41 | 0.07 | 0.29 |
| 119 | 20.62 | O 47% | 0.32 | 0.48 | 0.14 | 0.31 |
| 120 | 20.88 | Si 48% | 0.32 | 0.43 | 0.12 | 0.29 |
| 121 | 21.00 | O 52% | 0.31 | 0.43 | −0.01 | 0.24 |
| 122 | 21.62 | Si 54% | 0.25 | 0.49 | 0.27 | 0.34 |
| 123 | 21.99 | Si 55% | 0.27 | 0.29 | 0.06 | 0.21 |
| 124 | 22.73 | Si 66% | 0.19 | 0.36 | 0.16 | 0.24 |
| 125 | 22.96 | Si 68% | 0.12 | 0.23 | 0.23 | 0.19 |
| 126 | 23.25 | Si 65% | 0.30 | 0.40 | 0.22 | 0.30 |
| 127 | 23.81 | O 61% | 0.32 | 0.21 | 0.74 | 0.42 |
| 128 | 23.90 | Si 75% | 0.16 | 0.34 | 0.18 | 0.22 |
| 129 | 23.97 | Si 59% | 0.32 | 0.31 | 0.38 | 0.34 |
| 130 | 24.16 | Si 75% | 0.33 | 0.32 | 0.18 | 0.28 |
| 131 | 24.25 | Si 80% | 0.25 | 0.35 | 0.09 | 0.23 |
| 132 | 24.42 | Si 76% | 0.20 | 0.47 | 0.21 | 0.29 |
| 133 | 24.78 | Si 76% | 0.24 | 0.44 | 0.24 | 0.30 |
| 134 | 25.88 | O 84% | 0.28 | −0.30 | 0.58 | 0.19 |
| 135 | 26.11 | O 84% | 0.35 | −0.24 | 0.54 | 0.22 |
| 136 | 26.33 | O 84% | 0.30 | −0.26 | 0.54 | 0.19 |
| 137 | 27.49 | O 64% | 0.37 | 0.11 | 0.93 | 0.47 |
| 138 | 28.35 | O 64% | 0.36 | 0.14 | 0.82 | 0.44 |
| 139 | 28.90 | O 69% | 0.22 | −0.01 | 0.85 | 0.35 |
| 140 | 29.36 | O 74% | −0.04 | −0.22 | −0.01 | −0.09 |
| 141 | 29.64 | O 75% | −0.02 | −0.18 | 0.02 | −0.06 |
| 142 | 29.82 | O 74% | 0.06 | −0.05 | 0.01 | 0.01 |
| 143 | 30.08 | O 75% | −0.10 | −0.06 | −0.03 | −0.06 |
| 144 | 30.16 | O 76% | −0.04 | −0.07 | −0.01 | −0.04 |
| 145 | 30.32 | O 74% | −0.07 | −0.01 | −0.03 | −0.04 |
| 146 | 30.63 | O 79% | −0.09 | −0.15 | −0.17 | −0.14 |
| 147 | 30.98 | O 71% | 0.28 | −0.16 | 0.37 | 0.16 |
| 148 | 31.25 | O 79% | 0.02 | 0.03 | 0.04 | 0.03 |
| 149 | 31.71 | O 77% | 0.11 | −0.16 | −0.07 | −0.04 |
| 150 | 31.92 | O 84% | −0.06 | −0.13 | −0.06 | −0.08 |
| 151 | 32.01 | O 76% | −0.14 | −0.02 | −0.02 | −0.06 |
| 152 | 32.34 | O 76% | 0.00 | −0.16 | 0.03 | −0.04 |
| 153 | 32.48 | O 77% | −0.02 | −0.17 | −0.15 | −0.11 |
| 154 | 32.65 | O 75% | 0.16 | −0.09 | 0.12 | 0.06 |
| 155 | 32.71 | O 75% | −0.09 | −0.14 | −0.03 | −0.09 |
| 156 | 32.87 | O 75% | −0.11 | −0.13 | −0.06 | −0.10 |
| 157 | 33.38 | O 77% | −0.12 | −0.03 | −0.07 | −0.07 |
| 158 | 33.57 | O 80% | −0.02 | −0.17 | 0.21 | 0.01 |
| 159 | 34.13 | O 79% | −0.08 | −0.26 | −0.07 | −0.14 |
| 160 | 34.30 | O 80% | −0.08 | −0.25 | −0.15 | −0.16 |
| 161 | 34.42 | O 79% | −0.09 | −0.14 | 0.01 | −0.07 |
| 162 | 34.76 | O 79% | 0.04 | −0.15 | 0.22 | 0.04 |
| 163 | 34.81 | O 80% | −0.07 | −0.15 | 0.20 | −0.01 |
| 164 | 35.05 | O 80% | 0.06 | −0.23 | 0.07 | −0.03 |
| 165 | 35.13 | O 82% | 0.06 | −0.16 | 0.18 | 0.02 |
| 166 | 35.35 | O 80% | 0.06 | −0.11 | 0.29 | 0.08 |
| 167 | 35.38 | O 81% | −0.11 | −0.12 | −0.15 | −0.13 |
| 168 | 35.68 | O 79% | −0.04 | −0.22 | 0.04 | −0.07 |

Over the whole mesh, with the branches numbered by frequency at each wave vector:

| Branch | Range (THz) | Mean γ | Its standard deviation | Heat capacity at 300 K (k) | Mostly |
| --- | --- | --- | --- | --- | --- |
| 1 | 0.29i to 1.40 | 1.02 | 1.01 | 0.991 | O 39% |
| 2 | 0.33 to 1.49 | 1.06 | 0.70 | 0.997 | O 39% |
| 3 | 0.41 to 1.59 | 0.95 | 0.57 | 0.997 | O 40% |
| 4 | 0.88 to 1.69 | 0.89 | 0.57 | 0.996 | O 41% |
| 5 | 1.06 to 1.75 | 0.93 | 0.63 | 0.995 | O 41% |
| 6 | 1.24 to 1.88 | 0.86 | 0.46 | 0.994 | O 41% |
| 7 | 1.33 to 1.99 | 0.77 | 0.46 | 0.994 | O 42% |
| 8 | 1.43 to 2.11 | 0.79 | 0.51 | 0.993 | O 42% |
| 9 | 1.51 to 2.26 | 0.83 | 0.44 | 0.992 | O 45% |
| 10 | 1.59 to 2.32 | 0.86 | 0.51 | 0.991 | O 47% |
| 11 | 1.72 to 2.42 | 0.78 | 0.42 | 0.990 | O 46% |
| 12 | 1.91 to 2.54 | 0.64 | 0.26 | 0.989 | O 46% |
| 13 | 2.00 to 2.60 | 0.67 | 0.31 | 0.988 | O 46% |
| 14 | 2.09 to 2.69 | 0.65 | 0.25 | 0.987 | O 46% |
| 15 | 2.13 to 2.75 | 0.73 | 0.23 | 0.986 | O 43% |
| 16 | 2.29 to 2.92 | 0.69 | 0.22 | 0.985 | O 44% |
| 17 | 2.44 to 2.98 | 0.66 | 0.23 | 0.984 | O 43% |
| 18 | 2.61 to 3.07 | 0.63 | 0.22 | 0.983 | O 44% |
| 19 | 2.68 to 3.16 | 0.60 | 0.20 | 0.982 | O 46% |
| 20 | 2.74 to 3.36 | 0.53 | 0.24 | 0.981 | O 47% |
| 21 | 2.81 to 3.47 | 0.52 | 0.21 | 0.979 | O 49% |
| 22 | 2.89 to 3.57 | 0.42 | 0.21 | 0.978 | O 51% |
| 23 | 3.01 to 3.69 | 0.37 | 0.22 | 0.977 | O 55% |
| 24 | 3.13 to 3.80 | 0.35 | 0.20 | 0.975 | O 57% |
| 25 | 3.18 to 3.89 | 0.33 | 0.18 | 0.973 | O 56% |
| 26 | 3.43 to 4.07 | 0.31 | 0.20 | 0.971 | O 57% |
| 27 | 3.51 to 4.18 | 0.29 | 0.20 | 0.969 | O 57% |
| 28 | 3.73 to 4.28 | 0.24 | 0.17 | 0.967 | O 54% |
| 29 | 3.99 to 4.37 | 0.20 | 0.14 | 0.964 | O 50% |
| 30 | 4.20 to 4.64 | 0.16 | 0.18 | 0.960 | O 47% |
| 31 | 4.40 to 4.76 | 0.22 | 0.20 | 0.957 | O 48% |
| 32 | 4.49 to 4.90 | 0.28 | 0.28 | 0.954 | O 49% |
| 33 | 4.60 to 5.10 | 0.23 | 0.23 | 0.951 | O 47% |
| 34 | 4.69 to 5.23 | 0.29 | 0.21 | 0.948 | O 50% |
| 35 | 4.82 to 5.46 | 0.22 | 0.17 | 0.945 | O 55% |
| 36 | 4.97 to 5.58 | 0.22 | 0.19 | 0.942 | O 57% |
| 37 | 5.10 to 5.76 | 0.27 | 0.20 | 0.939 | O 58% |
| 38 | 5.26 to 5.87 | 0.15 | 0.20 | 0.936 | O 63% |
| 39 | 5.53 to 6.02 | 0.24 | 0.16 | 0.932 | O 63% |
| 40 | 5.65 to 6.17 | 0.18 | 0.12 | 0.928 | O 62% |
| 41 | 5.86 to 6.26 | 0.15 | 0.13 | 0.925 | O 65% |
| 42 | 6.02 to 6.39 | 0.06 | 0.13 | 0.922 | O 68% |
| 43 | 6.17 to 6.46 | 0.13 | 0.13 | 0.920 | O 69% |
| 44 | 6.29 to 6.68 | 0.14 | 0.12 | 0.917 | O 70% |
| 45 | 6.41 to 6.76 | 0.19 | 0.14 | 0.914 | O 70% |
| 46 | 6.48 to 6.94 | 0.18 | 0.14 | 0.911 | O 72% |
| 47 | 6.57 to 7.11 | 0.19 | 0.18 | 0.907 | O 70% |
| 48 | 6.67 to 7.20 | 0.16 | 0.12 | 0.904 | O 71% |
| 49 | 6.88 to 7.36 | 0.21 | 0.16 | 0.900 | O 74% |
| 50 | 6.94 to 7.53 | 0.18 | 0.13 | 0.896 | O 72% |
| 51 | 7.12 to 7.62 | 0.14 | 0.14 | 0.892 | O 72% |
| 52 | 7.39 to 7.77 | 0.19 | 0.15 | 0.886 | O 74% |
| 53 | 7.54 to 7.89 | 0.19 | 0.13 | 0.882 | O 74% |
| 54 | 7.64 to 7.99 | 0.11 | 0.09 | 0.878 | O 73% |
| 55 | 7.86 to 8.14 | 0.06 | 0.08 | 0.874 | O 75% |
| 56 | 7.99 to 8.28 | 0.08 | 0.07 | 0.870 | O 76% |
| 57 | 8.04 to 8.41 | 0.06 | 0.08 | 0.866 | O 75% |
| 58 | 8.25 to 8.58 | 0.01 | 0.06 | 0.862 | O 75% |
| 59 | 8.38 to 8.69 | 0.07 | 0.07 | 0.858 | O 75% |
| 60 | 8.55 to 8.81 | 0.06 | 0.08 | 0.853 | O 74% |
| 61 | 8.66 to 9.12 | 0.05 | 0.08 | 0.848 | O 73% |
| 62 | 8.88 to 9.23 | 0.09 | 0.07 | 0.843 | O 74% |
| 63 | 9.01 to 9.36 | 0.14 | 0.08 | 0.839 | O 76% |
| 64 | 9.15 to 9.50 | 0.09 | 0.08 | 0.834 | O 76% |
| 65 | 9.28 to 9.67 | 0.07 | 0.06 | 0.829 | O 77% |
| 66 | 9.50 to 9.87 | 0.07 | 0.06 | 0.822 | O 78% |
| 67 | 9.69 to 9.98 | 0.06 | 0.06 | 0.817 | O 78% |
| 68 | 9.81 to 10.14 | 0.06 | 0.07 | 0.812 | O 77% |
| 69 | 9.97 to 10.26 | 0.07 | 0.06 | 0.807 | O 78% |
| 70 | 10.16 to 10.33 | 0.09 | 0.06 | 0.803 | O 78% |
| 71 | 10.26 to 10.54 | 0.08 | 0.07 | 0.799 | O 80% |
| 72 | 10.40 to 10.61 | 0.11 | 0.07 | 0.794 | O 81% |
| 73 | 10.54 to 10.79 | 0.15 | 0.07 | 0.790 | O 81% |
| 74 | 10.63 to 10.88 | 0.14 | 0.08 | 0.786 | O 79% |
| 75 | 10.72 to 10.97 | 0.22 | 0.08 | 0.782 | O 79% |
| 76 | 10.88 to 11.11 | 0.20 | 0.11 | 0.778 | O 79% |
| 77 | 10.98 to 11.23 | 0.16 | 0.08 | 0.774 | O 79% |
| 78 | 11.15 to 11.34 | 0.15 | 0.07 | 0.769 | O 79% |
| 79 | 11.27 to 11.51 | 0.15 | 0.06 | 0.764 | O 80% |
| 80 | 11.36 to 11.60 | 0.19 | 0.06 | 0.760 | O 79% |
| 81 | 11.46 to 11.72 | 0.17 | 0.06 | 0.757 | O 79% |
| 82 | 11.58 to 11.83 | 0.17 | 0.06 | 0.753 | O 78% |
| 83 | 11.72 to 11.96 | 0.19 | 0.06 | 0.749 | O 77% |
| 84 | 11.80 to 12.03 | 0.21 | 0.07 | 0.745 | O 78% |
| 85 | 11.92 to 12.16 | 0.24 | 0.06 | 0.741 | O 78% |
| 86 | 11.99 to 12.27 | 0.24 | 0.06 | 0.737 | O 76% |
| 87 | 12.14 to 12.42 | 0.24 | 0.06 | 0.732 | O 76% |
| 88 | 12.32 to 12.57 | 0.26 | 0.06 | 0.726 | O 77% |
| 89 | 12.46 to 12.68 | 0.29 | 0.06 | 0.722 | O 78% |
| 90 | 12.56 to 12.74 | 0.32 | 0.06 | 0.718 | O 77% |
| 91 | 12.66 to 12.86 | 0.31 | 0.05 | 0.714 | O 77% |
| 92 | 12.80 to 12.98 | 0.27 | 0.06 | 0.710 | O 77% |
| 93 | 12.92 to 13.11 | 0.27 | 0.06 | 0.706 | O 77% |
| 94 | 13.02 to 13.26 | 0.28 | 0.06 | 0.701 | O 78% |
| 95 | 13.17 to 13.36 | 0.30 | 0.08 | 0.697 | O 78% |
| 96 | 13.25 to 13.55 | 0.24 | 0.07 | 0.691 | O 76% |
| 97 | 13.51 to 13.70 | 0.27 | 0.07 | 0.684 | O 74% |
| 98 | 13.59 to 13.89 | 0.30 | 0.08 | 0.679 | O 74% |
| 99 | 13.79 to 14.07 | 0.24 | 0.06 | 0.670 | O 71% |
| 100 | 14.01 to 14.20 | 0.24 | 0.07 | 0.665 | O 71% |
| 101 | 14.13 to 14.39 | 0.23 | 0.07 | 0.660 | O 72% |
| 102 | 14.33 to 14.54 | 0.20 | 0.07 | 0.653 | O 74% |
| 103 | 14.48 to 14.89 | 0.13 | 0.09 | 0.645 | O 73% |
| 104 | 14.86 to 15.50 | 0.22 | 0.08 | 0.627 | O 68% |
| 105 | 15.38 to 15.73 | 0.49 | 0.05 | 0.609 | O 67% |
| 106 | 15.73 to 16.04 | 0.43 | 0.04 | 0.600 | O 67% |
| 107 | 15.98 to 16.24 | 0.40 | 0.05 | 0.591 | O 67% |
| 108 | 16.30 to 16.61 | 0.39 | 0.04 | 0.578 | O 66% |
| 109 | 16.53 to 17.07 | 0.43 | 0.07 | 0.567 | O 64% |
| 110 | 17.23 to 17.78 | 0.43 | 0.04 | 0.542 | O 60% |
| 111 | 17.53 to 17.94 | 0.44 | 0.02 | 0.531 | O 59% |
| 112 | 18.23 to 18.64 | 0.39 | 0.07 | 0.508 | O 56% |
| 113 | 19.20 to 19.54 | 0.30 | 0.03 | 0.476 | O 51% |
| 114 | 19.62 to 19.81 | 0.34 | 0.04 | 0.463 | O 49% |
| 115 | 19.78 to 20.02 | 0.36 | 0.04 | 0.458 | O 48% |
| 116 | 19.89 to 20.14 | 0.36 | 0.05 | 0.453 | O 49% |
| 117 | 20.16 to 20.32 | 0.32 | 0.05 | 0.445 | O 49% |
| 118 | 20.32 to 20.45 | 0.35 | 0.04 | 0.441 | O 50% |
| 119 | 20.42 to 20.72 | 0.34 | 0.03 | 0.435 | O 49% |
| 120 | 20.71 to 20.92 | 0.28 | 0.03 | 0.426 | O 49% |
| 121 | 20.94 to 21.18 | 0.30 | 0.06 | 0.420 | O 47% |
| 122 | 21.55 to 21.93 | 0.31 | 0.03 | 0.398 | Si 56% |
| 123 | 21.89 to 22.16 | 0.24 | 0.02 | 0.389 | Si 57% |
| 124 | 22.28 to 22.79 | 0.23 | 0.01 | 0.373 | Si 62% |
| 125 | 22.78 to 23.02 | 0.24 | 0.01 | 0.363 | Si 66% |
| 126 | 23.20 to 23.60 | 0.28 | 0.02 | 0.348 | Si 67% |
| 127 | 23.78 to 23.96 | 0.35 | 0.07 | 0.335 | O 50% |
| 128 | 23.88 to 24.03 | 0.31 | 0.06 | 0.333 | Si 55% |
| 129 | 23.98 to 24.17 | 0.28 | 0.04 | 0.329 | Si 71% |
| 130 | 24.11 to 24.30 | 0.28 | 0.03 | 0.326 | Si 73% |
| 131 | 24.25 to 24.46 | 0.28 | 0.02 | 0.322 | Si 75% |
| 132 | 24.36 to 24.64 | 0.29 | 0.01 | 0.317 | Si 75% |
| 133 | 24.75 to 24.82 | 0.30 | 0.01 | 0.310 | Si 76% |
| 134 | 25.88 to 26.06 | 0.19 | 0.01 | 0.280 | O 84% |
| 135 | 26.10 to 26.21 | 0.21 | 0.01 | 0.275 | O 85% |
| 136 | 26.26 to 26.66 | 0.19 | 0.02 | 0.269 | O 84% |
| 137 | 27.40 to 28.06 | 0.44 | 0.02 | 0.242 | O 64% |
| 138 | 28.31 to 28.47 | 0.43 | 0.01 | 0.225 | O 65% |
| 139 | 28.82 to 28.90 | 0.35 | 0.01 | 0.215 | O 68% |
| 140 | 29.37 to 29.53 | −0.07 | 0.01 | 0.203 | O 75% |
| 141 | 29.65 to 29.77 | −0.05 | 0.01 | 0.198 | O 74% |
| 142 | 29.82 to 29.97 | 0.00 | 0.01 | 0.195 | O 74% |
| 143 | 30.04 to 30.21 | −0.07 | 0.03 | 0.191 | O 76% |
| 144 | 30.17 to 30.33 | −0.04 | 0.02 | 0.188 | O 75% |
| 145 | 30.33 to 30.63 | −0.04 | 0.04 | 0.184 | O 75% |
| 146 | 30.65 to 31.05 | −0.05 | 0.05 | 0.177 | O 76% |
| 147 | 31.00 to 31.25 | 0.06 | 0.06 | 0.173 | O 75% |
| 148 | 31.19 to 31.33 | 0.05 | 0.04 | 0.170 | O 76% |
| 149 | 31.72 to 31.97 | −0.05 | 0.02 | 0.161 | O 77% |
| 150 | 31.93 to 32.16 | −0.08 | 0.02 | 0.158 | O 79% |
| 151 | 32.03 to 32.35 | −0.07 | 0.01 | 0.154 | O 77% |
| 152 | 32.33 to 32.47 | −0.04 | 0.03 | 0.153 | O 77% |
| 153 | 32.40 to 32.62 | −0.09 | 0.02 | 0.151 | O 77% |
| 154 | 32.54 to 32.68 | −0.02 | 0.05 | 0.149 | O 77% |
| 155 | 32.66 to 32.80 | −0.03 | 0.04 | 0.148 | O 76% |
| 156 | 32.87 to 33.34 | −0.08 | 0.02 | 0.141 | O 78% |
| 157 | 33.34 to 33.70 | −0.03 | 0.03 | 0.136 | O 77% |
| 158 | 33.57 to 34.11 | −0.02 | 0.02 | 0.132 | O 78% |
| 159 | 34.09 to 34.27 | −0.12 | 0.01 | 0.127 | O 79% |
| 160 | 34.26 to 34.39 | −0.12 | 0.01 | 0.125 | O 80% |
| 161 | 34.34 to 34.56 | −0.11 | 0.02 | 0.124 | O 80% |
| 162 | 34.70 to 34.83 | −0.01 | 0.03 | 0.120 | O 82% |
| 163 | 34.82 to 35.00 | −0.06 | 0.05 | 0.118 | O 80% |
| 164 | 35.02 to 35.17 | 0.00 | 0.03 | 0.116 | O 81% |
| 165 | 35.11 to 35.30 | −0.03 | 0.04 | 0.114 | O 81% |
| 166 | 35.32 to 35.60 | −0.04 | 0.05 | 0.112 | O 79% |
| 167 | 35.38 to 35.78 | −0.02 | 0.04 | 0.109 | O 78% |
| 168 | 35.68 to 36.87 | 0.04 | 0.05 | 0.106 | O 75% |

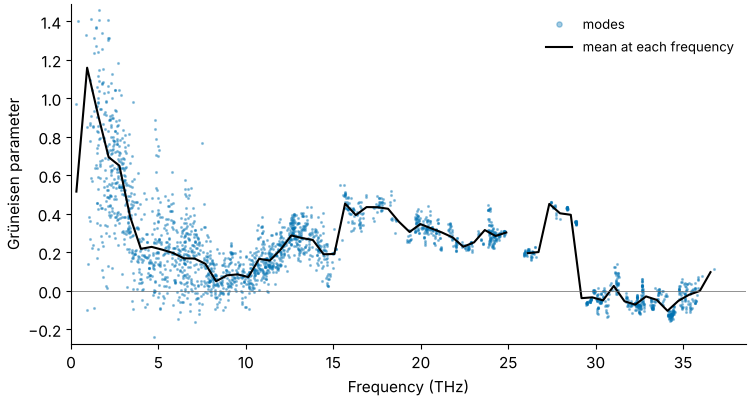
The volume Grüneisen parameters of 2,500 modes of ordering F2-19 picked at random from the mesh, of which 19 lie outside the plot. A positive one softens as the crystal swells. Modes with a negative one hold 8.6% of the heat capacity at 300 K.

#### Expansion to first order

Warming at a fixed cell builds up a thermal pressure, positive in compression, whose slope with temperature is Σ c·γᵢ/V over the modes, where c is a mode's heat capacity. Letting the cell yield turns that into α = S·Σ c·γ/V. At 300 K, Cv = 1.9330 k per atom and V = 15.166 Å³ per atom, so Cv/V = 1.7597 MPa/K.

| Direction | γ, weighted by heat capacity | Thermal pressure's slope (MPa/K) | α (10⁻⁶/K) |
| --- | --- | --- | --- |
| xx | 0.223 | 0.393 | 14.30 |
| yy | 0.532 | 0.936 | 18.39 |
| zz | 0.176 | 0.311 | −3.12 |
| yz | −0.219 | −0.386 | −27.09 |
| xz | 0.153 | 0.268 | 22.81 |
| xy | −0.017 | −0.030 | −5.71 |

The first three add up to a volume coefficient of 29.6×10⁻⁶/K, and the shears are engineering strains. The tensor's principal values are −12.8, 13.1, 29.3×10⁻⁶/K. Zero-point motion alone swells the static cell by 0.66% in volume. The heat capacity at constant pressure adds T·V·α·C·α, which is 0.0127 k per atom at 300 K.

| T (K) | γ = αBV/Cv | α along a (10⁻⁶/K) | along b | along c | α volume | Volume over the static one (%) | Cp (J/(K mol of atoms)) |
| --- | --- | --- | --- | --- | --- | --- | --- |
| 30 | 1.041 | 3.68 | 4.48 | 3.26 | 7.73 | 0.667 | 1.541 |
| 40 | 0.930 | 5.09 | 6.10 | 4.38 | 10.60 | 0.677 | 2.368 |
| 50 | 0.840 | 6.20 | 7.29 | 5.24 | 12.79 | 0.688 | 3.162 |
| 75 | 0.678 | 8.13 | 9.18 | 6.67 | 16.45 | 0.725 | 5.046 |
| 100 | 0.577 | 9.44 | 10.35 | 7.64 | 18.92 | 0.770 | 6.824 |
| 125 | 0.514 | 10.47 | 11.25 | 8.41 | 20.93 | 0.819 | 8.463 |
| 150 | 0.475 | 11.33 | 12.03 | 9.08 | 22.68 | 0.874 | 9.939 |
| 200 | 0.429 | 12.68 | 13.34 | 10.16 | 25.62 | 0.995 | 12.445 |
| 250 | 0.401 | 13.65 | 14.33 | 10.97 | 27.89 | 1.129 | 14.489 |
| 300 | 0.382 | 14.33 | 15.05 | 11.56 | 29.57 | 1.273 | 16.177 |
| 350 | 0.366 | 14.80 | 15.55 | 12.00 | 30.82 | 1.424 | 17.573 |
| 400 | 0.354 | 15.14 | 15.90 | 12.32 | 31.74 | 1.581 | 18.724 |
| 450 | 0.345 | 15.39 | 16.16 | 12.56 | 32.42 | 1.741 | 19.672 |
| 500 | 0.337 | 15.57 | 16.34 | 12.74 | 32.95 | 1.905 | 20.454 |
| 600 | 0.326 | 15.81 | 16.57 | 12.98 | 33.66 | 2.238 | 21.641 |
| 700 | 0.319 | 15.95 | 16.71 | 13.13 | 34.12 | 2.577 | 22.478 |
| 800 | 0.314 | 16.05 | 16.80 | 13.24 | 34.42 | 2.920 | 23.085 |
| 900 | 0.310 | 16.11 | 16.86 | 13.31 | 34.63 | 3.265 | 23.541 |
| 1000 | 0.307 | 16.16 | 16.90 | 13.36 | 34.79 | 3.612 | 23.893 |

Under 30 K the mesh is too coarse for the few modes that count.

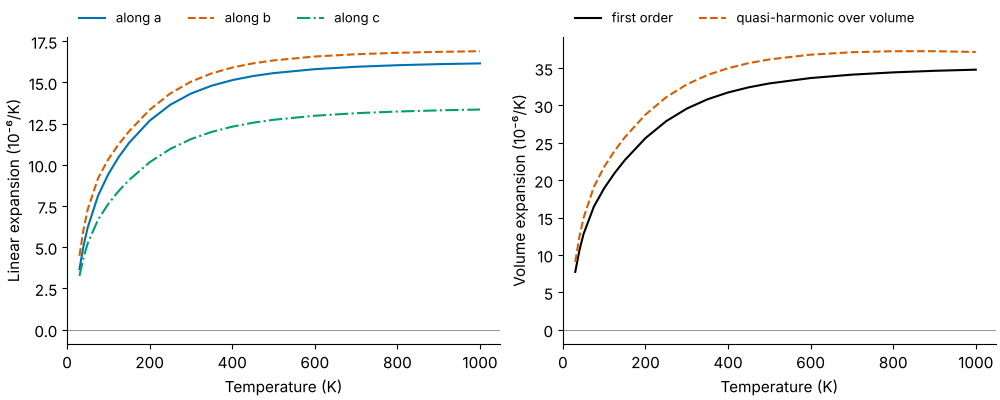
The coefficients of thermal expansion of ordering F2-19, along the conventional cell's axes to first order (left) and of its volume (right). The quasi-harmonic curve ends where its least free energy leaves the volumes in the fit, or at 1,000 K.

#### The quasi-harmonic approximation over volume

At each of these volumes the cell's shape and the atoms were relaxed in the static potential, and the phonons were calculated again. Energies are in meV per atom, the static one being measured from the static minimum.

| Change (%) | Volume (Å³/atom) | Static energy | Static pressure (GPa) | Lowest mode (THz) | Mean (THz) | Phonons' free energy at 0 K | 300 K | 600 K | 900 K | In the fit |
| --- | --- | --- | --- | --- | --- | --- | --- | --- | --- | --- |
| −3.5 | 14.635 | 1.38 | 0.856 | 0.28i | 15.009 | 93.11 | 67.32 | −8.26 | −117.68 | yes |
| −2.0 | 14.863 | 0.44 | 0.474 | 0.30i | 14.972 | 92.88 | 66.84 | −9.11 | −118.92 | yes |
| −1.0 | 15.014 | 0.11 | 0.232 | 0.31i | 14.948 | 92.73 | 66.55 | −9.62 | −119.66 | yes |
| 0.0 | 15.166 | 0.00 | 0.000 | 0.29i | 14.925 | 92.59 | 66.28 | −10.10 | −120.36 | yes |
| 1.0 | 15.318 | 0.11 | −0.221 | 0.28i | 14.902 | 92.45 | 66.00 | −10.59 | −121.08 | yes |
| 2.0 | 15.469 | 0.42 | −0.431 | 0.27i | 14.880 | 92.31 | 65.73 | −11.07 | −121.77 | yes |
| 3.5 | 15.697 | 1.24 | −0.722 | 0.24i | 14.847 | 92.11 | 65.32 | −11.79 | −122.83 | yes |
| 5.0 | 15.924 | 2.27 | −0.815 | 0.24i | 14.839 | 92.06 | 64.96 | −12.55 | −123.98 | yes |
| 7.0 | 16.228 | 4.12 | −1.148 | 0.25i | 14.802 | 91.82 | 64.66 | −13.01 | −124.64 | yes |
| 9.5 | 16.607 | 7.39 | −1.627 | 0.20i | 14.742 | 91.45 | 64.29 | −13.54 | −125.37 | no |

Modes that are imaginary or under 0.1 THz are left out of the sums, and take their entropy with them. So the fit uses the longest run of volumes round the static one in which a real lowest mode keeps a third of its frequency, the share that is left out changes by under 0.05%, the cell relaxed, and the results lie on smooth curves.

The static energy is fitted by a third-order Birch–Murnaghan curve, which gives the calculated pressures within 0.08 GPa, and the phonons' free energy by a parabola, which misses it at 300 K by at most 0.060 meV per atom. Their sum F is least at the equilibrium volume. There B = V·∂²F/∂V², α = (∂s/∂V)/B with s the entropy, and Cp = Cv + T·V·B·α².

| T (K) | Volume (Å³/atom) | B (GPa) | α volume (10⁻⁶/K) | The same to first order | Cp (J/(K mol of atoms)) |
| --- | --- | --- | --- | --- | --- |
| 0 | 15.2528 | 21.8 | 0.0 | 0.0 | 0.000 |
| 50 | 15.2579 | 21.8 | 14.9 | 12.8 | 3.173 |
| 75 | 15.2647 | 21.7 | 19.1 | 16.5 | 5.054 |
| 100 | 15.2723 | 21.6 | 21.8 | 18.9 | 6.829 |
| 125 | 15.2810 | 21.5 | 23.9 | 20.9 | 8.466 |
| 150 | 15.2906 | 21.5 | 25.7 | 22.7 | 9.940 |
| 200 | 15.3117 | 21.3 | 28.8 | 25.6 | 12.441 |
| 250 | 15.3344 | 21.1 | 31.1 | 27.9 | 14.477 |
| 300 | 15.3591 | 20.9 | 32.8 | 29.6 | 16.157 |
| 350 | 15.3849 | 20.8 | 34.1 | 30.8 | 17.544 |
| 400 | 15.4112 | 20.6 | 35.0 | 31.7 | 18.685 |
| 450 | 15.4387 | 20.4 | 35.7 | 32.4 | 19.623 |
| 500 | 15.4666 | 20.2 | 36.2 | 32.9 | 20.396 |
| 600 | 15.5231 | 19.9 | 36.8 | 33.7 | 21.564 |
| 700 | 15.5804 | 19.6 | 37.1 | 34.1 | 22.380 |
| 800 | 15.6385 | 19.3 | 37.3 | 34.4 | 22.968 |
| 900 | 15.6971 | 19.0 | 37.3 | 34.6 | 23.401 |
| 1000 | 15.7556 | 18.7 | 37.2 | 34.8 | 23.730 |

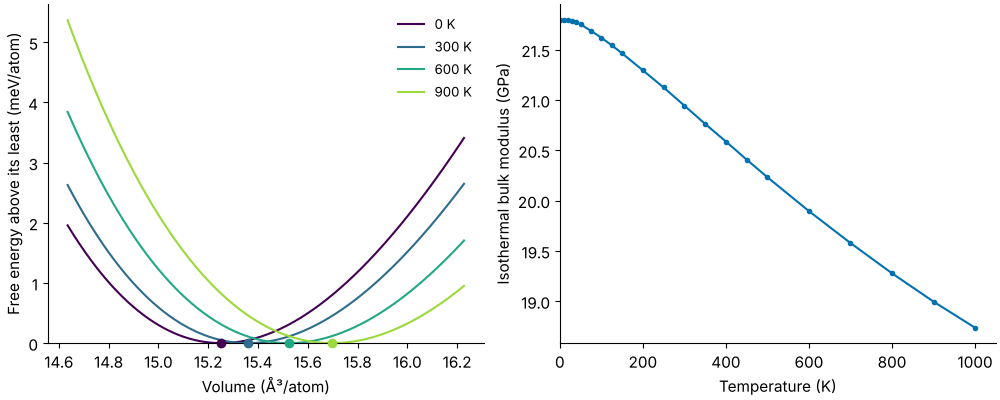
The fitted quasi-harmonic free energy of ordering F2-19 against volume, each curve measured from its own lowest value, with a dot on each minimum that lies inside the range (left). The bulk modulus is the curvature at the minimum (right).

#### Error bars

The first-order calculation was repeated with a supercell of 1176 atoms, a mesh of 6×6×4 and strains of ±1.0%. Its lowest mode is 0.53i THz. At 300 K the two runs give the following.

| Run | α along a (10⁻⁶/K) | along b | along c | α volume | γ = αBV/Cv | Static B (GPa) | Cp (J/(K mol of atoms)) | Entropy (J/(K mol of atoms)) |
| --- | --- | --- | --- | --- | --- | --- | --- | --- |
| Main | 14.33 | 15.05 | 11.56 | 29.57 | 0.38 | 22.71 | 16.18 | 17.56 |
| Repeated | 14.40 | 15.01 | 11.67 | 29.71 | 0.38 | 22.69 | 16.17 | 17.55 |

The fit over volume was repeated without an outer volume.

| Fit | B (GPa) | α volume (10⁻⁶/K) |
| --- | --- | --- |
| All volumes | 20.94 | 32.81 |
| Without the largest | 20.22 | 35.97 |

| Value | Source | Arithmetic | Change |
| --- | --- | --- | --- |
| Volume expansion, first order (10⁻⁶/K) | supercell, mesh and strain | 29.71 − 29.57 | 0.14 |
| Volume expansion, first order (10⁻⁶/K) | the two theories | 32.81 − 29.57 | 3.24 |
| Volume expansion, quasi-harmonic over volume (10⁻⁶/K) | the two theories | 29.57 − 32.81 | −3.24 |
| Volume expansion, quasi-harmonic over volume (10⁻⁶/K) | the fit's range | 35.97 − 32.81 | 3.16 |
| Grüneisen parameter, αBV/Cv | supercell, mesh and strain | 0.38 − 0.38 | 0.00 |
| Grüneisen parameter, αBV/Cv | the two theories | 3.24 × 0.0129, which is BV/Cv in 10⁶ K | 0.04 |
| Cp (J/(K mol of atoms)) | supercell, mesh and strain | 16.17 − 16.18 | −0.01 |
| Cp (J/(K mol of atoms)) | the expansion's bar | 2 × 3.24/55.24 × 0.11, which is Cp − Cv; 55.24 is the sum of the principal expansions without their signs | 0.01 |
| Vibrational entropy (J/(K mol of atoms)) | supercell, mesh and strain | 17.55 − 17.56 | −0.01 |
| Static bulk modulus (GPa) | supercell, mesh and strain | 22.69 − 22.71 | −0.02 |
| Bulk modulus, quasi-harmonic over volume (GPa) | the fit's range | 20.22 − 20.94 | −0.72 |

A value's bar is the root of the sum of the squares of its changes, and at least one in the last place that is printed.

### Ordering F2-123

The ordering (P1, 56 atoms) was taken from DFT and relaxed again in the learned potential, since phonons need a structure at rest in the forces that are used. Its volume went from 14.838 to 15.200 Å³ per atom, a change of 2.4%, and the furthest that an atom moved within the cell was 0.248 Å. The conventional cell is then a = 9.588, b = 9.836 and c = 11.203 Å, with α = 88.1°, β = 68.7° and γ = 61.4°.

The force constants come from moving each of the 56 atoms of the primitive cell by ±0.02 Å along three axes, in a supercell of 2800 atoms whose shortest repeat is 36.2 Å. On a mesh of 8×6×6 wave vectors, which avoids Γ, the frequencies reach 36.63 THz and average 14.93 THz. As interpolated, the lowest is imaginary, at 0.25i THz, and the 0.00% of the modes that are imaginary or under 0.1 THz are left out of every sum.

The softest interpolated modes were calculated again in supercells that hold their wave vectors, which are given in the conventional cell's reciprocal axes.

| q | Atoms in the supercell | Lowest mode as interpolated (THz) | Calculated directly (THz) |
| --- | --- | --- | --- |
| (−1/17, 1/17, −4/17) | 952 | 0.30i | 0.48 |
| (1/8, 0, 1/4) | 448 | 0.21i | 0.54 |

The mesh's modes are spread as follows, per atom of the crystal. Each mode is divided among the elements by their shares of its kinetic energy.

| Frequency (THz) | All | Sn | Ge | Si | O |
| --- | --- | --- | --- | --- | --- |
| 0.00 to 1.22 | 0.0362 | 0.0109 | 0.0057 | 0.0052 | 0.0143 |
| 1.22 to 2.44 | 0.2070 | 0.0688 | 0.0223 | 0.0249 | 0.0910 |
| 2.44 to 3.66 | 0.2050 | 0.0552 | 0.0225 | 0.0255 | 0.1018 |
| 3.66 to 4.88 | 0.1420 | 0.0307 | 0.0193 | 0.0199 | 0.0721 |
| 4.88 to 6.11 | 0.1376 | 0.0217 | 0.0201 | 0.0178 | 0.0780 |
| 6.11 to 7.33 | 0.1659 | 0.0100 | 0.0165 | 0.0229 | 0.1166 |
| 7.33 to 8.55 | 0.1445 | 0.0034 | 0.0162 | 0.0174 | 0.1075 |
| 8.55 to 9.77 | 0.1522 | 0.0024 | 0.0186 | 0.0178 | 0.1133 |
| 9.77 to 10.99 | 0.1553 | 0.0017 | 0.0107 | 0.0227 | 0.1201 |
| 10.99 to 12.21 | 0.1643 | 0.0023 | 0.0067 | 0.0246 | 0.1308 |
| 12.21 to 13.43 | 0.1890 | 0.0030 | 0.0065 | 0.0306 | 0.1489 |
| 13.43 to 14.65 | 0.1205 | 0.0019 | 0.0024 | 0.0287 | 0.0876 |
| 14.65 to 15.87 | 0.0440 | 0.0008 | 0.0017 | 0.0116 | 0.0300 |
| 15.87 to 17.10 | 0.0843 | 0.0006 | 0.0073 | 0.0216 | 0.0549 |
| 17.10 to 18.32 | 0.0584 | 0.0003 | 0.0071 | 0.0158 | 0.0353 |
| 18.32 to 19.54 | 0.0294 | 0.0001 | 0.0031 | 0.0106 | 0.0156 |
| 19.54 to 20.76 | 0.0849 | 0.0001 | 0.0089 | 0.0358 | 0.0401 |
| 20.76 to 21.98 | 0.0463 | 0.0001 | 0.0028 | 0.0234 | 0.0199 |
| 21.98 to 23.20 | 0.0575 | 0.0000 | 0.0018 | 0.0349 | 0.0208 |
| 23.20 to 24.42 | 0.1220 | 0.0001 | 0.0051 | 0.0666 | 0.0502 |
| 24.42 to 25.64 | 0.0464 | 0.0000 | 0.0002 | 0.0349 | 0.0113 |
| 25.64 to 26.86 | 0.0179 | 0.0000 | 0.0021 | 0.0005 | 0.0152 |
| 26.86 to 28.08 | 0.0534 | 0.0001 | 0.0032 | 0.0072 | 0.0429 |
| 28.08 to 29.31 | 0.0180 | 0.0000 | 0.0001 | 0.0061 | 0.0117 |
| 29.31 to 30.53 | 0.0589 | 0.0000 | 0.0012 | 0.0127 | 0.0450 |
| 30.53 to 31.75 | 0.1281 | 0.0001 | 0.0008 | 0.0330 | 0.0942 |
| 31.75 to 32.97 | 0.0996 | 0.0000 | 0.0004 | 0.0224 | 0.0768 |
| 32.97 to 34.19 | 0.0758 | 0.0000 | 0.0005 | 0.0151 | 0.0601 |
| 34.19 to 35.41 | 0.1208 | 0.0000 | 0.0004 | 0.0248 | 0.0956 |
| 35.41 to 36.63 | 0.0347 | 0.0000 | 0.0000 | 0.0078 | 0.0269 |

#### Heat capacity and entropy

With x = hν/kT, a mode adds k·x²eˣ/(eˣ − 1)² to the heat capacity, k[x/(eˣ − 1) − ln(1 − e⁻ˣ)] to the entropy, and hν/2 + kT ln(1 − e⁻ˣ) to the free energy. These are averaged over the mesh, and given per atom. The mean square frequency is 333.93 THz², which corresponds to a Debye temperature of (h/k)·√(5⟨ν²⟩/3) = 1132 K.

| T (K) | Free energy (meV) | Energy (meV) | Entropy (k) | Cv (k) | Cv (J/(g K)) |
| --- | --- | --- | --- | --- | --- |
| 0 | 92.63 | 92.63 | 0.0000 | 0.0000 | 0.0000 |
| 30 | 92.57 | 92.79 | 0.0844 | 0.1844 | 0.0512 |
| 40 | 92.47 | 92.99 | 0.1512 | 0.2844 | 0.0789 |
| 50 | 92.31 | 93.28 | 0.2250 | 0.3800 | 0.1054 |
| 75 | 91.61 | 94.34 | 0.4223 | 0.6057 | 0.1680 |
| 100 | 90.48 | 95.88 | 0.6259 | 0.8179 | 0.2269 |
| 125 | 88.91 | 97.85 | 0.8298 | 1.0133 | 0.2811 |
| 150 | 86.91 | 100.23 | 1.0304 | 1.1892 | 0.3299 |
| 200 | 81.63 | 106.02 | 1.4149 | 1.4879 | 0.4128 |
| 250 | 74.75 | 112.97 | 1.7739 | 1.7311 | 0.4802 |
| 300 | 66.38 | 120.87 | 2.1079 | 1.9317 | 0.5359 |
| 350 | 56.62 | 129.57 | 2.4185 | 2.0971 | 0.5818 |
| 400 | 45.57 | 138.90 | 2.7077 | 2.2330 | 0.6195 |
| 450 | 33.32 | 148.77 | 2.9773 | 2.3444 | 0.6504 |
| 500 | 19.94 | 159.08 | 3.2292 | 2.4358 | 0.6757 |
| 600 | −9.90 | 180.70 | 3.6863 | 2.5734 | 0.7139 |
| 700 | −43.44 | 203.31 | 4.0906 | 2.6689 | 0.7404 |
| 800 | −80.27 | 226.62 | 4.4516 | 2.7368 | 0.7592 |
| 900 | −120.06 | 250.42 | 4.7770 | 2.7864 | 0.7730 |
| 1000 | −162.52 | 274.60 | 5.0726 | 2.8236 | 0.7833 |

#### Stiffness

The cell was strained by ±0.6% in each of the six Voigt directions, with shears as engineering strains, and its atoms were relaxed each time. x, y and z are the Cartesian axes in which the conventional cell's unit vectors are a = (1.000, −0.001, 0.008), b = (0.480, 0.877, −0.003), c = (0.356, −0.155, 0.922). Stresses are in GPa, and positive in tension.

| Strain | xx | yy | zz | yz | xz | xy | Energy (meV/atom) | Largest shift (Å) |
| --- | --- | --- | --- | --- | --- | --- | --- | --- |
| +xx | 0.443 | −0.045 | 0.032 | 0.089 | 0.018 | 0.009 | 0.131 | 0.031 |
| −xx | −0.443 | 0.041 | −0.037 | −0.088 | −0.019 | −0.009 | 0.131 | 0.030 |
| +yy | −0.043 | 0.378 | 0.041 | −0.018 | −0.047 | 0.007 | 0.113 | 0.038 |
| −yy | 0.043 | −0.379 | −0.047 | 0.023 | 0.047 | −0.007 | 0.113 | 0.038 |
| +zz | 0.032 | 0.041 | 0.440 | −0.058 | 0.011 | −0.014 | 0.130 | 0.029 |
| −zz | −0.038 | −0.047 | −0.448 | 0.058 | −0.016 | 0.013 | 0.132 | 0.029 |
| +yz | 0.088 | −0.022 | −0.060 | 0.127 | 0.010 | −0.004 | 0.036 | 0.027 |
| −yz | −0.088 | 0.018 | 0.055 | −0.122 | −0.013 | 0.004 | 0.040 | 0.029 |
| +xz | 0.019 | −0.048 | 0.012 | 0.012 | 0.122 | 0.030 | 0.040 | 0.034 |
| −xz | −0.019 | 0.046 | −0.015 | −0.011 | −0.123 | −0.030 | 0.040 | 0.035 |
| +xy | 0.008 | 0.006 | −0.014 | −0.004 | 0.030 | 0.189 | 0.059 | 0.016 |
| −xy | −0.009 | −0.009 | 0.012 | 0.005 | −0.031 | −0.189 | 0.059 | 0.016 |

Each column of the stiffness is the difference between two such stresses over 0.012. So C₁₁ = (0.443 − (−0.443))/0.012 = 73.9 GPa. Making the matrix symmetric and giving it the relaxed structure's symmetry changes no entry by more than 0.1 GPa.

| C (GPa) | xx | yy | zz | yz | xz | xy |
| --- | --- | --- | --- | --- | --- | --- |
| xx | 73.9 | −7.2 | 5.8 | 14.7 | 3.1 | 1.5 |
| yy | −7.2 | 63.1 | 7.3 | −3.4 | −7.8 | 1.2 |
| zz | 5.8 | 7.3 | 74.0 | −9.6 | 2.2 | −2.2 |
| yz | 14.7 | −3.4 | −9.6 | 20.7 | 1.9 | −0.7 |
| xz | 3.1 | −7.8 | 2.2 | 1.9 | 20.5 | 5.0 |
| xy | 1.5 | 1.2 | −2.2 | −0.7 | 5.0 | 31.5 |

Its least eigenvalue is 13.9 GPa, so it resists every strain. Its inverse is the compliance S, and one over the sum of S's upper left nine entries is the static bulk modulus under even pressure, 24.0 GPa.

#### Grüneisen parameters

The force constants were calculated again in each of the twelve strained cells. A mode with eigenvector e and angular frequency ω then has γᵢ = −⟨e|∂D/∂εᵢ|e⟩/(2ω²) = −∂ln ω/∂εᵢ, where D is the dynamical matrix, and its volume parameter is the mean of γ along x, y and z. The optical modes at Γ are these. Modes within 0.005 THz share their mean. No separate long-range electric term is added to the phonons, so the splitting of longitudinal from transverse optical modes is missing at Γ and rough near it.

| Mode | THz | Mostly | γ xx | γ yy | γ zz | γ volume |
| --- | --- | --- | --- | --- | --- | --- |
| 4 | 0.85 | O 46% | −2.69 | −3.92 | 3.14 | −1.16 |
| 5 | 1.11 | O 58% | 1.76 | 0.95 | −2.53 | 0.06 |
| 6 | 1.22 | O 64% | 5.94 | 2.95 | 4.23 | 4.37 |
| 7 | 1.34 | O 59% | 2.61 | 3.81 | 1.78 | 2.73 |
| 8 | 1.45 | O 54% | −0.26 | 1.48 | 1.87 | 1.03 |
| 9 | 1.55 | O 54% | 0.64 | 2.46 | 1.09 | 1.40 |
| 10 | 1.77 | O 67% | 2.51 | 4.09 | 2.16 | 2.92 |
| 11 | 1.84 | O 47% | −0.20 | 1.42 | −1.13 | 0.03 |
| 12 | 2.07 | Sn 57% | 1.40 | 1.14 | 0.78 | 1.11 |
| 13 | 2.11 | O 45% | 2.03 | 1.51 | 1.42 | 1.65 |
| 14 | 2.21 | O 49% | 1.84 | 1.12 | 1.54 | 1.50 |
| 15 | 2.34 | O 44% | 0.33 | 1.73 | 0.10 | 0.72 |
| 16 | 2.45 | Sn 54% | 0.29 | 1.54 | 1.02 | 0.95 |
| 17 | 2.50 | Sn 50% | 0.33 | 1.69 | 1.12 | 1.05 |
| 18 | 2.64 | O 47% | 0.06 | 2.25 | −0.48 | 0.61 |
| 19 | 2.75 | O 47% | 0.46 | 1.45 | 1.10 | 1.00 |
| 20 | 2.84 | O 47% | 0.90 | 1.73 | 0.19 | 0.94 |
| 21 | 2.89 | O 41% | 0.74 | 1.38 | 0.26 | 0.79 |
| 22 | 3.00 | O 57% | 0.33 | 1.75 | −0.62 | 0.49 |
| 23 | 3.02 | O 40% | 0.53 | 1.09 | 0.51 | 0.71 |
| 24 | 3.17 | O 62% | 1.14 | 1.39 | 0.66 | 1.06 |
| 25 | 3.27 | O 66% | 0.33 | 0.33 | 1.39 | 0.69 |
| 26 | 3.45 | O 41% | 1.21 | 1.10 | 0.57 | 0.96 |
| 27 | 3.56 | O 66% | 0.13 | 1.10 | −0.56 | 0.22 |
| 28 | 3.80 | O 45% | 0.13 | 1.10 | 0.25 | 0.49 |
| 29 | 4.03 | Sn 46% | −0.08 | 0.06 | −0.26 | −0.09 |
| 30 | 4.58 | O 42% | 0.46 | 0.82 | 0.27 | 0.52 |
| 31 | 4.60 | O 38% | 0.17 | 0.16 | 0.11 | 0.15 |
| 32 | 4.71 | O 45% | 0.60 | 0.50 | 0.56 | 0.55 |
| 33 | 4.83 | O 49% | 0.10 | −0.23 | −0.02 | −0.05 |
| 34 | 4.94 | O 61% | 0.77 | 0.99 | 0.51 | 0.76 |
| 35 | 5.27 | O 52% | 0.24 | 0.47 | 0.06 | 0.26 |
| 36 | 5.36 | O 55% | 0.82 | 0.45 | 0.38 | 0.55 |
| 37 | 5.53 | O 50% | 0.71 | 0.15 | 0.79 | 0.55 |
| 38 | 5.74 | O 51% | 0.53 | 0.41 | 0.34 | 0.42 |
| 39 | 5.88 | O 72% | 0.02 | 0.54 | −0.25 | 0.11 |
| 40 | 6.11 | O 67% | −0.10 | 0.39 | −0.25 | 0.01 |
| 41 | 6.26 | O 72% | −0.15 | 0.41 | −0.57 | −0.10 |
| 42 | 6.35 | O 69% | 0.12 | 0.15 | −0.01 | 0.09 |
| 43 | 6.46 | O 65% | 0.18 | −0.01 | −0.12 | 0.02 |
| 44 | 6.64 | O 69% | 0.11 | 0.02 | −0.04 | 0.03 |
| 45 | 6.79 | O 69% | 0.10 | −0.07 | 0.03 | 0.02 |
| 46 | 6.89 | O 73% | 0.01 | −0.23 | −0.02 | −0.08 |
| 47 | 7.10 | O 65% | 0.32 | −0.25 | −0.05 | 0.00 |
| 48 | 7.18 | O 71% | −0.24 | 0.13 | −0.18 | −0.10 |
| 49 | 7.38 | O 72% | 0.18 | −0.01 | −0.14 | 0.01 |
| 50 | 7.46 | O 80% | 0.24 | 0.11 | 0.06 | 0.14 |
| 51 | 7.58 | O 66% | −0.04 | −0.07 | 0.10 | 0.00 |
| 52 | 7.73 | O 72% | −0.05 | 0.02 | 0.09 | 0.02 |
| 53 | 7.87 | O 76% | −0.06 | 0.02 | −0.05 | −0.03 |
| 54 | 8.00 | O 67% | 0.32 | 0.30 | 0.12 | 0.25 |
| 55 | 8.09 | O 79% | −0.14 | 0.01 | 0.01 | −0.04 |
| 56 | 8.38 | O 80% | −0.24 | 0.00 | −0.15 | −0.13 |
| 57 | 8.46 | O 75% | 0.06 | 0.04 | 0.22 | 0.11 |
| 58 | 8.56 | O 79% | 0.15 | −0.01 | 0.26 | 0.13 |
| 59 | 8.64 | O 75% | 0.10 | 0.19 | 0.18 | 0.16 |
| 60 | 8.67 | O 79% | 0.07 | 0.03 | −0.05 | 0.01 |
| 61 | 8.87 | O 71% | −0.18 | 0.06 | 0.26 | 0.04 |
| 62 | 9.01 | O 75% | 0.08 | 0.04 | 0.18 | 0.10 |
| 63 | 9.09 | O 68% | 0.37 | 0.20 | 0.16 | 0.24 |
| 64 | 9.13 | O 83% | 0.27 | 0.24 | 0.16 | 0.22 |
| 65 | 9.20 | O 69% | 0.25 | 0.35 | −0.08 | 0.17 |
| 66 | 9.40 | O 77% | 0.16 | 0.34 | 0.12 | 0.21 |
| 67 | 9.63 | O 74% | 0.06 | −0.09 | 0.10 | 0.02 |
| 68 | 9.83 | O 77% | 0.07 | 0.07 | 0.09 | 0.08 |
| 69 | 9.96 | O 72% | 0.05 | 0.26 | 0.21 | 0.18 |
| 70 | 10.09 | O 70% | 0.05 | 0.25 | 0.12 | 0.14 |
| 71 | 10.13 | O 73% | 0.38 | 0.12 | 0.36 | 0.29 |
| 72 | 10.34 | O 77% | 0.19 | 0.19 | 0.55 | 0.31 |
| 73 | 10.50 | O 72% | 0.07 | −0.19 | 0.15 | 0.01 |
| 74 | 10.64 | O 74% | 0.10 | 0.09 | 0.39 | 0.20 |
| 75 | 10.83 | O 78% | 0.16 | 0.17 | 0.38 | 0.24 |
| 76 | 10.97 | O 78% | 0.21 | 0.07 | 0.42 | 0.23 |
| 77 | 11.20 | O 81% | 0.20 | 0.25 | 0.14 | 0.20 |
| 78 | 11.24 | O 84% | −0.03 | 0.06 | 0.03 | 0.02 |
| 79 | 11.34 | O 71% | 0.02 | 0.11 | 0.31 | 0.15 |
| 80 | 11.44 | O 84% | 0.22 | 0.60 | 0.36 | 0.39 |
| 81 | 11.56 | O 80% | 0.01 | −0.27 | 0.54 | 0.09 |
| 82 | 11.70 | O 81% | 0.35 | 0.32 | 0.20 | 0.29 |
| 83 | 11.89 | O 80% | −0.16 | −0.30 | 0.36 | −0.04 |
| 84 | 11.97 | O 82% | 0.33 | 0.23 | 0.35 | 0.31 |
| 85 | 12.05 | O 82% | 0.36 | −0.05 | 0.37 | 0.23 |
| 86 | 12.35 | O 81% | 0.13 | −0.17 | 0.20 | 0.05 |
| 87 | 12.50 | O 77% | 0.20 | 0.51 | 0.34 | 0.35 |
| 88 | 12.51 | O 74% | 0.33 | 0.22 | 0.30 | 0.28 |
| 89 | 12.70 | O 77% | 0.25 | 0.56 | 0.06 | 0.29 |
| 90 | 12.82 | O 79% | 0.05 | 0.25 | 0.37 | 0.22 |
| 91 | 12.87 | O 76% | 0.12 | 0.30 | 0.11 | 0.18 |
| 92 | 12.98 | O 82% | 0.12 | 0.29 | 0.25 | 0.22 |
| 93 | 13.14 | O 80% | 0.35 | 0.47 | 0.22 | 0.35 |
| 94 | 13.29 | O 80% | 0.37 | 0.34 | 0.20 | 0.30 |
| 95 | 13.39 | O 85% | 0.25 | 0.49 | 0.15 | 0.30 |
| 96 | 13.44 | O 82% | 0.46 | 0.53 | 0.30 | 0.43 |
| 97 | 13.49 | O 73% | 0.15 | 0.49 | 0.06 | 0.23 |
| 98 | 13.83 | O 74% | 0.28 | 0.16 | 0.30 | 0.25 |
| 99 | 13.89 | O 68% | 0.26 | 0.14 | 0.27 | 0.22 |
| 100 | 14.33 | O 77% | 0.26 | 0.61 | 0.24 | 0.37 |
| 101 | 14.36 | O 68% | 0.09 | 0.01 | 0.27 | 0.12 |
| 102 | 14.43 | O 68% | 0.12 | 0.23 | 0.21 | 0.19 |
| 103 | 14.57 | O 74% | 0.33 | 0.41 | 0.27 | 0.34 |
| 104 | 14.88 | O 63% | 0.21 | 0.42 | 0.11 | 0.25 |
| 105 | 15.57 | O 69% | 0.57 | 0.79 | 0.25 | 0.54 |
| 106 | 15.84 | O 62% | 0.62 | 0.71 | 0.36 | 0.56 |
| 107 | 16.47 | O 69% | 0.45 | 0.30 | 0.22 | 0.32 |
| 108 | 16.53 | O 64% | 0.39 | 0.51 | 0.12 | 0.34 |
| 109 | 16.62 | O 62% | 0.22 | 0.58 | 0.22 | 0.34 |
| 110 | 17.32 | O 62% | 0.45 | 0.44 | 0.21 | 0.37 |
| 111 | 17.54 | O 59% | 0.51 | 0.55 | 0.24 | 0.43 |
| 112 | 17.92 | O 57% | 0.46 | 0.56 | 0.18 | 0.40 |
| 113 | 18.31 | O 54% | 0.31 | 0.76 | 0.24 | 0.44 |
| 114 | 19.35 | O 52% | 0.29 | 0.55 | 0.22 | 0.35 |
| 115 | 19.80 | O 49% | 0.30 | 0.48 | 0.34 | 0.38 |
| 116 | 19.84 | O 49% | 0.44 | 0.23 | 0.23 | 0.30 |
| 117 | 20.06 | Si 47% | 0.34 | 0.42 | 0.14 | 0.30 |
| 118 | 20.63 | O 47% | 0.25 | 0.48 | 0.34 | 0.36 |
| 119 | 20.80 | Si 48% | 0.42 | 0.31 | 0.24 | 0.32 |
| 120 | 21.18 | Si 49% | 0.30 | 0.52 | 0.24 | 0.36 |
| 121 | 21.49 | Si 50% | 0.29 | 0.42 | 0.27 | 0.33 |
| 122 | 22.02 | Si 56% | 0.41 | 0.38 | 0.07 | 0.29 |
| 123 | 22.50 | Si 59% | 0.21 | 0.44 | 0.21 | 0.29 |
| 124 | 22.86 | Si 59% | 0.42 | 0.37 | 0.21 | 0.33 |
| 125 | 23.08 | Si 70% | 0.24 | 0.30 | 0.12 | 0.22 |
| 126 | 23.48 | O 48% | 0.16 | 0.27 | 0.53 | 0.32 |
| 127 | 23.63 | Si 54% | 0.33 | 0.26 | 0.48 | 0.36 |
| 128 | 23.73 | O 78% | 0.22 | 0.16 | 0.89 | 0.42 |
| 129 | 23.85 | Si 55% | 0.34 | 0.27 | 0.34 | 0.31 |
| 130 | 24.11 | Si 72% | 0.22 | 0.36 | 0.15 | 0.24 |
| 131 | 24.23 | Si 77% | 0.25 | 0.36 | 0.06 | 0.22 |
| 132 | 24.33 | Si 78% | 0.28 | 0.22 | 0.17 | 0.22 |
| 133 | 24.57 | Si 75% | 0.22 | 0.45 | 0.22 | 0.30 |
| 134 | 24.92 | Si 76% | 0.22 | 0.46 | 0.27 | 0.32 |
| 135 | 25.97 | O 86% | −0.16 | −0.18 | 0.20 | −0.05 |
| 136 | 26.94 | O 88% | 0.05 | −0.11 | 0.29 | 0.08 |
| 137 | 27.65 | O 87% | −0.05 | 0.07 | 0.16 | 0.06 |
| 138 | 27.93 | O 66% | 0.26 | 0.17 | 0.81 | 0.41 |
| 139 | 28.32 | O 65% | 0.31 | 0.16 | 0.84 | 0.44 |
| 140 | 29.70 | O 75% | −0.08 | −0.14 | 0.07 | −0.05 |
| 141 | 30.20 | O 78% | −0.11 | 0.01 | −0.05 | −0.05 |
| 142 | 30.38 | O 78% | −0.06 | −0.05 | −0.09 | −0.06 |
| 143 | 30.52 | O 76% | −0.01 | −0.08 | 0.04 | −0.02 |
| 144 | 30.59 | O 76% | 0.03 | 0.00 | −0.07 | −0.01 |
| 145 | 30.78 | O 73% | 0.32 | −0.21 | 0.41 | 0.17 |
| 146 | 31.07 | O 66% | 0.29 | −0.07 | 0.44 | 0.22 |
| 147 | 31.11 | O 71% | 0.19 | −0.15 | 0.34 | 0.13 |
| 148 | 31.52 | O 76% | 0.21 | −0.07 | −0.10 | 0.01 |
| 149 | 31.70 | O 76% | 0.01 | −0.16 | −0.02 | −0.05 |
| 150 | 31.78 | O 76% | 0.02 | −0.15 | 0.01 | −0.04 |
| 151 | 31.86 | O 76% | −0.07 | −0.18 | 0.02 | −0.08 |
| 152 | 32.06 | O 76% | 0.07 | −0.01 | −0.05 | 0.00 |
| 153 | 32.13 | O 78% | −0.11 | −0.08 | −0.07 | −0.09 |
| 154 | 32.33 | O 76% | 0.05 | −0.11 | 0.07 | 0.00 |
| 155 | 32.52 | O 77% | 0.25 | −0.08 | 0.05 | 0.07 |
| 156 | 32.75 | O 79% | −0.04 | −0.13 | −0.07 | −0.08 |
| 157 | 33.25 | O 79% | −0.01 | −0.11 | −0.10 | −0.08 |
| 158 | 33.58 | O 80% | 0.07 | −0.18 | −0.07 | −0.06 |
| 159 | 33.76 | O 79% | 0.01 | −0.11 | −0.05 | −0.05 |
| 160 | 34.05 | O 81% | −0.13 | −0.27 | −0.18 | −0.19 |
| 161 | 34.30 | O 80% | 0.03 | −0.24 | 0.12 | −0.03 |
| 162 | 34.46 | O 79% | 0.01 | −0.22 | −0.10 | −0.10 |
| 163 | 34.65 | O 78% | −0.05 | −0.19 | 0.03 | −0.07 |
| 164 | 34.96 | O 80% | −0.17 | −0.03 | −0.05 | −0.09 |
| 165 | 35.02 | O 78% | 0.07 | −0.09 | 0.04 | 0.01 |
| 166 | 35.06 | O 80% | 0.12 | −0.12 | −0.13 | −0.04 |
| 167 | 35.32 | O 81% | 0.12 | −0.03 | 0.18 | 0.09 |
| 168 | 35.70 | O 80% | 0.05 | −0.09 | 0.09 | 0.02 |

Over the whole mesh, with the branches numbered by frequency at each wave vector:

| Branch | Range (THz) | Mean γ | Its standard deviation | Heat capacity at 300 K (k) | Mostly |
| --- | --- | --- | --- | --- | --- |
| 1 | 0.25i to 1.37 | 0.79 | 0.90 | 0.991 | O 39% |
| 2 | 0.32 to 1.47 | 1.04 | 0.63 | 0.997 | O 38% |
| 3 | 0.47 to 1.59 | 0.98 | 0.51 | 0.996 | O 39% |
| 4 | 0.92 to 1.70 | 0.98 | 0.60 | 0.996 | O 41% |
| 5 | 1.16 to 1.79 | 0.93 | 0.60 | 0.995 | O 43% |
| 6 | 1.25 to 1.93 | 0.92 | 0.56 | 0.994 | O 42% |
| 7 | 1.37 to 2.00 | 0.76 | 0.47 | 0.993 | O 43% |
| 8 | 1.46 to 2.11 | 0.74 | 0.39 | 0.993 | O 42% |
| 9 | 1.54 to 2.21 | 0.80 | 0.30 | 0.992 | O 45% |
| 10 | 1.67 to 2.34 | 0.80 | 0.41 | 0.991 | O 46% |
| 11 | 1.82 to 2.41 | 0.77 | 0.37 | 0.990 | O 46% |
| 12 | 1.92 to 2.56 | 0.73 | 0.26 | 0.989 | O 47% |
| 13 | 2.03 to 2.61 | 0.72 | 0.28 | 0.988 | O 48% |
| 14 | 2.09 to 2.66 | 0.65 | 0.29 | 0.987 | O 46% |
| 15 | 2.23 to 2.73 | 0.66 | 0.23 | 0.986 | O 46% |
| 16 | 2.32 to 2.83 | 0.72 | 0.28 | 0.985 | O 46% |
| 17 | 2.46 to 3.00 | 0.67 | 0.24 | 0.984 | O 45% |
| 18 | 2.58 to 3.09 | 0.58 | 0.23 | 0.983 | O 47% |
| 19 | 2.67 to 3.17 | 0.53 | 0.23 | 0.982 | O 49% |
| 20 | 2.71 to 3.33 | 0.50 | 0.24 | 0.981 | O 49% |
| 21 | 2.77 to 3.47 | 0.51 | 0.20 | 0.980 | O 50% |
| 22 | 2.85 to 3.58 | 0.40 | 0.19 | 0.978 | O 52% |
| 23 | 3.02 to 3.66 | 0.32 | 0.16 | 0.977 | O 56% |
| 24 | 3.16 to 3.76 | 0.33 | 0.22 | 0.975 | O 55% |
| 25 | 3.24 to 3.83 | 0.32 | 0.20 | 0.973 | O 54% |
| 26 | 3.39 to 4.03 | 0.25 | 0.23 | 0.971 | O 55% |
| 27 | 3.57 to 4.09 | 0.17 | 0.17 | 0.969 | O 55% |
| 28 | 3.81 to 4.22 | 0.16 | 0.16 | 0.967 | O 53% |
| 29 | 4.02 to 4.33 | 0.16 | 0.16 | 0.964 | O 51% |
| 30 | 4.13 to 4.55 | 0.19 | 0.16 | 0.961 | O 49% |
| 31 | 4.33 to 4.67 | 0.16 | 0.12 | 0.958 | O 46% |
| 32 | 4.48 to 4.83 | 0.28 | 0.22 | 0.956 | O 48% |
| 33 | 4.61 to 5.10 | 0.29 | 0.25 | 0.952 | O 50% |
| 34 | 4.72 to 5.19 | 0.23 | 0.14 | 0.949 | O 48% |
| 35 | 4.86 to 5.32 | 0.23 | 0.13 | 0.946 | O 50% |
| 36 | 5.07 to 5.55 | 0.24 | 0.18 | 0.943 | O 54% |
| 37 | 5.17 to 5.66 | 0.30 | 0.16 | 0.939 | O 55% |
| 38 | 5.33 to 5.81 | 0.32 | 0.18 | 0.936 | O 60% |
| 39 | 5.47 to 5.91 | 0.23 | 0.17 | 0.933 | O 61% |
| 40 | 5.66 to 6.11 | 0.21 | 0.16 | 0.929 | O 61% |
| 41 | 5.89 to 6.34 | 0.14 | 0.15 | 0.925 | O 66% |
| 42 | 5.94 to 6.47 | 0.17 | 0.16 | 0.922 | O 68% |
| 43 | 6.16 to 6.59 | 0.16 | 0.16 | 0.919 | O 68% |
| 44 | 6.21 to 6.69 | 0.13 | 0.12 | 0.916 | O 68% |
| 45 | 6.30 to 6.79 | 0.15 | 0.15 | 0.913 | O 69% |
| 46 | 6.50 to 6.96 | 0.09 | 0.11 | 0.910 | O 68% |
| 47 | 6.58 to 7.12 | 0.14 | 0.11 | 0.907 | O 72% |
| 48 | 6.73 to 7.30 | 0.19 | 0.12 | 0.903 | O 72% |
| 49 | 6.91 to 7.41 | 0.24 | 0.16 | 0.899 | O 75% |
| 50 | 6.98 to 7.53 | 0.21 | 0.12 | 0.895 | O 74% |
| 51 | 7.16 to 7.63 | 0.20 | 0.16 | 0.892 | O 73% |
| 52 | 7.34 to 7.73 | 0.22 | 0.17 | 0.888 | O 74% |
| 53 | 7.47 to 7.93 | 0.15 | 0.09 | 0.883 | O 75% |
| 54 | 7.63 to 8.04 | 0.15 | 0.11 | 0.878 | O 75% |
| 55 | 7.83 to 8.14 | 0.12 | 0.07 | 0.874 | O 74% |
| 56 | 7.99 to 8.35 | 0.08 | 0.09 | 0.870 | O 74% |
| 57 | 8.11 to 8.44 | 0.10 | 0.09 | 0.866 | O 75% |
| 58 | 8.19 to 8.66 | 0.11 | 0.10 | 0.861 | O 75% |
| 59 | 8.43 to 8.79 | 0.12 | 0.10 | 0.856 | O 73% |
| 60 | 8.57 to 8.87 | 0.15 | 0.09 | 0.852 | O 74% |
| 61 | 8.76 to 9.07 | 0.14 | 0.09 | 0.847 | O 74% |
| 62 | 8.91 to 9.21 | 0.11 | 0.08 | 0.843 | O 74% |
| 63 | 9.03 to 9.41 | 0.12 | 0.07 | 0.838 | O 76% |
| 64 | 9.12 to 9.47 | 0.14 | 0.08 | 0.834 | O 75% |
| 65 | 9.25 to 9.60 | 0.10 | 0.07 | 0.830 | O 74% |
| 66 | 9.36 to 9.73 | 0.11 | 0.07 | 0.826 | O 75% |
| 67 | 9.57 to 9.85 | 0.10 | 0.06 | 0.821 | O 76% |
| 68 | 9.76 to 10.00 | 0.10 | 0.07 | 0.816 | O 77% |
| 69 | 9.89 to 10.11 | 0.10 | 0.07 | 0.811 | O 77% |
| 70 | 10.02 to 10.33 | 0.08 | 0.05 | 0.806 | O 76% |
| 71 | 10.19 to 10.42 | 0.16 | 0.05 | 0.801 | O 75% |
| 72 | 10.29 to 10.57 | 0.19 | 0.05 | 0.798 | O 76% |
| 73 | 10.47 to 10.71 | 0.18 | 0.05 | 0.792 | O 79% |
| 74 | 10.60 to 10.82 | 0.19 | 0.06 | 0.787 | O 80% |
| 75 | 10.76 to 10.98 | 0.22 | 0.06 | 0.782 | O 79% |
| 76 | 10.91 to 11.13 | 0.23 | 0.05 | 0.777 | O 79% |
| 77 | 11.06 to 11.25 | 0.20 | 0.07 | 0.773 | O 79% |
| 78 | 11.18 to 11.37 | 0.18 | 0.06 | 0.768 | O 80% |
| 79 | 11.31 to 11.48 | 0.20 | 0.04 | 0.764 | O 80% |
| 80 | 11.40 to 11.61 | 0.18 | 0.06 | 0.759 | O 79% |
| 81 | 11.57 to 11.75 | 0.17 | 0.05 | 0.754 | O 81% |
| 82 | 11.65 to 11.92 | 0.21 | 0.06 | 0.750 | O 80% |
| 83 | 11.75 to 12.07 | 0.16 | 0.06 | 0.745 | O 79% |
| 84 | 11.92 to 12.15 | 0.15 | 0.06 | 0.740 | O 79% |
| 85 | 12.06 to 12.28 | 0.22 | 0.09 | 0.735 | O 80% |
| 86 | 12.26 to 12.42 | 0.24 | 0.08 | 0.730 | O 79% |
| 87 | 12.33 to 12.55 | 0.22 | 0.07 | 0.726 | O 78% |
| 88 | 12.50 to 12.69 | 0.21 | 0.06 | 0.721 | O 78% |
| 89 | 12.61 to 12.80 | 0.20 | 0.06 | 0.717 | O 78% |
| 90 | 12.74 to 12.92 | 0.25 | 0.05 | 0.713 | O 79% |
| 91 | 12.84 to 13.02 | 0.26 | 0.05 | 0.709 | O 79% |
| 92 | 12.95 to 13.10 | 0.31 | 0.05 | 0.705 | O 80% |
| 93 | 13.09 to 13.22 | 0.34 | 0.05 | 0.700 | O 79% |
| 94 | 13.21 to 13.37 | 0.31 | 0.05 | 0.696 | O 78% |
| 95 | 13.31 to 13.45 | 0.32 | 0.05 | 0.692 | O 79% |
| 96 | 13.40 to 13.59 | 0.31 | 0.06 | 0.689 | O 80% |
| 97 | 13.51 to 13.74 | 0.25 | 0.05 | 0.683 | O 74% |
| 98 | 13.67 to 14.03 | 0.28 | 0.07 | 0.676 | O 73% |
| 99 | 13.86 to 14.17 | 0.21 | 0.05 | 0.668 | O 71% |
| 100 | 14.15 to 14.34 | 0.25 | 0.08 | 0.660 | O 70% |
| 101 | 14.32 to 14.50 | 0.22 | 0.06 | 0.654 | O 69% |
| 102 | 14.44 to 14.74 | 0.18 | 0.05 | 0.648 | O 71% |
| 103 | 14.57 to 15.05 | 0.15 | 0.07 | 0.640 | O 70% |
| 104 | 14.98 to 15.53 | 0.23 | 0.08 | 0.622 | O 67% |
| 105 | 15.55 to 16.10 | 0.48 | 0.06 | 0.599 | O 68% |
| 106 | 15.86 to 16.28 | 0.47 | 0.07 | 0.591 | O 65% |
| 107 | 16.15 to 16.49 | 0.41 | 0.06 | 0.583 | O 66% |
| 108 | 16.49 to 16.76 | 0.42 | 0.05 | 0.573 | O 64% |
| 109 | 16.60 to 16.97 | 0.42 | 0.08 | 0.567 | O 64% |
| 110 | 17.04 to 17.33 | 0.40 | 0.04 | 0.552 | O 63% |
| 111 | 17.32 to 17.64 | 0.41 | 0.05 | 0.540 | O 61% |
| 112 | 17.70 to 18.06 | 0.39 | 0.02 | 0.527 | O 58% |
| 113 | 18.21 to 18.44 | 0.41 | 0.02 | 0.511 | O 55% |
| 114 | 19.30 to 19.49 | 0.33 | 0.01 | 0.474 | O 52% |
| 115 | 19.72 to 19.89 | 0.38 | 0.01 | 0.461 | O 48% |
| 116 | 19.85 to 20.08 | 0.31 | 0.02 | 0.455 | O 46% |
| 117 | 19.99 to 20.21 | 0.31 | 0.02 | 0.450 | O 48% |
| 118 | 20.28 to 20.64 | 0.36 | 0.01 | 0.439 | O 47% |
| 119 | 20.42 to 20.84 | 0.34 | 0.01 | 0.432 | O 47% |
| 120 | 20.99 to 21.39 | 0.35 | 0.01 | 0.415 | Si 50% |
| 121 | 21.23 to 21.60 | 0.32 | 0.02 | 0.407 | Si 51% |
| 122 | 21.76 to 22.14 | 0.26 | 0.02 | 0.390 | Si 56% |
| 123 | 22.40 to 22.62 | 0.29 | 0.02 | 0.374 | Si 60% |
| 124 | 22.63 to 22.89 | 0.31 | 0.01 | 0.366 | Si 61% |
| 125 | 22.97 to 23.33 | 0.26 | 0.02 | 0.354 | Si 67% |
| 126 | 23.45 to 23.60 | 0.29 | 0.03 | 0.345 | Si 63% |
| 127 | 23.63 to 23.76 | 0.43 | 0.03 | 0.340 | O 68% |
| 128 | 23.71 to 23.91 | 0.39 | 0.05 | 0.337 | O 61% |
| 129 | 23.82 to 24.09 | 0.31 | 0.04 | 0.332 | Si 58% |
| 130 | 23.97 to 24.23 | 0.29 | 0.05 | 0.328 | Si 65% |
| 131 | 24.22 to 24.40 | 0.24 | 0.03 | 0.323 | Si 74% |
| 132 | 24.33 to 24.54 | 0.23 | 0.01 | 0.319 | Si 76% |
| 133 | 24.58 to 24.78 | 0.29 | 0.01 | 0.312 | Si 75% |
| 134 | 24.88 to 24.95 | 0.32 | 0.01 | 0.306 | Si 75% |
| 135 | 25.93 to 26.16 | −0.05 | 0.01 | 0.278 | O 85% |
| 136 | 26.94 to 27.08 | 0.06 | 0.02 | 0.255 | O 87% |
| 137 | 27.62 to 27.81 | 0.07 | 0.04 | 0.239 | O 86% |
| 138 | 27.90 to 28.09 | 0.40 | 0.04 | 0.233 | O 67% |
| 139 | 28.30 to 28.49 | 0.44 | 0.01 | 0.225 | O 65% |
| 140 | 29.71 to 29.92 | −0.04 | 0.01 | 0.196 | O 75% |
| 141 | 30.16 to 30.20 | −0.05 | 0.00 | 0.190 | O 78% |
| 142 | 30.36 to 30.50 | 0.00 | 0.04 | 0.185 | O 77% |
| 143 | 30.48 to 30.65 | −0.02 | 0.04 | 0.183 | O 76% |
| 144 | 30.58 to 30.87 | 0.04 | 0.04 | 0.180 | O 74% |
| 145 | 30.81 to 31.07 | 0.13 | 0.02 | 0.176 | O 72% |
| 146 | 31.05 to 31.21 | 0.18 | 0.03 | 0.173 | O 68% |
| 147 | 31.13 to 31.39 | 0.12 | 0.02 | 0.170 | O 71% |
| 148 | 31.47 to 31.65 | −0.02 | 0.03 | 0.165 | O 77% |
| 149 | 31.64 to 31.73 | −0.04 | 0.03 | 0.164 | O 76% |
| 150 | 31.71 to 31.87 | −0.04 | 0.02 | 0.163 | O 76% |
| 151 | 31.85 to 32.05 | −0.06 | 0.05 | 0.159 | O 76% |
| 152 | 32.00 to 32.16 | −0.07 | 0.02 | 0.158 | O 78% |
| 153 | 32.14 to 32.34 | 0.00 | 0.02 | 0.154 | O 76% |
| 154 | 32.35 to 32.56 | 0.05 | 0.03 | 0.151 | O 77% |
| 155 | 32.52 to 32.92 | −0.07 | 0.05 | 0.148 | O 79% |
| 156 | 32.78 to 33.20 | −0.09 | 0.02 | 0.142 | O 79% |
| 157 | 33.25 to 33.55 | −0.06 | 0.01 | 0.137 | O 79% |
| 158 | 33.57 to 33.84 | −0.06 | 0.02 | 0.133 | O 79% |
| 159 | 33.72 to 34.09 | −0.08 | 0.04 | 0.131 | O 80% |
| 160 | 34.05 to 34.31 | −0.12 | 0.05 | 0.127 | O 79% |
| 161 | 34.29 to 34.54 | −0.09 | 0.03 | 0.124 | O 80% |
| 162 | 34.43 to 34.68 | −0.08 | 0.03 | 0.122 | O 79% |
| 163 | 34.60 to 34.81 | −0.04 | 0.03 | 0.121 | O 79% |
| 164 | 34.79 to 34.98 | −0.11 | 0.03 | 0.119 | O 79% |
| 165 | 34.87 to 35.18 | −0.03 | 0.03 | 0.117 | O 79% |
| 166 | 35.07 to 35.40 | 0.04 | 0.02 | 0.114 | O 78% |
| 167 | 35.34 to 35.70 | 0.05 | 0.03 | 0.110 | O 78% |
| 168 | 35.71 to 36.63 | 0.05 | 0.03 | 0.106 | O 77% |

#### Expansion to first order

Warming at a fixed cell builds up a thermal pressure, positive in compression, whose slope with temperature is Σ c·γᵢ/V over the modes, where c is a mode's heat capacity. Letting the cell yield turns that into α = S·Σ c·γ/V. At 300 K, Cv = 1.9317 k per atom and V = 15.200 Å³ per atom, so Cv/V = 1.7546 MPa/K.

| Direction | γ, weighted by heat capacity | Thermal pressure's slope (MPa/K) | α (10⁻⁶/K) |
| --- | --- | --- | --- |
| xx | 0.248 | 0.435 | 11.28 |
| yy | 0.453 | 0.795 | 14.52 |
| zz | 0.244 | 0.427 | −0.04 |
| yz | −0.183 | −0.320 | −22.56 |
| xz | 0.083 | 0.146 | 14.22 |
| xy | −0.012 | −0.021 | −4.54 |

The first three add up to a volume coefficient of 25.8×10⁻⁶/K, and the shears are engineering strains. The tensor's principal values are −7.7, 10.1, 23.3×10⁻⁶/K. Zero-point motion alone swells the static cell by 0.65% in volume. The heat capacity at constant pressure adds T·V·α·C·α, which is 0.0085 k per atom at 300 K.

| T (K) | γ = αBV/Cv | α along a (10⁻⁶/K) | along b | along c | α volume | Volume over the static one (%) | Cp (J/(K mol of atoms)) |
| --- | --- | --- | --- | --- | --- | --- | --- |
| 30 | 0.867 | 2.59 | 3.17 | 2.24 | 6.05 | 0.658 | 1.534 |
| 40 | 0.785 | 3.69 | 4.44 | 3.13 | 8.45 | 0.665 | 2.366 |
| 50 | 0.716 | 4.56 | 5.38 | 3.83 | 10.29 | 0.674 | 3.162 |
| 75 | 0.587 | 6.13 | 6.87 | 5.06 | 13.46 | 0.704 | 5.042 |
| 100 | 0.507 | 7.23 | 7.82 | 5.97 | 15.70 | 0.741 | 6.811 |
| 125 | 0.458 | 8.09 | 8.57 | 6.72 | 17.55 | 0.783 | 8.441 |
| 150 | 0.426 | 8.82 | 9.24 | 7.39 | 19.20 | 0.829 | 9.910 |
| 200 | 0.390 | 9.96 | 10.38 | 8.47 | 21.98 | 0.932 | 12.408 |
| 250 | 0.368 | 10.79 | 11.26 | 9.28 | 24.14 | 1.047 | 14.447 |
| 300 | 0.352 | 11.40 | 11.90 | 9.87 | 25.77 | 1.172 | 16.132 |
| 350 | 0.340 | 11.84 | 12.37 | 10.30 | 26.98 | 1.304 | 17.524 |
| 400 | 0.330 | 12.16 | 12.70 | 10.62 | 27.89 | 1.442 | 18.671 |
| 450 | 0.322 | 12.40 | 12.95 | 10.86 | 28.57 | 1.583 | 19.614 |
| 500 | 0.316 | 12.58 | 13.13 | 11.03 | 29.10 | 1.727 | 20.391 |
| 600 | 0.306 | 12.83 | 13.37 | 11.28 | 29.83 | 2.022 | 21.568 |
| 700 | 0.300 | 12.99 | 13.52 | 11.43 | 30.30 | 2.323 | 22.394 |
| 800 | 0.295 | 13.09 | 13.61 | 11.53 | 30.61 | 2.627 | 22.990 |
| 900 | 0.292 | 13.17 | 13.67 | 11.60 | 30.84 | 2.935 | 23.435 |
| 1000 | 0.290 | 13.22 | 13.72 | 11.65 | 31.00 | 3.244 | 23.775 |

Under 30 K the mesh is too coarse for the few modes that count.

#### The quasi-harmonic approximation over volume

At each of these volumes the cell's shape and the atoms were relaxed in the static potential, and the phonons were calculated again. Energies are in meV per atom, the static one being measured from the static minimum.

| Change (%) | Volume (Å³/atom) | Static energy | Static pressure (GPa) | Lowest mode (THz) | Mean (THz) | Phonons' free energy at 0 K | 300 K | 600 K | 900 K | In the fit |
| --- | --- | --- | --- | --- | --- | --- | --- | --- | --- | --- |
| −3.5 | 14.668 | 1.47 | 0.901 | 0.29i | 15.018 | 93.17 | 67.37 | −8.18 | −117.56 | yes |
| −2.0 | 14.896 | 0.47 | 0.502 | 0.28i | 14.981 | 92.94 | 66.93 | −8.95 | −118.68 | yes |
| −1.0 | 15.048 | 0.12 | 0.246 | 0.26i | 14.956 | 92.78 | 66.65 | −9.43 | −119.38 | yes |
| 0.0 | 15.200 | 0.00 | 0.000 | 0.25i | 14.932 | 92.63 | 66.39 | −9.89 | −120.05 | yes |
| 1.0 | 15.352 | 0.11 | −0.233 | 0.24i | 14.908 | 92.48 | 66.12 | −10.35 | −120.72 | yes |
| 2.0 | 15.504 | 0.44 | −0.454 | 0.23i | 14.885 | 92.34 | 65.86 | −10.80 | −121.38 | yes |
| 3.5 | 15.732 | 1.31 | −0.763 | 0.21i | 14.850 | 92.12 | 65.46 | −11.49 | −122.38 | yes |
| 5.0 | 15.960 | 2.60 | −1.040 | 0.20i | 14.816 | 91.91 | 65.04 | −12.23 | −123.46 | yes |
| 7.0 | 16.264 | 4.78 | −1.268 | 0.20i | 14.786 | 91.72 | 64.57 | −13.11 | −124.76 | yes |
| 9.5 | 16.644 | 7.77 | −1.623 | 0.23i | 14.747 | 91.48 | 64.33 | −13.45 | −125.23 | no |

Modes that are imaginary or under 0.1 THz are left out of the sums, and take their entropy with them. So the fit uses the longest run of volumes round the static one in which a real lowest mode keeps a third of its frequency, the share that is left out changes by under 0.05%, the cell relaxed, and the results lie on smooth curves.

The static energy is fitted by a third-order Birch–Murnaghan curve, which gives the calculated pressures within 0.06 GPa, and the phonons' free energy by a parabola, which misses it at 300 K by at most 0.024 meV per atom. Their sum F is least at the equilibrium volume. There B = V·∂²F/∂V², α = (∂s/∂V)/B with s the entropy, and Cp = Cv + T·V·B·α².

| T (K) | Volume (Å³/atom) | B (GPa) | α volume (10⁻⁶/K) | The same to first order | Cp (J/(K mol of atoms)) |
| --- | --- | --- | --- | --- | --- |
| 0 | 15.2938 | 23.5 | 0.0 | 0.0 | 0.000 |
| 50 | 15.2978 | 23.5 | 11.3 | 10.3 | 3.171 |
| 75 | 15.3030 | 23.4 | 14.8 | 13.5 | 5.050 |
| 100 | 15.3090 | 23.3 | 17.2 | 15.7 | 6.819 |
| 125 | 15.3157 | 23.2 | 19.2 | 17.6 | 8.449 |
| 150 | 15.3237 | 23.2 | 21.1 | 19.2 | 9.919 |
| 200 | 15.3409 | 23.0 | 24.2 | 22.0 | 12.416 |
| 250 | 15.3604 | 22.8 | 26.7 | 24.1 | 14.453 |
| 300 | 15.3820 | 22.6 | 28.6 | 25.8 | 16.135 |
| 350 | 15.4047 | 22.4 | 30.2 | 27.0 | 17.524 |
| 400 | 15.4283 | 22.1 | 31.4 | 27.9 | 18.668 |
| 450 | 15.4530 | 21.9 | 32.4 | 28.6 | 19.609 |
| 500 | 15.4785 | 21.7 | 33.3 | 29.1 | 20.383 |
| 600 | 15.5312 | 21.3 | 34.7 | 29.8 | 21.557 |
| 700 | 15.5863 | 20.8 | 35.9 | 30.3 | 22.381 |
| 800 | 15.6433 | 20.4 | 37.0 | 30.6 | 22.978 |
| 900 | 15.7020 | 19.9 | 38.0 | 30.8 | 23.424 |
| 1000 | 15.7626 | 19.4 | 39.0 | 31.0 | 23.768 |

#### Error bars

The first-order calculation was repeated with a supercell of 1176 atoms, a mesh of 6×6×4 and strains of ±1.0%. Its lowest mode is 0.43i THz. At 300 K the two runs give the following.

| Run | α along a (10⁻⁶/K) | along b | along c | α volume | γ = αBV/Cv | Static B (GPa) | Cp (J/(K mol of atoms)) | Entropy (J/(K mol of atoms)) |
| --- | --- | --- | --- | --- | --- | --- | --- | --- |
| Main | 11.40 | 11.90 | 9.87 | 25.77 | 0.35 | 23.99 | 16.13 | 17.53 |
| Repeated | 11.51 | 11.41 | 10.72 | 26.43 | 0.36 | 23.99 | 16.13 | 17.52 |

The fit over volume was repeated without an outer volume.

| Fit | B (GPa) | α volume (10⁻⁶/K) |
| --- | --- | --- |
| All volumes | 22.56 | 28.64 |
| Without the smallest | 22.98 | 27.51 |
| Without the largest | 22.84 | 28.04 |

| Value | Source | Arithmetic | Change |
| --- | --- | --- | --- |
| Volume expansion, first order (10⁻⁶/K) | supercell, mesh and strain | 26.43 − 25.77 | 0.66 |
| Volume expansion, first order (10⁻⁶/K) | the two theories | 28.64 − 25.77 | 2.87 |
| Volume expansion, quasi-harmonic over volume (10⁻⁶/K) | the two theories | 25.77 − 28.64 | −2.87 |
| Volume expansion, quasi-harmonic over volume (10⁻⁶/K) | the fit's range | 27.51 − 28.64 | −1.13 |
| Grüneisen parameter, αBV/Cv | supercell, mesh and strain | 0.36 − 0.35 | 0.01 |
| Grüneisen parameter, αBV/Cv | the two theories | 2.87 × 0.0137, which is BV/Cv in 10⁶ K | 0.04 |
| Cp (J/(K mol of atoms)) | supercell, mesh and strain | 16.13 − 16.13 | 0.00 |
| Cp (J/(K mol of atoms)) | the expansion's bar | 2 × 2.94/41.11 × 0.07, which is Cp − Cv; 41.11 is the sum of the principal expansions without their signs | 0.01 |
| Vibrational entropy (J/(K mol of atoms)) | supercell, mesh and strain | 17.52 − 17.53 | −0.01 |
| Static bulk modulus (GPa) | supercell, mesh and strain | 23.99 − 23.99 | 0.00 |
| Bulk modulus, quasi-harmonic over volume (GPa) | the fit's range | 22.98 − 22.56 | 0.42 |

A value's bar is the root of the sum of the squares of its changes, and at least one in the last place that is printed.

### Ordering F2-205

The ordering (P1, 56 atoms) was taken from DFT and relaxed again in the learned potential, since phonons need a structure at rest in the forces that are used. Its volume went from 14.677 to 15.146 Å³ per atom, a change of 3.2%, and the furthest that an atom moved within the cell was 0.206 Å. The conventional cell is then a = 9.603, b = 9.834 and c = 11.127 Å, with α = 88.2°, β = 69.2° and γ = 61.2°.

The force constants come from moving each of the 56 atoms of the primitive cell by ±0.02 Å along three axes, in a supercell of 3024 atoms whose shortest repeat is 36.8 Å. On a mesh of 8×6×6 wave vectors, which avoids Γ, the frequencies reach 36.18 THz and average 14.93 THz. The lowest is 0.26 THz, so none on this mesh is imaginary.

The softest interpolated modes were calculated again in supercells that hold their wave vectors, which are given in the conventional cell's reciprocal axes.

| q | Atoms in the supercell | Lowest mode as interpolated (THz) | Calculated directly (THz) |
| --- | --- | --- | --- |
| (0, 0, 1/8) | 448 | 0.07i | 0.31 |

The mesh's modes are spread as follows, per atom of the crystal. Each mode is divided among the elements by their shares of its kinetic energy.

| Frequency (THz) | All | Sn | Ge | Si | O |
| --- | --- | --- | --- | --- | --- |
| 0.00 to 1.21 | 0.0329 | 0.0094 | 0.0058 | 0.0046 | 0.0130 |
| 1.21 to 2.41 | 0.1969 | 0.0645 | 0.0226 | 0.0239 | 0.0860 |
| 2.41 to 3.62 | 0.2076 | 0.0596 | 0.0227 | 0.0245 | 0.1008 |
| 3.62 to 4.83 | 0.1436 | 0.0289 | 0.0197 | 0.0199 | 0.0751 |
| 4.83 to 6.03 | 0.1550 | 0.0264 | 0.0215 | 0.0187 | 0.0884 |
| 6.03 to 7.24 | 0.1642 | 0.0089 | 0.0172 | 0.0221 | 0.1161 |
| 7.24 to 8.44 | 0.1255 | 0.0025 | 0.0139 | 0.0169 | 0.0921 |
| 8.44 to 9.65 | 0.1471 | 0.0024 | 0.0150 | 0.0181 | 0.1117 |
| 9.65 to 10.86 | 0.1580 | 0.0022 | 0.0104 | 0.0221 | 0.1234 |
| 10.86 to 12.06 | 0.1596 | 0.0027 | 0.0084 | 0.0230 | 0.1254 |
| 12.06 to 13.27 | 0.1704 | 0.0024 | 0.0058 | 0.0295 | 0.1327 |
| 13.27 to 14.48 | 0.1438 | 0.0019 | 0.0030 | 0.0330 | 0.1060 |
| 14.48 to 15.68 | 0.0518 | 0.0011 | 0.0013 | 0.0138 | 0.0357 |
| 15.68 to 16.89 | 0.0698 | 0.0004 | 0.0052 | 0.0183 | 0.0459 |
| 16.89 to 18.09 | 0.0738 | 0.0004 | 0.0080 | 0.0199 | 0.0455 |
| 18.09 to 19.30 | 0.0357 | 0.0001 | 0.0054 | 0.0097 | 0.0205 |
| 19.30 to 20.51 | 0.0711 | 0.0001 | 0.0069 | 0.0299 | 0.0341 |
| 20.51 to 21.71 | 0.0718 | 0.0001 | 0.0082 | 0.0298 | 0.0337 |
| 21.71 to 22.92 | 0.0391 | 0.0000 | 0.0017 | 0.0232 | 0.0141 |
| 22.92 to 24.13 | 0.0770 | 0.0000 | 0.0012 | 0.0548 | 0.0209 |
| 24.13 to 25.33 | 0.0625 | 0.0000 | 0.0002 | 0.0483 | 0.0140 |
| 25.33 to 26.54 | 0.0353 | 0.0001 | 0.0039 | 0.0011 | 0.0303 |
| 26.54 to 27.74 | 0.0387 | 0.0000 | 0.0011 | 0.0097 | 0.0278 |
| 27.74 to 28.95 | 0.0510 | 0.0000 | 0.0007 | 0.0152 | 0.0350 |
| 28.95 to 30.16 | 0.0505 | 0.0000 | 0.0013 | 0.0099 | 0.0393 |
| 30.16 to 31.36 | 0.1099 | 0.0001 | 0.0017 | 0.0251 | 0.0830 |
| 31.36 to 32.57 | 0.1230 | 0.0000 | 0.0006 | 0.0285 | 0.0939 |
| 32.57 to 33.78 | 0.0729 | 0.0000 | 0.0004 | 0.0155 | 0.0571 |
| 33.78 to 34.98 | 0.1016 | 0.0000 | 0.0003 | 0.0205 | 0.0807 |
| 34.98 to 36.19 | 0.0600 | 0.0000 | 0.0001 | 0.0134 | 0.0465 |

#### Heat capacity and entropy

With x = hν/kT, a mode adds k·x²eˣ/(eˣ − 1)² to the heat capacity, k[x/(eˣ − 1) − ln(1 − e⁻ˣ)] to the entropy, and hν/2 + kT ln(1 − e⁻ˣ) to the free energy. These are averaged over the mesh, and given per atom. The mean square frequency is 333.47 THz², which corresponds to a Debye temperature of (h/k)·√(5⟨ν²⟩/3) = 1131 K.

| T (K) | Free energy (meV) | Energy (meV) | Entropy (k) | Cv (k) | Cv (J/(g K)) |
| --- | --- | --- | --- | --- | --- |
| 0 | 92.62 | 92.62 | 0.0000 | 0.0000 | 0.0000 |
| 30 | 92.56 | 92.77 | 0.0819 | 0.1805 | 0.0501 |
| 40 | 92.46 | 92.97 | 0.1476 | 0.2809 | 0.0779 |
| 50 | 92.30 | 93.25 | 0.2208 | 0.3779 | 0.1048 |
| 75 | 91.61 | 94.31 | 0.4178 | 0.6064 | 0.1682 |
| 100 | 90.49 | 95.85 | 0.6217 | 0.8191 | 0.2272 |
| 125 | 88.93 | 97.83 | 0.8258 | 1.0140 | 0.2813 |
| 150 | 86.94 | 100.21 | 1.0265 | 1.1894 | 0.3300 |
| 200 | 81.68 | 106.00 | 1.4110 | 1.4876 | 0.4127 |
| 250 | 74.82 | 112.95 | 1.7700 | 1.7308 | 0.4801 |
| 300 | 66.46 | 120.85 | 2.1038 | 1.9314 | 0.5358 |
| 350 | 56.72 | 129.54 | 2.4144 | 2.0970 | 0.5818 |
| 400 | 45.69 | 138.88 | 2.7036 | 2.2330 | 0.6195 |
| 450 | 33.45 | 148.75 | 2.9733 | 2.3445 | 0.6504 |
| 500 | 20.09 | 159.05 | 3.2252 | 2.4361 | 0.6758 |
| 600 | −9.71 | 180.68 | 3.6823 | 2.5738 | 0.7140 |
| 700 | −43.22 | 203.29 | 4.0867 | 2.6692 | 0.7405 |
| 800 | −80.02 | 226.60 | 4.4478 | 2.7371 | 0.7593 |
| 900 | −119.77 | 250.41 | 4.7732 | 2.7867 | 0.7731 |
| 1000 | −162.20 | 274.59 | 5.0688 | 2.8239 | 0.7834 |

#### Stiffness

The cell was strained by ±0.6% in each of the six Voigt directions, with shears as engineering strains, and its atoms were relaxed each time. x, y and z are the Cartesian axes in which the conventional cell's unit vectors are a = (1.000, 0.000, −0.001), b = (0.481, 0.877, −0.002), c = (0.357, −0.158, 0.921). Stresses are in GPa, and positive in tension.

| Strain | xx | yy | zz | yz | xz | xy | Energy (meV/atom) | Largest shift (Å) |
| --- | --- | --- | --- | --- | --- | --- | --- | --- |
| +xx | 0.457 | −0.081 | 0.055 | 0.105 | −0.006 | 0.017 | 0.135 | 0.037 |
| −xx | −0.456 | 0.082 | −0.062 | −0.107 | 0.007 | −0.018 | 0.129 | 0.035 |
| +yy | −0.080 | 0.375 | 0.025 | −0.026 | −0.034 | 0.000 | 0.106 | 0.036 |
| −yy | 0.082 | −0.375 | −0.029 | 0.029 | 0.033 | −0.001 | 0.111 | 0.034 |
| +zz | 0.055 | 0.025 | 0.462 | −0.054 | 0.001 | −0.008 | 0.136 | 0.025 |
| −zz | −0.063 | −0.030 | −0.467 | 0.050 | −0.006 | 0.006 | 0.132 | 0.027 |
| +yz | 0.105 | −0.029 | −0.053 | 0.146 | −0.005 | −0.001 | 0.046 | 0.016 |
| −yz | −0.107 | 0.026 | 0.050 | −0.144 | 0.002 | −0.001 | 0.046 | 0.016 |
| +xz | −0.006 | −0.035 | 0.004 | −0.004 | 0.130 | 0.027 | 0.042 | 0.029 |
| −xz | 0.007 | 0.033 | −0.003 | 0.003 | −0.135 | −0.028 | 0.043 | 0.027 |
| +xy | 0.018 | −0.001 | −0.007 | 0.000 | 0.027 | 0.191 | 0.059 | 0.014 |
| −xy | −0.017 | −0.001 | 0.007 | 0.000 | −0.028 | −0.192 | 0.054 | 0.016 |

Each column of the stiffness is the difference between two such stresses over 0.012. So C₁₁ = (0.457 − (−0.456))/0.012 = 76.1 GPa. Making the matrix symmetric and giving it the relaxed structure's symmetry changes no entry by more than 0.1 GPa.

| C (GPa) | xx | yy | zz | yz | xz | xy |
| --- | --- | --- | --- | --- | --- | --- |
| xx | 76.1 | −13.5 | 9.8 | 17.7 | −1.1 | 2.9 |
| yy | −13.5 | 62.5 | 4.5 | −4.6 | −5.6 | 0.1 |
| zz | 9.8 | 4.5 | 77.4 | −8.6 | 0.6 | −1.2 |
| yz | 17.7 | −4.6 | −8.6 | 24.2 | −0.6 | 0.0 |
| xz | −1.1 | −5.6 | 0.6 | −0.6 | 22.1 | 4.6 |
| xy | 2.9 | 0.1 | −1.2 | 0.0 | 4.6 | 31.9 |

Its least eigenvalue is 16.5 GPa, so it resists every strain. Its inverse is the compliance S, and one over the sum of S's upper left nine entries is the static bulk modulus under even pressure, 22.3 GPa.

#### Grüneisen parameters

The force constants were calculated again in each of the twelve strained cells. A mode with eigenvector e and angular frequency ω then has γᵢ = −⟨e|∂D/∂εᵢ|e⟩/(2ω²) = −∂ln ω/∂εᵢ, where D is the dynamical matrix, and its volume parameter is the mean of γ along x, y and z. The optical modes at Γ are these. Modes within 0.005 THz share their mean. No separate long-range electric term is added to the phonons, so the splitting of longitudinal from transverse optical modes is missing at Γ and rough near it.

| Mode | THz | Mostly | γ xx | γ yy | γ zz | γ volume |
| --- | --- | --- | --- | --- | --- | --- |
| 4 | 0.93 | O 51% | 0.77 | 4.85 | −1.91 | 1.24 |
| 5 | 1.04 | O 49% | 3.43 | 1.31 | −1.63 | 1.04 |
| 6 | 1.14 | O 51% | 5.57 | 4.47 | 0.70 | 3.58 |
| 7 | 1.36 | O 56% | −1.32 | 1.18 | 1.52 | 0.46 |
| 8 | 1.42 | O 55% | 1.73 | 4.06 | 2.43 | 2.74 |
| 9 | 1.50 | O 53% | 0.26 | 2.42 | 1.08 | 1.25 |
| 10 | 1.79 | O 82% | 2.06 | 6.07 | 1.30 | 3.14 |
| 11 | 1.92 | O 52% | 0.25 | 1.76 | −0.88 | 0.38 |
| 12 | 2.08 | Sn 50% | 2.07 | 1.87 | 0.99 | 1.64 |
| 13 | 2.17 | O 41% | 1.53 | 2.06 | 0.73 | 1.44 |
| 14 | 2.30 | Sn 39% | 1.50 | 0.98 | 1.94 | 1.47 |
| 15 | 2.37 | O 54% | 1.10 | 1.61 | 0.90 | 1.20 |
| 16 | 2.53 | Sn 47% | −0.07 | 2.96 | −0.12 | 0.92 |
| 17 | 2.59 | Sn 59% | 0.29 | 1.14 | 0.69 | 0.71 |
| 18 | 2.62 | Sn 48% | 1.36 | 1.58 | 0.44 | 1.13 |
| 19 | 2.86 | Sn 54% | 1.50 | 1.52 | 1.18 | 1.40 |
| 20 | 2.91 | O 45% | 1.37 | 1.91 | −0.05 | 1.08 |
| 21 | 3.03 | O 53% | 0.29 | 1.79 | −0.17 | 0.64 |
| 22 | 3.06 | O 56% | 1.51 | 1.15 | 1.74 | 1.47 |
| 23 | 3.14 | O 46% | 0.44 | 1.53 | −0.34 | 0.55 |
| 24 | 3.16 | O 63% | 0.07 | 0.68 | 0.92 | 0.56 |
| 25 | 3.32 | O 67% | 0.00 | 1.60 | −0.37 | 0.41 |
| 26 | 3.50 | O 50% | 0.92 | 1.25 | 0.30 | 0.82 |
| 27 | 3.52 | O 59% | 0.86 | 1.67 | −0.75 | 0.59 |
| 28 | 3.93 | O 44% | 0.47 | 0.78 | 0.06 | 0.44 |
| 29 | 4.03 | O 37% | 0.15 | 0.62 | −0.29 | 0.16 |
| 30 | 4.51 | O 53% | −0.03 | −0.44 | 0.24 | −0.08 |
| 31 | 4.57 | Sn 38% | 0.19 | 0.36 | 0.09 | 0.21 |
| 32 | 4.79 | O 50% | 0.84 | 1.67 | 0.27 | 0.93 |
| 33 | 4.90 | Sn 41% | 0.57 | 0.76 | 0.23 | 0.52 |
| 34 | 4.93 | O 43% | 0.29 | 0.74 | 0.47 | 0.50 |
| 35 | 5.05 | O 52% | 0.81 | 0.86 | 0.66 | 0.78 |
| 36 | 5.31 | O 57% | 1.41 | 1.01 | 0.67 | 1.03 |
| 37 | 5.48 | O 54% | 0.50 | 0.18 | −0.45 | 0.08 |
| 38 | 5.62 | O 70% | 0.19 | 0.44 | −0.48 | 0.05 |
| 39 | 5.76 | O 73% | 0.00 | 0.45 | −0.48 | −0.01 |
| 40 | 5.94 | O 54% | 0.75 | 0.56 | 0.54 | 0.62 |
| 41 | 6.04 | O 61% | 0.53 | 0.10 | 0.14 | 0.26 |
| 42 | 6.22 | O 79% | −0.05 | 0.34 | −0.43 | −0.05 |
| 43 | 6.28 | O 71% | 0.56 | 0.11 | −0.23 | 0.15 |
| 44 | 6.42 | O 67% | 0.38 | 0.42 | 0.14 | 0.32 |
| 45 | 6.61 | O 73% | 0.31 | 0.15 | −0.10 | 0.12 |
| 46 | 6.85 | O 70% | −0.06 | 0.15 | −0.01 | 0.03 |
| 47 | 6.90 | O 63% | −0.31 | 0.08 | 0.00 | −0.08 |
| 48 | 7.02 | O 58% | 0.03 | −0.14 | 0.03 | −0.03 |
| 49 | 7.16 | O 72% | 0.11 | −0.02 | −0.09 | 0.00 |
| 50 | 7.26 | O 74% | 0.01 | −0.06 | 0.08 | 0.01 |
| 51 | 7.58 | O 71% | 0.11 | 0.30 | 0.18 | 0.20 |
| 52 | 7.82 | O 79% | −0.03 | 0.17 | 0.02 | 0.06 |
| 53 | 7.99 | O 69% | 0.00 | 0.08 | 0.15 | 0.08 |
| 54 | 8.05 | O 76% | −0.43 | −0.21 | −0.05 | −0.23 |
| 55 | 8.12 | O 79% | −0.08 | 0.13 | −0.18 | −0.04 |
| 56 | 8.29 | O 75% | 0.32 | 0.51 | 0.08 | 0.30 |
| 57 | 8.32 | O 77% | −0.17 | 0.22 | −0.02 | 0.01 |
| 58 | 8.45 | O 80% | −0.19 | −0.07 | 0.08 | −0.06 |
| 59 | 8.56 | O 81% | −0.24 | −0.01 | −0.16 | −0.14 |
| 60 | 8.70 | O 78% | 0.13 | −0.01 | 0.36 | 0.16 |
| 61 | 8.81 | O 72% | −0.03 | −0.32 | 0.15 | −0.07 |
| 62 | 8.87 | O 76% | 0.34 | 0.23 | 0.16 | 0.24 |
| 63 | 9.01 | O 81% | 0.44 | 0.42 | 0.03 | 0.29 |
| 64 | 9.18 | O 76% | −0.13 | −0.14 | −0.05 | −0.11 |
| 65 | 9.23 | O 75% | 0.01 | −0.05 | −0.03 | −0.02 |
| 66 | 9.68 | O 74% | −0.21 | −0.09 | 0.07 | −0.08 |
| 67 | 9.72 | O 71% | 0.08 | 0.26 | 0.27 | 0.20 |
| 68 | 10.01 | O 73% | −0.15 | −0.01 | 0.26 | 0.03 |
| 69 | 10.04 | O 72% | 0.16 | −0.29 | 0.40 | 0.09 |
| 70 | 10.19 | O 74% | 0.15 | 0.08 | 0.29 | 0.17 |
| 71 | 10.32 | O 81% | −0.02 | −0.14 | 0.21 | 0.02 |
| 72 | 10.49 | O 74% | −0.13 | −0.07 | 0.20 | 0.00 |
| 73 | 10.55 | O 73% | 0.15 | 0.00 | 0.04 | 0.06 |
| 74 | 10.67 | O 76% | 0.45 | 0.47 | 0.26 | 0.39 |
| 75 | 10.79 | O 79% | 0.01 | −0.23 | 0.18 | −0.01 |
| 76 | 10.86 | O 76% | 0.11 | 0.20 | 0.22 | 0.17 |
| 77 | 11.02 | O 80% | 0.18 | 0.51 | 0.30 | 0.33 |
| 78 | 11.23 | O 81% | 0.80 | 0.54 | 0.48 | 0.60 |
| 79 | 11.32 | O 75% | 0.19 | 0.25 | 0.09 | 0.18 |
| 80 | 11.53 | O 80% | 0.29 | 0.43 | 0.28 | 0.34 |
| 81 | 11.62 | O 78% | 0.33 | 0.18 | 0.17 | 0.23 |
| 82 | 11.68 | O 88% | 0.14 | −0.28 | −0.03 | −0.06 |
| 83 | 11.83 | O 74% | 0.32 | 0.23 | 0.38 | 0.31 |
| 84 | 12.00 | O 79% | 0.15 | 0.27 | 0.42 | 0.28 |
| 85 | 12.19 | O 82% | 0.28 | 0.42 | 0.19 | 0.30 |
| 86 | 12.35 | O 76% | 0.08 | 0.31 | 0.29 | 0.22 |
| 87 | 12.55 | O 83% | 0.25 | 0.25 | 0.25 | 0.25 |
| 88 | 12.61 | O 75% | 0.49 | 0.58 | 0.35 | 0.47 |
| 89 | 12.83 | O 77% | 0.23 | 0.31 | 0.23 | 0.26 |
| 90 | 12.92 | O 76% | 0.32 | 0.31 | 0.24 | 0.29 |
| 91 | 13.00 | O 75% | 0.37 | 0.40 | 0.34 | 0.37 |
| 92 | 13.08 | O 83% | 0.44 | 0.36 | 0.11 | 0.30 |
| 93 | 13.22 | O 74% | 0.43 | 0.30 | 0.17 | 0.30 |
| 94 | 13.29 | O 78% | 0.30 | 0.34 | 0.19 | 0.28 |
| 95 | 13.39 | O 74% | 0.33 | 0.40 | 0.17 | 0.30 |
| 96 | 13.55 | O 80% | 0.66 | 0.42 | 0.07 | 0.38 |
| 97 | 13.84 | O 81% | 0.37 | 0.39 | 0.17 | 0.31 |
| 98 | 13.95 | O 66% | 0.33 | 0.30 | 0.18 | 0.27 |
| 99 | 14.03 | O 69% | 0.27 | 0.36 | 0.23 | 0.29 |
| 100 | 14.23 | O 72% | 0.10 | 0.10 | 0.28 | 0.16 |
| 101 | 14.25 | O 84% | 0.05 | 0.24 | 0.34 | 0.21 |
| 102 | 14.32 | O 70% | 0.01 | 0.06 | 0.25 | 0.11 |
| 103 | 14.55 | O 59% | 0.01 | 0.08 | 0.04 | 0.04 |
| 104 | 14.60 | O 75% | 0.29 | 0.60 | 0.27 | 0.39 |
| 105 | 16.10 | O 67% | 0.32 | 0.42 | 0.39 | 0.38 |
| 106 | 16.36 | O 63% | 0.32 | 0.42 | 0.60 | 0.45 |
| 107 | 16.65 | O 68% | 0.23 | 0.70 | 0.40 | 0.44 |
| 108 | 16.91 | O 62% | 0.27 | 0.39 | 0.33 | 0.33 |
| 109 | 16.93 | O 63% | 0.18 | 0.30 | 0.22 | 0.23 |
| 110 | 17.19 | O 55% | 0.22 | 0.54 | 0.34 | 0.37 |
| 111 | 17.79 | O 67% | 0.44 | 0.24 | 0.07 | 0.25 |
| 112 | 17.83 | O 57% | 0.31 | 0.48 | 0.41 | 0.40 |
| 113 | 18.40 | O 59% | 0.57 | 0.63 | 0.23 | 0.48 |
| 114 | 18.81 | O 55% | 0.48 | 0.38 | 0.11 | 0.32 |
| 115 | 19.46 | O 50% | 0.29 | 0.51 | 0.29 | 0.36 |
| 116 | 19.81 | O 47% | 0.30 | 0.32 | 0.21 | 0.28 |
| 117 | 20.16 | O 47% | 0.35 | 0.38 | 0.31 | 0.34 |
| 118 | 20.35 | O 47% | 0.36 | 0.50 | 0.29 | 0.38 |
| 119 | 20.63 | O 47% | 0.22 | 0.43 | 0.23 | 0.30 |
| 120 | 20.80 | O 48% | 0.50 | 0.35 | 0.18 | 0.35 |
| 121 | 20.98 | O 48% | 0.33 | 0.39 | 0.14 | 0.29 |
| 122 | 21.38 | Si 48% | 0.35 | 0.38 | 0.15 | 0.29 |
| 123 | 21.97 | Si 57% | 0.37 | 0.45 | 0.07 | 0.30 |
| 124 | 22.41 | Si 61% | 0.32 | 0.33 | 0.12 | 0.26 |
| 125 | 23.01 | Si 70% | 0.31 | 0.37 | 0.12 | 0.26 |
| 126 | 23.08 | Si 55% | 0.44 | 0.48 | 0.21 | 0.38 |
| 127 | 23.52 | Si 79% | 0.46 | 0.35 | 0.16 | 0.32 |
| 128 | 23.93 | Si 78% | 0.21 | 0.30 | 0.32 | 0.28 |
| 129 | 24.06 | Si 79% | 0.27 | 0.32 | −0.03 | 0.19 |
| 130 | 24.12 | Si 80% | 0.34 | 0.40 | 0.15 | 0.30 |
| 131 | 24.30 | Si 78% | 0.32 | 0.31 | 0.14 | 0.26 |
| 132 | 24.51 | Si 76% | 0.25 | 0.57 | 0.16 | 0.32 |
| 133 | 26.05 | O 85% | 0.33 | −0.23 | 0.49 | 0.20 |
| 134 | 26.37 | O 88% | −0.02 | 0.04 | −0.03 | −0.01 |
| 135 | 27.36 | O 72% | 0.16 | 0.07 | 0.59 | 0.28 |
| 136 | 27.49 | O 74% | 0.16 | 0.05 | 0.55 | 0.25 |
| 137 | 27.67 | O 69% | 0.24 | 0.11 | 0.62 | 0.32 |
| 138 | 28.54 | O 69% | 0.21 | 0.02 | 0.80 | 0.34 |
| 139 | 28.60 | O 67% | 0.22 | 0.03 | 0.86 | 0.37 |
| 140 | 29.07 | O 75% | 0.13 | −0.05 | 0.14 | 0.07 |
| 141 | 29.79 | O 82% | 0.06 | −0.14 | −0.12 | −0.07 |
| 142 | 29.92 | O 76% | −0.12 | −0.25 | 0.02 | −0.12 |
| 143 | 30.34 | O 78% | 0.14 | −0.16 | 0.09 | 0.02 |
| 144 | 30.48 | O 78% | 0.14 | −0.13 | 0.16 | 0.06 |
| 145 | 30.68 | O 77% | 0.09 | −0.11 | 0.18 | 0.05 |
| 146 | 30.79 | O 75% | 0.12 | −0.22 | 0.27 | 0.06 |
| 147 | 31.14 | O 72% | 0.21 | −0.17 | 0.37 | 0.14 |
| 148 | 31.26 | O 75% | 0.17 | −0.12 | 0.34 | 0.13 |
| 149 | 31.51 | O 75% | 0.17 | −0.18 | 0.30 | 0.10 |
| 150 | 31.61 | O 76% | 0.02 | −0.06 | −0.08 | −0.04 |
| 151 | 31.73 | O 76% | 0.05 | −0.17 | 0.01 | −0.04 |
| 152 | 31.97 | O 76% | −0.05 | −0.13 | 0.08 | −0.03 |
| 153 | 32.04 | O 77% | 0.08 | −0.13 | 0.13 | 0.03 |
| 154 | 32.19 | O 76% | 0.08 | −0.09 | −0.01 | −0.01 |
| 155 | 32.34 | O 77% | −0.05 | −0.18 | −0.11 | −0.11 |
| 156 | 32.57 | O 79% | −0.19 | −0.09 | 0.02 | −0.09 |
| 157 | 32.90 | O 81% | −0.10 | −0.16 | 0.01 | −0.08 |
| 158 | 33.33 | O 78% | −0.08 | −0.19 | 0.19 | −0.03 |
| 159 | 33.49 | O 78% | −0.02 | −0.16 | 0.08 | −0.03 |
| 160 | 33.68 | O 77% | 0.18 | −0.13 | 0.25 | 0.10 |
| 161 | 34.49 | O 78% | −0.01 | −0.33 | −0.12 | −0.15 |
| 162 | 34.56 | O 78% | −0.05 | −0.11 | −0.03 | −0.07 |
| 163 | 34.76 | O 79% | −0.04 | −0.09 | −0.03 | −0.05 |
| 164 | 34.83 | O 80% | −0.12 | −0.26 | −0.23 | −0.21 |
| 165 | 34.89 | O 81% | −0.16 | −0.15 | −0.04 | −0.12 |
| 166 | 35.04 | O 81% | −0.24 | −0.13 | −0.05 | −0.14 |
| 167 | 35.20 | O 80% | −0.02 | −0.17 | 0.01 | −0.06 |
| 168 | 35.68 | O 79% | −0.06 | −0.22 | −0.03 | −0.10 |

Over the whole mesh, with the branches numbered by frequency at each wave vector:

| Branch | Range (THz) | Mean γ | Its standard deviation | Heat capacity at 300 K (k) | Mostly |
| --- | --- | --- | --- | --- | --- |
| 1 | 0.26 to 1.43 | 1.41 | 1.21 | 0.998 | O 39% |
| 2 | 0.34 to 1.57 | 1.12 | 0.64 | 0.997 | O 38% |
| 3 | 0.49 to 1.66 | 1.13 | 0.58 | 0.996 | O 40% |
| 4 | 0.87 to 1.73 | 0.90 | 0.61 | 0.996 | O 41% |
| 5 | 1.06 to 1.84 | 0.83 | 0.64 | 0.995 | O 43% |
| 6 | 1.17 to 2.01 | 0.93 | 0.59 | 0.994 | O 41% |
| 7 | 1.36 to 2.12 | 0.72 | 0.44 | 0.993 | O 42% |
| 8 | 1.44 to 2.20 | 0.70 | 0.46 | 0.992 | O 41% |
| 9 | 1.52 to 2.30 | 0.68 | 0.44 | 0.992 | O 44% |
| 10 | 1.64 to 2.36 | 0.79 | 0.44 | 0.991 | O 46% |
| 11 | 1.81 to 2.45 | 0.71 | 0.39 | 0.990 | O 46% |
| 12 | 1.97 to 2.56 | 0.56 | 0.34 | 0.989 | O 48% |
| 13 | 2.06 to 2.62 | 0.65 | 0.32 | 0.988 | O 47% |
| 14 | 2.10 to 2.66 | 0.70 | 0.33 | 0.987 | O 47% |
| 15 | 2.25 to 2.77 | 0.74 | 0.27 | 0.986 | O 45% |
| 16 | 2.40 to 2.93 | 0.75 | 0.23 | 0.985 | O 43% |
| 17 | 2.50 to 3.01 | 0.73 | 0.25 | 0.984 | O 44% |
| 18 | 2.62 to 3.12 | 0.65 | 0.23 | 0.983 | O 45% |
| 19 | 2.71 to 3.23 | 0.68 | 0.28 | 0.982 | O 47% |
| 20 | 2.75 to 3.38 | 0.61 | 0.29 | 0.980 | O 49% |
| 21 | 2.84 to 3.46 | 0.59 | 0.26 | 0.979 | O 52% |
| 22 | 2.94 to 3.54 | 0.49 | 0.19 | 0.977 | O 53% |
| 23 | 3.08 to 3.66 | 0.49 | 0.24 | 0.976 | O 55% |
| 24 | 3.16 to 3.81 | 0.39 | 0.18 | 0.974 | O 55% |
| 25 | 3.25 to 3.85 | 0.32 | 0.18 | 0.973 | O 56% |
| 26 | 3.47 to 3.96 | 0.32 | 0.21 | 0.971 | O 54% |
| 27 | 3.55 to 4.08 | 0.22 | 0.20 | 0.969 | O 54% |
| 28 | 3.81 to 4.31 | 0.21 | 0.15 | 0.966 | O 54% |
| 29 | 4.01 to 4.40 | 0.19 | 0.19 | 0.963 | O 52% |
| 30 | 4.24 to 4.53 | 0.22 | 0.19 | 0.960 | O 51% |
| 31 | 4.35 to 4.73 | 0.19 | 0.21 | 0.957 | O 50% |
| 32 | 4.49 to 4.86 | 0.33 | 0.23 | 0.955 | O 51% |
| 33 | 4.68 to 5.03 | 0.37 | 0.42 | 0.952 | O 49% |
| 34 | 4.78 to 5.13 | 0.27 | 0.25 | 0.949 | O 47% |
| 35 | 4.88 to 5.26 | 0.34 | 0.28 | 0.947 | O 50% |
| 36 | 4.97 to 5.36 | 0.33 | 0.24 | 0.944 | O 52% |
| 37 | 5.19 to 5.51 | 0.27 | 0.21 | 0.941 | O 58% |
| 38 | 5.36 to 5.68 | 0.27 | 0.18 | 0.937 | O 60% |
| 39 | 5.46 to 5.82 | 0.30 | 0.15 | 0.935 | O 62% |
| 40 | 5.60 to 5.96 | 0.34 | 0.16 | 0.931 | O 64% |
| 41 | 5.77 to 6.10 | 0.28 | 0.16 | 0.928 | O 65% |
| 42 | 5.88 to 6.29 | 0.24 | 0.12 | 0.925 | O 68% |
| 43 | 6.00 to 6.51 | 0.24 | 0.15 | 0.922 | O 70% |
| 44 | 6.12 to 6.64 | 0.24 | 0.12 | 0.919 | O 71% |
| 45 | 6.21 to 6.73 | 0.24 | 0.09 | 0.916 | O 71% |
| 46 | 6.39 to 6.86 | 0.22 | 0.11 | 0.912 | O 71% |
| 47 | 6.45 to 6.97 | 0.23 | 0.16 | 0.909 | O 70% |
| 48 | 6.53 to 7.10 | 0.23 | 0.19 | 0.907 | O 71% |
| 49 | 6.72 to 7.23 | 0.26 | 0.23 | 0.903 | O 71% |
| 50 | 6.85 to 7.45 | 0.21 | 0.16 | 0.899 | O 71% |
| 51 | 6.95 to 7.58 | 0.20 | 0.14 | 0.895 | O 73% |
| 52 | 7.18 to 7.81 | 0.22 | 0.18 | 0.891 | O 73% |
| 53 | 7.33 to 7.97 | 0.20 | 0.18 | 0.887 | O 73% |
| 54 | 7.54 to 8.01 | 0.19 | 0.16 | 0.881 | O 74% |
| 55 | 7.74 to 8.17 | 0.09 | 0.15 | 0.876 | O 74% |
| 56 | 7.90 to 8.32 | 0.14 | 0.13 | 0.871 | O 74% |
| 57 | 8.04 to 8.54 | 0.14 | 0.11 | 0.865 | O 73% |
| 58 | 8.28 to 8.59 | 0.08 | 0.10 | 0.861 | O 73% |
| 59 | 8.45 to 8.68 | 0.04 | 0.08 | 0.857 | O 75% |
| 60 | 8.56 to 8.86 | 0.08 | 0.09 | 0.853 | O 76% |
| 61 | 8.65 to 8.99 | 0.07 | 0.07 | 0.849 | O 76% |
| 62 | 8.85 to 9.14 | 0.06 | 0.05 | 0.845 | O 76% |
| 63 | 8.95 to 9.28 | 0.06 | 0.09 | 0.840 | O 78% |
| 64 | 9.04 to 9.43 | 0.05 | 0.09 | 0.836 | O 77% |
| 65 | 9.18 to 9.59 | 0.06 | 0.10 | 0.831 | O 77% |
| 66 | 9.50 to 9.79 | 0.07 | 0.07 | 0.823 | O 75% |
| 67 | 9.66 to 9.95 | 0.09 | 0.05 | 0.819 | O 73% |
| 68 | 9.82 to 10.08 | 0.06 | 0.08 | 0.814 | O 76% |
| 69 | 9.93 to 10.21 | 0.03 | 0.09 | 0.808 | O 78% |
| 70 | 10.13 to 10.33 | 0.08 | 0.10 | 0.804 | O 79% |
| 71 | 10.25 to 10.42 | 0.02 | 0.07 | 0.799 | O 80% |
| 72 | 10.42 to 10.59 | 0.08 | 0.10 | 0.795 | O 80% |
| 73 | 10.53 to 10.74 | 0.10 | 0.07 | 0.790 | O 80% |
| 74 | 10.65 to 10.91 | 0.10 | 0.11 | 0.786 | O 80% |
| 75 | 10.73 to 11.01 | 0.13 | 0.10 | 0.783 | O 79% |
| 76 | 10.87 to 11.08 | 0.24 | 0.09 | 0.778 | O 78% |
| 77 | 11.00 to 11.29 | 0.24 | 0.10 | 0.773 | O 79% |
| 78 | 11.11 to 11.42 | 0.28 | 0.13 | 0.768 | O 79% |
| 79 | 11.21 to 11.57 | 0.25 | 0.07 | 0.763 | O 77% |
| 80 | 11.44 to 11.69 | 0.25 | 0.09 | 0.758 | O 78% |
| 81 | 11.53 to 11.81 | 0.22 | 0.10 | 0.754 | O 79% |
| 82 | 11.67 to 11.95 | 0.19 | 0.12 | 0.749 | O 81% |
| 83 | 11.81 to 12.09 | 0.20 | 0.09 | 0.744 | O 78% |
| 84 | 11.96 to 12.17 | 0.27 | 0.06 | 0.740 | O 78% |
| 85 | 12.17 to 12.37 | 0.32 | 0.05 | 0.733 | O 78% |
| 86 | 12.34 to 12.55 | 0.32 | 0.06 | 0.727 | O 79% |
| 87 | 12.49 to 12.68 | 0.36 | 0.05 | 0.722 | O 79% |
| 88 | 12.58 to 12.79 | 0.35 | 0.06 | 0.716 | O 78% |
| 89 | 12.77 to 12.93 | 0.33 | 0.06 | 0.712 | O 77% |
| 90 | 12.84 to 13.02 | 0.27 | 0.06 | 0.709 | O 78% |
| 91 | 12.94 to 13.11 | 0.30 | 0.05 | 0.705 | O 78% |
| 92 | 13.05 to 13.16 | 0.29 | 0.04 | 0.702 | O 77% |
| 93 | 13.13 to 13.30 | 0.32 | 0.07 | 0.698 | O 77% |
| 94 | 13.22 to 13.48 | 0.29 | 0.06 | 0.693 | O 76% |
| 95 | 13.39 to 13.59 | 0.29 | 0.05 | 0.688 | O 76% |
| 96 | 13.54 to 13.69 | 0.32 | 0.06 | 0.683 | O 77% |
| 97 | 13.63 to 13.92 | 0.28 | 0.08 | 0.678 | O 76% |
| 98 | 13.73 to 14.06 | 0.19 | 0.06 | 0.673 | O 71% |
| 99 | 13.86 to 14.16 | 0.22 | 0.07 | 0.668 | O 72% |
| 100 | 14.09 to 14.33 | 0.18 | 0.05 | 0.662 | O 71% |
| 101 | 14.21 to 14.56 | 0.19 | 0.06 | 0.654 | O 70% |
| 102 | 14.34 to 14.82 | 0.14 | 0.06 | 0.648 | O 69% |
| 103 | 14.54 to 15.26 | 0.11 | 0.07 | 0.638 | O 69% |
| 104 | 14.68 to 15.76 | 0.21 | 0.08 | 0.621 | O 70% |
| 105 | 16.07 to 16.37 | 0.42 | 0.03 | 0.588 | O 69% |
| 106 | 16.34 to 16.48 | 0.40 | 0.03 | 0.580 | O 66% |
| 107 | 16.53 to 16.84 | 0.45 | 0.05 | 0.570 | O 65% |
| 108 | 16.67 to 16.94 | 0.34 | 0.05 | 0.564 | O 63% |
| 109 | 16.80 to 17.22 | 0.31 | 0.05 | 0.559 | O 63% |
| 110 | 17.18 to 17.44 | 0.35 | 0.06 | 0.547 | O 58% |
| 111 | 17.46 to 17.80 | 0.43 | 0.05 | 0.536 | O 61% |
| 112 | 17.81 to 17.94 | 0.33 | 0.03 | 0.528 | O 64% |
| 113 | 18.13 to 18.41 | 0.43 | 0.04 | 0.513 | O 60% |
| 114 | 18.82 to 19.10 | 0.39 | 0.03 | 0.489 | O 55% |
| 115 | 19.42 to 19.64 | 0.36 | 0.01 | 0.470 | O 49% |
| 116 | 19.67 to 19.88 | 0.28 | 0.02 | 0.461 | O 47% |
| 117 | 19.81 to 20.28 | 0.34 | 0.03 | 0.453 | O 48% |
| 118 | 20.25 to 20.51 | 0.32 | 0.03 | 0.440 | O 48% |
| 119 | 20.52 to 20.64 | 0.29 | 0.01 | 0.435 | O 47% |
| 120 | 20.65 to 20.91 | 0.37 | 0.02 | 0.427 | O 48% |
| 121 | 20.92 to 21.07 | 0.29 | 0.01 | 0.421 | O 49% |
| 122 | 21.12 to 21.37 | 0.31 | 0.01 | 0.413 | Si 49% |
| 123 | 21.73 to 22.06 | 0.31 | 0.02 | 0.394 | Si 56% |
| 124 | 22.22 to 22.57 | 0.27 | 0.02 | 0.377 | Si 63% |
| 125 | 22.84 to 23.14 | 0.31 | 0.04 | 0.360 | Si 63% |
| 126 | 23.06 to 23.29 | 0.31 | 0.03 | 0.354 | Si 66% |
| 127 | 23.30 to 23.56 | 0.33 | 0.02 | 0.346 | Si 72% |
| 128 | 23.78 to 24.10 | 0.25 | 0.02 | 0.333 | Si 77% |
| 129 | 23.94 to 24.24 | 0.27 | 0.03 | 0.328 | Si 78% |
| 130 | 24.13 to 24.34 | 0.27 | 0.01 | 0.324 | Si 77% |
| 131 | 24.30 to 24.52 | 0.29 | 0.02 | 0.320 | Si 77% |
| 132 | 24.50 to 24.79 | 0.32 | 0.01 | 0.314 | Si 77% |
| 133 | 26.06 to 26.15 | 0.19 | 0.01 | 0.276 | O 85% |
| 134 | 26.36 to 26.55 | 0.01 | 0.01 | 0.268 | O 87% |
| 135 | 27.31 to 27.46 | 0.22 | 0.06 | 0.247 | O 74% |
| 136 | 27.51 to 27.72 | 0.32 | 0.06 | 0.241 | O 70% |
| 137 | 27.68 to 28.22 | 0.29 | 0.07 | 0.235 | O 71% |
| 138 | 28.52 to 28.62 | 0.37 | 0.02 | 0.221 | O 69% |
| 139 | 28.56 to 28.87 | 0.39 | 0.02 | 0.218 | O 67% |
| 140 | 29.03 to 29.25 | 0.01 | 0.03 | 0.210 | O 76% |
| 141 | 29.79 to 29.88 | −0.06 | 0.01 | 0.196 | O 81% |
| 142 | 29.94 to 30.23 | −0.07 | 0.03 | 0.192 | O 76% |
| 143 | 30.32 to 30.42 | 0.00 | 0.03 | 0.186 | O 78% |
| 144 | 30.49 to 30.66 | 0.04 | 0.02 | 0.183 | O 78% |
| 145 | 30.64 to 30.76 | 0.07 | 0.02 | 0.180 | O 76% |
| 146 | 30.81 to 31.03 | 0.04 | 0.03 | 0.176 | O 74% |
| 147 | 31.08 to 31.24 | 0.16 | 0.02 | 0.173 | O 71% |
| 148 | 31.26 to 31.40 | 0.11 | 0.03 | 0.170 | O 75% |
| 149 | 31.38 to 31.60 | 0.09 | 0.02 | 0.167 | O 74% |
| 150 | 31.61 to 31.73 | −0.05 | 0.01 | 0.164 | O 76% |
| 151 | 31.69 to 31.94 | −0.08 | 0.04 | 0.162 | O 77% |
| 152 | 31.88 to 32.07 | 0.03 | 0.03 | 0.159 | O 78% |
| 153 | 32.07 to 32.19 | −0.02 | 0.01 | 0.156 | O 76% |
| 154 | 32.20 to 32.34 | −0.04 | 0.03 | 0.154 | O 76% |
| 155 | 32.41 to 32.59 | −0.08 | 0.01 | 0.150 | O 77% |
| 156 | 32.60 to 32.95 | −0.05 | 0.01 | 0.145 | O 80% |
| 157 | 32.91 to 33.37 | 0.02 | 0.02 | 0.141 | O 78% |
| 158 | 33.33 to 33.54 | −0.01 | 0.02 | 0.137 | O 77% |
| 159 | 33.50 to 33.83 | −0.03 | 0.03 | 0.134 | O 78% |
| 160 | 33.70 to 34.44 | −0.07 | 0.06 | 0.126 | O 79% |
| 161 | 34.38 to 34.57 | −0.14 | 0.03 | 0.124 | O 79% |
| 162 | 34.56 to 34.70 | −0.11 | 0.04 | 0.121 | O 80% |
| 163 | 34.66 to 34.83 | −0.14 | 0.03 | 0.120 | O 80% |
| 164 | 34.75 to 34.92 | −0.14 | 0.03 | 0.119 | O 79% |
| 165 | 34.89 to 35.08 | −0.11 | 0.04 | 0.117 | O 79% |
| 166 | 35.04 to 35.24 | −0.13 | 0.05 | 0.115 | O 78% |
| 167 | 35.19 to 35.73 | −0.04 | 0.03 | 0.112 | O 77% |
| 168 | 35.68 to 36.18 | −0.05 | 0.03 | 0.108 | O 77% |

#### Expansion to first order

Warming at a fixed cell builds up a thermal pressure, positive in compression, whose slope with temperature is Σ c·γᵢ/V over the modes, where c is a mode's heat capacity. Letting the cell yield turns that into α = S·Σ c·γ/V. At 300 K, Cv = 1.9314 k per atom and V = 15.146 Å³ per atom, so Cv/V = 1.7606 MPa/K.

| Direction | γ, weighted by heat capacity | Thermal pressure's slope (MPa/K) | α (10⁻⁶/K) |
| --- | --- | --- | --- |
| xx | 0.295 | 0.519 | 16.57 |
| yy | 0.530 | 0.933 | 18.59 |
| zz | 0.177 | 0.311 | −2.11 |
| yz | −0.213 | −0.374 | −24.43 |
| xz | 0.159 | 0.281 | 18.78 |
| xy | −0.020 | −0.036 | −5.42 |

The first three add up to a volume coefficient of 33.0×10⁻⁶/K, and the shears are engineering strains. The tensor's principal values are −9.9, 14.7, 28.3×10⁻⁶/K. Zero-point motion alone swells the static cell by 0.69% in volume. The heat capacity at constant pressure adds T·V·α·C·α, which is 0.0131 k per atom at 300 K.

| T (K) | γ = αBV/Cv | α along a (10⁻⁶/K) | along b | along c | α volume | Volume over the static one (%) | Cp (J/(K mol of atoms)) |
| --- | --- | --- | --- | --- | --- | --- | --- |
| 30 | 1.135 | 4.32 | 4.58 | 2.96 | 8.39 | 0.704 | 1.502 |
| 40 | 1.005 | 5.95 | 6.28 | 3.95 | 11.56 | 0.714 | 2.338 |
| 50 | 0.908 | 7.26 | 7.57 | 4.70 | 14.05 | 0.727 | 3.146 |
| 75 | 0.741 | 9.60 | 9.69 | 6.00 | 18.39 | 0.768 | 5.052 |
| 100 | 0.636 | 11.18 | 11.00 | 6.92 | 21.33 | 0.818 | 6.829 |
| 125 | 0.570 | 12.37 | 11.99 | 7.69 | 23.66 | 0.874 | 8.459 |
| 150 | 0.526 | 13.33 | 12.82 | 8.36 | 25.64 | 0.936 | 9.927 |
| 200 | 0.474 | 14.79 | 14.16 | 9.44 | 28.86 | 1.073 | 12.429 |
| 250 | 0.441 | 15.82 | 15.15 | 10.25 | 31.27 | 1.223 | 14.475 |
| 300 | 0.418 | 16.54 | 15.85 | 10.83 | 33.04 | 1.384 | 16.168 |
| 350 | 0.400 | 17.05 | 16.35 | 11.26 | 34.34 | 1.553 | 17.569 |
| 400 | 0.386 | 17.40 | 16.69 | 11.57 | 35.29 | 1.727 | 18.725 |
| 450 | 0.375 | 17.66 | 16.94 | 11.81 | 36.00 | 1.905 | 19.676 |
| 500 | 0.366 | 17.86 | 17.12 | 11.98 | 36.53 | 2.087 | 20.460 |
| 600 | 0.354 | 18.11 | 17.35 | 12.23 | 37.27 | 2.456 | 21.652 |
| 700 | 0.345 | 18.27 | 17.49 | 12.39 | 37.73 | 2.831 | 22.491 |
| 800 | 0.339 | 18.37 | 17.58 | 12.49 | 38.04 | 3.210 | 23.101 |
| 900 | 0.335 | 18.44 | 17.63 | 12.56 | 38.25 | 3.591 | 23.559 |
| 1000 | 0.332 | 18.49 | 17.67 | 12.62 | 38.41 | 3.975 | 23.912 |

Under 30 K the mesh is too coarse for the few modes that count.

#### The quasi-harmonic approximation over volume

At each of these volumes the cell's shape and the atoms were relaxed in the static potential, and the phonons were calculated again. Energies are in meV per atom, the static one being measured from the static minimum.

| Change (%) | Volume (Å³/atom) | Static energy | Static pressure (GPa) | Lowest mode (THz) | Mean (THz) | Phonons' free energy at 0 K | 300 K | 600 K | 900 K | In the fit |
| --- | --- | --- | --- | --- | --- | --- | --- | --- | --- | --- |
| −3.5 | 14.616 | 1.35 | 0.837 | 0.27 | 15.014 | 93.14 | 67.52 | −7.83 | −117.03 | yes |
| −2.0 | 14.843 | 0.43 | 0.463 | 0.27 | 14.977 | 92.91 | 67.05 | −8.67 | −118.25 | yes |
| −1.0 | 14.995 | 0.11 | 0.227 | 0.26 | 14.953 | 92.76 | 66.75 | −9.20 | −119.02 | yes |
| 0.0 | 15.146 | 0.00 | 0.000 | 0.26 | 14.930 | 92.62 | 66.46 | −9.71 | −119.78 | yes |
| 1.0 | 15.298 | 0.10 | −0.218 | 0.25 | 14.906 | 92.47 | 66.16 | −10.24 | −120.55 | yes |
| 2.0 | 15.449 | 0.41 | −0.427 | 0.25 | 14.882 | 92.32 | 65.87 | −10.77 | −121.32 | yes |
| 3.5 | 15.676 | 1.23 | −0.723 | 0.24 | 14.847 | 92.11 | 65.43 | −11.56 | −122.47 | yes |
| 5.0 | 15.903 | 2.45 | −0.990 | 0.11i | 14.813 | 91.89 | 64.96 | −12.40 | −123.72 | no |
| 7.0 | 16.206 | 4.20 | −1.106 | 0.25 | 14.805 | 91.84 | 64.69 | −12.96 | −124.56 | no |
| 9.5 | 16.585 | 7.49 | −1.691 | 0.24 | 14.735 | 91.41 | 64.26 | −13.56 | −125.38 | no |

Modes that are imaginary or under 0.1 THz are left out of the sums, and take their entropy with them. So the fit uses the longest run of volumes round the static one in which a real lowest mode keeps a third of its frequency, the share that is left out changes by under 0.05%, the cell relaxed, and the results lie on smooth curves.

The static energy is fitted by a third-order Birch–Murnaghan curve, which gives the calculated pressures within 0.01 GPa, and the phonons' free energy by a parabola, which misses it at 300 K by at most 0.008 meV per atom. Their sum F is least at the equilibrium volume. There B = V·∂²F/∂V², α = (∂s/∂V)/B with s the entropy, and Cp = Cv + T·V·B·α².

| T (K) | Volume (Å³/atom) | B (GPa) | α volume (10⁻⁶/K) | The same to first order | Cp (J/(K mol of atoms)) |
| --- | --- | --- | --- | --- | --- |
| 0 | 15.2532 | 21.9 | 0.0 | 0.0 | 0.000 |
| 50 | 15.2585 | 21.9 | 14.9 | 14.0 | 3.162 |
| 75 | 15.2652 | 21.8 | 19.4 | 18.4 | 5.065 |
| 100 | 15.2731 | 21.8 | 22.5 | 21.3 | 6.839 |
| 125 | 15.2821 | 21.8 | 24.9 | 23.7 | 8.467 |
| 150 | 15.2922 | 21.7 | 27.0 | 25.6 | 9.934 |
| 200 | 15.3142 | 21.7 | 30.4 | 28.9 | 12.431 |
| 250 | 15.3383 | 21.6 | 33.0 | 31.3 | 14.471 |
| 300 | 15.3646 | 21.5 | 34.9 | 33.0 | 16.158 |
| 350 | 15.3919 | 21.4 | 36.4 | 34.3 | 17.553 |
| 400 | 15.4205 | 21.3 | 37.5 | 35.3 | 18.702 |
| 450 | 15.4496 | 21.2 | 38.3 | 36.0 | 19.647 |
| 500 | 15.4796 | 21.1 | 39.0 | 36.5 | 20.425 |
| 600 | 15.5411 | 20.9 | 40.1 | 37.3 | 21.606 |
| 700 | 15.6039 | 20.7 | 40.8 | 37.7 | 22.436 |
| 800 | 15.6683 | 20.5 | 41.5 | 38.0 | 23.037 |

By 900 K the least free energy has left the volumes in the fit, and no value is given.

#### Error bars

The first-order calculation was repeated with a supercell of 1176 atoms, a mesh of 6×6×4 and strains of ±1.0%. Its lowest mode is 0.51i THz. At 300 K the two runs give the following.

| Run | α along a (10⁻⁶/K) | along b | along c | α volume | γ = αBV/Cv | Static B (GPa) | Cp (J/(K mol of atoms)) | Entropy (J/(K mol of atoms)) |
| --- | --- | --- | --- | --- | --- | --- | --- | --- |
| Main | 16.54 | 15.85 | 10.83 | 33.04 | 0.42 | 22.26 | 16.17 | 17.49 |
| Repeated | 16.51 | 15.81 | 10.65 | 33.01 | 0.42 | 22.26 | 16.16 | 17.48 |

The fit over volume was repeated without an outer volume.

| Fit | B (GPa) | α volume (10⁻⁶/K) |
| --- | --- | --- |
| All volumes | 21.50 | 34.91 |
| Without the smallest | 21.23 | 35.47 |
| Without the largest | 21.72 | 33.87 |

| Value | Source | Arithmetic | Change |
| --- | --- | --- | --- |
| Volume expansion, first order (10⁻⁶/K) | supercell, mesh and strain | 33.01 − 33.04 | −0.03 |
| Volume expansion, first order (10⁻⁶/K) | the two theories | 34.91 − 33.04 | 1.87 |
| Volume expansion, quasi-harmonic over volume (10⁻⁶/K) | the two theories | 33.04 − 34.91 | −1.87 |
| Volume expansion, quasi-harmonic over volume (10⁻⁶/K) | the fit's range | 33.87 − 34.91 | −1.04 |
| Grüneisen parameter, αBV/Cv | supercell, mesh and strain | 0.42 − 0.42 | 0.00 |
| Grüneisen parameter, αBV/Cv | the two theories | 1.87 × 0.0126, which is BV/Cv in 10⁶ K | 0.02 |
| Cp (J/(K mol of atoms)) | supercell, mesh and strain | 16.16 − 16.17 | −0.01 |
| Cp (J/(K mol of atoms)) | the expansion's bar | 2 × 1.87/52.90 × 0.11, which is Cp − Cv; 52.90 is the sum of the principal expansions without their signs | 0.01 |
| Vibrational entropy (J/(K mol of atoms)) | supercell, mesh and strain | 17.48 − 17.49 | −0.01 |
| Static bulk modulus (GPa) | supercell, mesh and strain | 22.26 − 22.26 | 0.00 |
| Bulk modulus, quasi-harmonic over volume (GPa) | the fit's range | 21.23 − 21.50 | −0.27 |

A value's bar is the root of the sum of the squares of its changes, and at least one in the last place that is printed.

### Ordering F2-1

The ordering (P-1, 28 atoms) was taken from DFT and relaxed again in the learned potential, since phonons need a structure at rest in the forces that are used. Its volume went from 14.832 to 15.142 Å³ per atom, a change of 2.1%, and the furthest that an atom moved within the cell was 0.151 Å. The conventional cell is then a = 4.931, b = 8.411 and c = 11.006 Å, with α = 68.6°, β = 85.9° and γ = 87.9°.

The force constants come from moving each of the 28 atoms of the primitive cell by ±0.02 Å along three axes, in a supercell of 2688 atoms whose shortest repeat is 37.2 Å. On a mesh of 12×8×6 wave vectors, which avoids Γ, the frequencies reach 36.95 THz and average 14.93 THz. As interpolated, the lowest is imaginary, at 0.14i THz, and the 0.00% of the modes that are imaginary or under 0.1 THz are left out of every sum.

The softest interpolated modes were calculated again in supercells that hold their wave vectors, which are given in the conventional cell's reciprocal axes.

| q | Atoms in the supercell | Lowest mode as interpolated (THz) | Calculated directly (THz) |
| --- | --- | --- | --- |
| (0, −1/9, −1/9) | 252 | 0.28i | 0.32 |
| (0, 1/8, 1/8) | 224 | 0.28i | 0.36 |

The mesh's modes are spread as follows, per atom of the crystal. Each mode is divided among the elements by their shares of its kinetic energy.

| Frequency (THz) | All | O | Si | Ge | Sn |
| --- | --- | --- | --- | --- | --- |
| 0.00 to 1.23 | 0.0368 | 0.0141 | 0.0052 | 0.0057 | 0.0118 |
| 1.23 to 2.46 | 0.2039 | 0.0892 | 0.0210 | 0.0310 | 0.0627 |
| 2.46 to 3.70 | 0.2148 | 0.1028 | 0.0239 | 0.0239 | 0.0642 |
| 3.70 to 4.93 | 0.1324 | 0.0679 | 0.0213 | 0.0124 | 0.0308 |
| 4.93 to 6.16 | 0.1479 | 0.0882 | 0.0207 | 0.0193 | 0.0197 |
| 6.16 to 7.39 | 0.1710 | 0.1217 | 0.0229 | 0.0182 | 0.0082 |
| 7.39 to 8.62 | 0.1386 | 0.1041 | 0.0169 | 0.0152 | 0.0025 |
| 8.62 to 9.85 | 0.1424 | 0.1074 | 0.0208 | 0.0124 | 0.0018 |
| 9.85 to 11.09 | 0.1753 | 0.1398 | 0.0233 | 0.0101 | 0.0021 |
| 11.09 to 12.32 | 0.1876 | 0.1454 | 0.0264 | 0.0105 | 0.0053 |
| 12.32 to 13.55 | 0.1658 | 0.1240 | 0.0295 | 0.0099 | 0.0025 |
| 13.55 to 14.78 | 0.1250 | 0.0917 | 0.0289 | 0.0030 | 0.0014 |
| 14.78 to 16.01 | 0.0475 | 0.0336 | 0.0110 | 0.0026 | 0.0003 |
| 16.01 to 17.24 | 0.0615 | 0.0405 | 0.0171 | 0.0036 | 0.0003 |
| 17.24 to 18.48 | 0.0492 | 0.0296 | 0.0154 | 0.0042 | 0.0001 |
| 18.48 to 19.71 | 0.0156 | 0.0082 | 0.0065 | 0.0009 | 0.0000 |
| 19.71 to 20.94 | 0.1272 | 0.0649 | 0.0489 | 0.0134 | 0.0001 |
| 20.94 to 22.17 | 0.0547 | 0.0227 | 0.0277 | 0.0042 | 0.0000 |
| 22.17 to 23.40 | 0.0525 | 0.0156 | 0.0356 | 0.0013 | 0.0000 |
| 23.40 to 24.63 | 0.0910 | 0.0200 | 0.0704 | 0.0006 | 0.0000 |
| 24.63 to 25.87 | 0.0195 | 0.0064 | 0.0126 | 0.0004 | 0.0000 |
| 25.87 to 27.10 | 0.0681 | 0.0573 | 0.0026 | 0.0079 | 0.0003 |
| 27.10 to 28.33 | 0.0350 | 0.0221 | 0.0127 | 0.0001 | 0.0000 |
| 28.33 to 29.56 | 0.0464 | 0.0324 | 0.0134 | 0.0006 | 0.0000 |
| 29.56 to 30.79 | 0.1167 | 0.0868 | 0.0281 | 0.0018 | 0.0000 |
| 30.79 to 32.02 | 0.0200 | 0.0155 | 0.0043 | 0.0002 | 0.0000 |
| 32.02 to 33.26 | 0.1451 | 0.1109 | 0.0339 | 0.0002 | 0.0000 |
| 33.26 to 34.49 | 0.0394 | 0.0305 | 0.0087 | 0.0003 | 0.0000 |
| 34.49 to 35.72 | 0.1554 | 0.1253 | 0.0297 | 0.0004 | 0.0000 |
| 35.72 to 36.95 | 0.0135 | 0.0100 | 0.0035 | 0.0000 | 0.0000 |

#### Heat capacity and entropy

With x = hν/kT, a mode adds k·x²eˣ/(eˣ − 1)² to the heat capacity, k[x/(eˣ − 1) − ln(1 − e⁻ˣ)] to the entropy, and hν/2 + kT ln(1 − e⁻ˣ) to the free energy. These are averaged over the mesh, and given per atom. The mean square frequency is 334.13 THz², which corresponds to a Debye temperature of (h/k)·√(5⟨ν²⟩/3) = 1133 K.

| T (K) | Free energy (meV) | Energy (meV) | Entropy (k) | Cv (k) | Cv (J/(g K)) |
| --- | --- | --- | --- | --- | --- |
| 0 | 92.60 | 92.60 | 0.0000 | 0.0000 | 0.0000 |
| 30 | 92.53 | 92.75 | 0.0844 | 0.1836 | 0.0509 |
| 40 | 92.43 | 92.95 | 0.1509 | 0.2830 | 0.0785 |
| 50 | 92.27 | 93.24 | 0.2244 | 0.3785 | 0.1050 |
| 75 | 91.58 | 94.30 | 0.4211 | 0.6049 | 0.1678 |
| 100 | 90.45 | 95.84 | 0.6247 | 0.8182 | 0.2270 |
| 125 | 88.89 | 97.81 | 0.8287 | 1.0146 | 0.2815 |
| 150 | 86.89 | 100.19 | 1.0296 | 1.1910 | 0.3304 |
| 200 | 81.61 | 105.99 | 1.4147 | 1.4899 | 0.4133 |
| 250 | 74.73 | 112.95 | 1.7742 | 1.7329 | 0.4807 |
| 300 | 66.36 | 120.86 | 2.1084 | 1.9331 | 0.5363 |
| 350 | 56.60 | 129.56 | 2.4192 | 2.0981 | 0.5821 |
| 400 | 45.54 | 138.90 | 2.7085 | 2.2337 | 0.6197 |
| 450 | 33.28 | 148.77 | 2.9782 | 2.3449 | 0.6505 |
| 500 | 19.90 | 159.08 | 3.2302 | 2.4362 | 0.6759 |
| 600 | −9.94 | 180.70 | 3.6873 | 2.5736 | 0.7140 |
| 700 | −43.49 | 203.32 | 4.0916 | 2.6689 | 0.7404 |
| 800 | −80.34 | 226.62 | 4.4526 | 2.7368 | 0.7592 |
| 900 | −120.13 | 250.43 | 4.7780 | 2.7864 | 0.7730 |
| 1000 | −162.60 | 274.61 | 5.0736 | 2.8236 | 0.7833 |

#### Stiffness

The cell was strained by ±0.6% in each of the six Voigt directions, with shears as engineering strains, and its atoms were relaxed each time. x, y and z are the Cartesian axes in which the conventional cell's unit vectors are a = (1.000, 0.002, 0.000), b = (0.036, 0.999, −0.004), c = (0.071, 0.366, 0.928). Stresses are in GPa, and positive in tension.

| Strain | xx | yy | zz | yz | xz | xy | Energy (meV/atom) | Largest shift (Å) |
| --- | --- | --- | --- | --- | --- | --- | --- | --- |
| +xx | 0.352 | −0.010 | 0.002 | 0.010 | −0.005 | 0.002 | 0.100 | 0.039 |
| −xx | −0.353 | 0.015 | −0.012 | −0.009 | 0.006 | 0.000 | 0.100 | 0.038 |
| +yy | −0.013 | 0.363 | 0.057 | 0.059 | 0.050 | −0.037 | 0.103 | 0.028 |
| −yy | 0.013 | −0.359 | −0.059 | −0.061 | −0.050 | 0.034 | 0.102 | 0.027 |
| +zz | 0.003 | 0.055 | 0.446 | −0.030 | −0.055 | 0.003 | 0.127 | 0.029 |
| −zz | −0.011 | −0.062 | −0.445 | 0.033 | 0.050 | −0.002 | 0.126 | 0.031 |
| +yz | 0.008 | 0.060 | −0.032 | 0.130 | 0.008 | −0.006 | 0.037 | 0.023 |
| −yz | −0.012 | −0.060 | 0.031 | −0.123 | −0.007 | 0.004 | 0.035 | 0.026 |
| +xz | −0.007 | 0.051 | −0.053 | 0.009 | 0.134 | −0.059 | 0.038 | 0.018 |
| −xz | 0.004 | −0.049 | 0.054 | −0.006 | −0.136 | 0.059 | 0.044 | 0.017 |
| +xy | 0.002 | −0.035 | 0.003 | −0.005 | −0.059 | 0.233 | 0.071 | 0.010 |
| −xy | −0.001 | 0.036 | −0.002 | 0.006 | 0.059 | −0.234 | 0.072 | 0.010 |

Each column of the stiffness is the difference between two such stresses over 0.012. So C₁₁ = (0.352 − (−0.353))/0.012 = 58.8 GPa. Making the matrix symmetric and giving it the relaxed structure's symmetry changes no entry by more than 0.1 GPa.

| C (GPa) | xx | yy | zz | yz | xz | xy |
| --- | --- | --- | --- | --- | --- | --- |
| xx | 58.8 | −2.2 | 1.2 | 1.7 | −0.9 | 0.2 |
| yy | −2.2 | 60.1 | 9.8 | 10.0 | 8.4 | −6.0 |
| zz | 1.2 | 9.8 | 74.3 | −5.2 | −8.9 | 0.4 |
| yz | 1.7 | 10.0 | −5.2 | 21.0 | 1.2 | −0.8 |
| xz | −0.9 | 8.4 | −8.9 | 1.2 | 22.5 | −9.9 |
| xy | 0.2 | −6.0 | 0.4 | −0.8 | −9.9 | 38.9 |

Its least eigenvalue is 14.8 GPa, so it resists every strain. Its inverse is the compliance S, and one over the sum of S's upper left nine entries is the static bulk modulus under even pressure, 22.2 GPa.

#### Grüneisen parameters

The force constants were calculated again in each of the twelve strained cells. A mode with eigenvector e and angular frequency ω then has γᵢ = −⟨e|∂D/∂εᵢ|e⟩/(2ω²) = −∂ln ω/∂εᵢ, where D is the dynamical matrix, and its volume parameter is the mean of γ along x, y and z. The optical modes at Γ are these. Modes within 0.005 THz share their mean. No separate long-range electric term is added to the phonons, so the splitting of longitudinal from transverse optical modes is missing at Γ and rough near it.

| Mode | THz | Mostly | γ xx | γ yy | γ zz | γ volume |
| --- | --- | --- | --- | --- | --- | --- |
| 4 | 1.06 | O 48% | 4.64 | −0.22 | −6.18 | −0.59 |
| 5 | 1.18 | O 45% | 3.94 | 2.96 | 2.11 | 3.00 |
| 6 | 1.48 | O 81% | 9.14 | 3.09 | 2.85 | 5.03 |
| 7 | 1.88 | O 48% | 1.94 | 0.71 | −0.61 | 0.68 |
| 8 | 2.22 | O 48% | 2.41 | 2.47 | 0.52 | 1.80 |
| 9 | 2.62 | O 43% | 1.13 | 1.66 | −0.70 | 0.70 |
| 10 | 2.95 | Sn 56% | 0.84 | 0.33 | 1.40 | 0.86 |
| 11 | 3.03 | O 48% | 1.48 | 1.05 | −1.03 | 0.50 |
| 12 | 3.04 | O 56% | 1.78 | 0.86 | 2.18 | 1.61 |
| 13 | 3.17 | O 68% | 1.16 | 0.55 | −0.63 | 0.36 |
| 14 | 3.52 | O 38% | 1.12 | 0.80 | 1.10 | 1.01 |
| 15 | 3.83 | O 47% | 1.74 | 0.46 | 0.61 | 0.93 |
| 16 | 4.83 | O 50% | 1.63 | 1.45 | 0.67 | 1.25 |
| 17 | 4.92 | Sn 48% | 0.71 | −0.27 | 0.19 | 0.21 |
| 18 | 5.03 | O 53% | 0.86 | 0.58 | 0.53 | 0.66 |
| 19 | 5.41 | O 56% | 0.41 | 0.47 | 1.08 | 0.65 |
| 20 | 5.73 | O 45% | 0.40 | 0.81 | 0.64 | 0.62 |
| 21 | 5.84 | O 91% | 0.23 | −0.05 | −1.02 | −0.28 |
| 22 | 6.25 | O 78% | 0.14 | 0.10 | −0.80 | −0.18 |
| 23 | 6.34 | O 53% | 0.46 | 0.25 | 0.35 | 0.35 |
| 24 | 6.49 | O 78% | 1.28 | 0.45 | 0.19 | 0.64 |
| 25 | 7.48 | O 84% | −0.23 | 0.32 | −0.24 | −0.05 |
| 26 | 7.54 | O 77% | −0.01 | 0.01 | 0.00 | 0.00 |
| 27 | 7.72 | O 76% | 0.21 | 0.03 | 0.16 | 0.14 |
| 28 | 7.76 | O 84% | −0.12 | 0.28 | 0.05 | 0.07 |
| 29 | 8.00 | O 80% | −0.53 | 0.29 | −0.04 | −0.09 |
| 30 | 8.51 | O 85% | −0.26 | 0.13 | −0.04 | −0.06 |
| 31 | 9.11 | O 75% | 0.12 | 0.35 | 0.17 | 0.21 |
| 32 | 9.12 | O 72% | −0.40 | −0.08 | 0.01 | −0.16 |
| 33 | 9.86 | O 79% | 0.38 | −0.04 | 0.35 | 0.23 |
| 34 | 9.89 | O 80% | −0.23 | 0.16 | 0.33 | 0.09 |
| 35 | 10.24 | O 75% | −0.29 | −0.05 | 0.32 | −0.01 |
| 36 | 10.46 | O 84% | 0.53 | 0.49 | 0.05 | 0.36 |
| 37 | 10.75 | O 82% | −0.29 | 0.06 | 0.06 | −0.06 |
| 38 | 11.01 | O 81% | −0.49 | 0.20 | 0.33 | 0.02 |
| 39 | 11.14 | O 87% | −0.53 | 0.30 | 0.18 | −0.02 |
| 40 | 11.26 | O 80% | 0.31 | 0.34 | 0.02 | 0.22 |
| 41 | 11.62 | O 69% | 0.43 | 0.39 | 0.00 | 0.27 |
| 42 | 11.81 | O 85% | 0.36 | 0.20 | 0.70 | 0.42 |
| 43 | 12.01 | O 61% | −0.34 | −0.33 | 0.23 | −0.15 |
| 44 | 12.35 | O 61% | 0.31 | 0.47 | 0.17 | 0.32 |
| 45 | 12.85 | O 73% | 0.14 | −0.01 | 0.00 | 0.04 |
| 46 | 13.17 | O 83% | 0.97 | 0.34 | −0.14 | 0.39 |
| 47 | 13.18 | O 68% | 0.33 | 0.00 | 0.11 | 0.15 |
| 48 | 13.39 | O 66% | 0.85 | 0.27 | 0.15 | 0.42 |
| 49 | 13.76 | O 74% | 0.63 | 0.49 | 0.11 | 0.41 |
| 50 | 13.93 | O 70% | 0.49 | 0.33 | 0.10 | 0.31 |
| 51 | 14.24 | O 80% | 1.31 | 0.46 | 0.28 | 0.68 |
| 52 | 14.82 | O 78% | 0.09 | −0.12 | −0.02 | −0.02 |
| 53 | 15.55 | O 71% | 1.10 | 0.48 | 0.45 | 0.68 |
| 54 | 15.83 | O 67% | 0.45 | 0.23 | 0.42 | 0.36 |
| 55 | 16.49 | O 60% | 0.56 | 0.42 | 0.39 | 0.46 |
| 56 | 17.59 | O 54% | 0.71 | 0.43 | 0.32 | 0.49 |
| 57 | 19.49 | O 50% | 0.12 | 0.59 | −0.07 | 0.21 |
| 58 | 20.05 | O 52% | 0.41 | 0.47 | 0.10 | 0.32 |
| 59 | 20.28 | O 53% | 0.62 | 0.49 | 0.13 | 0.41 |
| 60 | 20.82 | O 55% | 0.27 | 0.56 | −0.03 | 0.27 |
| 61 | 21.71 | Si 54% | 0.25 | 0.13 | 0.08 | 0.15 |
| 62 | 22.47 | Si 70% | 0.15 | 0.33 | −0.07 | 0.14 |
| 63 | 22.96 | Si 71% | 0.19 | 0.12 | 0.16 | 0.16 |
| 64 | 23.79 | Si 81% | 0.37 | 0.15 | 0.42 | 0.31 |
| 65 | 24.00 | Si 75% | 0.37 | 0.18 | 0.38 | 0.31 |
| 66 | 24.19 | Si 83% | 0.18 | 0.27 | 0.03 | 0.16 |
| 67 | 26.11 | O 82% | 0.02 | 0.05 | 0.58 | 0.22 |
| 68 | 26.13 | O 84% | −0.01 | 0.01 | 0.58 | 0.19 |
| 69 | 27.66 | O 67% | 0.07 | 0.40 | 0.91 | 0.46 |
| 70 | 29.04 | O 73% | −0.02 | 0.19 | 0.75 | 0.31 |
| 71 | 29.50 | O 74% | −0.18 | −0.08 | 0.00 | −0.09 |
| 72 | 29.57 | O 73% | −0.23 | −0.10 | 0.00 | −0.11 |
| 73 | 29.86 | O 75% | 0.04 | −0.13 | −0.03 | −0.04 |
| 74 | 30.40 | O 74% | 0.11 | −0.09 | 0.00 | 0.01 |
| 75 | 31.80 | O 86% | −0.06 | −0.16 | −0.11 | −0.11 |
| 76 | 32.46 | O 77% | −0.36 | 0.05 | −0.19 | −0.17 |
| 77 | 32.46 | O 77% | −0.36 | 0.05 | −0.19 | −0.17 |
| 78 | 32.64 | O 74% | −0.04 | 0.00 | 0.14 | 0.03 |
| 79 | 32.79 | O 77% | −0.02 | −0.03 | 0.04 | 0.00 |
| 80 | 34.68 | O 81% | −0.09 | 0.03 | 0.08 | 0.01 |
| 81 | 34.77 | O 79% | −0.16 | −0.07 | −0.23 | −0.15 |
| 82 | 35.04 | O 79% | −0.14 | 0.07 | 0.49 | 0.14 |
| 83 | 35.15 | O 81% | −0.05 | −0.01 | 0.36 | 0.10 |
| 84 | 35.40 | O 82% | −0.27 | 0.04 | −0.22 | −0.15 |

Over the whole mesh, with the branches numbered by frequency at each wave vector:

| Branch | Range (THz) | Mean γ | Its standard deviation | Heat capacity at 300 K (k) | Mostly |
| --- | --- | --- | --- | --- | --- |
| 1 | 0.14i to 1.60 | 0.66 | 1.10 | 0.994 | O 38% |
| 2 | 0.30 to 1.92 | 0.79 | 0.58 | 0.996 | O 40% |
| 3 | 0.42 to 2.09 | 0.67 | 0.63 | 0.995 | O 39% |
| 4 | 1.13 to 2.28 | 0.69 | 0.60 | 0.993 | O 40% |
| 5 | 1.16 to 2.47 | 0.71 | 0.55 | 0.992 | O 43% |
| 6 | 1.53 to 2.66 | 0.71 | 0.73 | 0.990 | O 52% |
| 7 | 1.86 to 2.77 | 0.60 | 0.35 | 0.988 | O 46% |
| 8 | 2.01 to 3.02 | 0.69 | 0.39 | 0.986 | O 45% |
| 9 | 2.42 to 3.31 | 0.63 | 0.29 | 0.984 | O 42% |
| 10 | 2.61 to 3.63 | 0.57 | 0.31 | 0.981 | O 44% |
| 11 | 2.76 to 3.73 | 0.44 | 0.33 | 0.978 | O 52% |
| 12 | 3.01 to 3.88 | 0.41 | 0.27 | 0.976 | O 55% |
| 13 | 3.11 to 4.17 | 0.31 | 0.22 | 0.972 | O 58% |
| 14 | 3.45 to 4.46 | 0.29 | 0.26 | 0.968 | O 53% |
| 15 | 3.55 to 4.71 | 0.25 | 0.24 | 0.963 | O 52% |
| 16 | 4.22 to 5.08 | 0.15 | 0.28 | 0.955 | O 42% |
| 17 | 4.49 to 5.46 | 0.20 | 0.47 | 0.948 | O 57% |
| 18 | 4.64 to 5.96 | 0.23 | 0.28 | 0.943 | O 58% |
| 19 | 4.85 to 6.08 | 0.21 | 0.28 | 0.938 | O 58% |
| 20 | 4.94 to 6.31 | 0.27 | 0.36 | 0.932 | O 61% |
| 21 | 5.62 to 6.66 | 0.14 | 0.23 | 0.924 | O 63% |
| 22 | 5.98 to 6.84 | −0.01 | 0.22 | 0.918 | O 68% |
| 23 | 6.24 to 7.30 | 0.17 | 0.22 | 0.912 | O 74% |
| 24 | 6.33 to 7.40 | 0.37 | 0.28 | 0.907 | O 71% |
| 25 | 6.59 to 7.51 | 0.21 | 0.23 | 0.900 | O 74% |
| 26 | 6.78 to 7.73 | 0.19 | 0.24 | 0.892 | O 73% |
| 27 | 7.42 to 8.21 | 0.17 | 0.14 | 0.879 | O 76% |
| 28 | 7.77 to 8.32 | 0.11 | 0.11 | 0.872 | O 75% |
| 29 | 8.00 to 8.73 | −0.03 | 0.09 | 0.864 | O 77% |
| 30 | 8.38 to 8.99 | −0.03 | 0.09 | 0.854 | O 76% |
| 31 | 8.63 to 9.50 | −0.01 | 0.09 | 0.845 | O 74% |
| 32 | 8.85 to 9.74 | 0.06 | 0.12 | 0.837 | O 76% |
| 33 | 9.32 to 9.85 | 0.09 | 0.10 | 0.824 | O 76% |
| 34 | 9.64 to 10.24 | 0.06 | 0.11 | 0.813 | O 79% |
| 35 | 9.96 to 10.52 | 0.07 | 0.09 | 0.803 | O 77% |
| 36 | 10.30 to 10.65 | 0.12 | 0.15 | 0.796 | O 81% |
| 37 | 10.44 to 10.92 | 0.10 | 0.18 | 0.789 | O 81% |
| 38 | 10.70 to 11.18 | 0.13 | 0.14 | 0.781 | O 81% |
| 39 | 10.88 to 11.40 | 0.12 | 0.11 | 0.772 | O 79% |
| 40 | 11.12 to 11.57 | 0.18 | 0.11 | 0.764 | O 79% |
| 41 | 11.39 to 11.80 | 0.21 | 0.08 | 0.757 | O 79% |
| 42 | 11.64 to 12.08 | 0.24 | 0.11 | 0.748 | O 77% |
| 43 | 11.82 to 12.43 | 0.27 | 0.10 | 0.739 | O 74% |
| 44 | 12.05 to 12.61 | 0.25 | 0.10 | 0.731 | O 70% |
| 45 | 12.27 to 13.01 | 0.29 | 0.09 | 0.719 | O 75% |
| 46 | 12.48 to 13.25 | 0.35 | 0.14 | 0.711 | O 76% |
| 47 | 12.72 to 13.36 | 0.33 | 0.11 | 0.704 | O 77% |
| 48 | 12.89 to 13.66 | 0.27 | 0.12 | 0.697 | O 75% |
| 49 | 13.45 to 14.02 | 0.27 | 0.12 | 0.681 | O 75% |
| 50 | 13.84 to 14.30 | 0.23 | 0.12 | 0.669 | O 70% |
| 51 | 14.02 to 14.64 | 0.31 | 0.18 | 0.658 | O 74% |
| 52 | 14.31 to 15.33 | 0.08 | 0.11 | 0.642 | O 76% |
| 53 | 15.60 to 16.17 | 0.43 | 0.05 | 0.599 | O 68% |
| 54 | 15.84 to 16.80 | 0.40 | 0.11 | 0.582 | O 68% |
| 55 | 16.52 to 18.03 | 0.42 | 0.06 | 0.550 | O 62% |
| 56 | 17.12 to 18.43 | 0.41 | 0.07 | 0.528 | O 59% |
| 57 | 19.47 to 20.04 | 0.34 | 0.10 | 0.462 | O 51% |
| 58 | 19.56 to 20.27 | 0.36 | 0.06 | 0.455 | O 52% |
| 59 | 19.97 to 20.47 | 0.41 | 0.06 | 0.446 | O 51% |
| 60 | 20.16 to 20.90 | 0.37 | 0.06 | 0.435 | O 50% |
| 61 | 21.39 to 21.82 | 0.20 | 0.02 | 0.400 | Si 51% |
| 62 | 21.76 to 22.63 | 0.20 | 0.04 | 0.385 | Si 58% |
| 63 | 22.77 to 23.32 | 0.22 | 0.04 | 0.360 | Si 68% |
| 64 | 23.66 to 24.01 | 0.32 | 0.01 | 0.335 | Si 73% |
| 65 | 23.94 to 24.43 | 0.24 | 0.04 | 0.325 | Si 81% |
| 66 | 24.13 to 24.78 | 0.28 | 0.05 | 0.317 | Si 78% |
| 67 | 25.83 to 26.21 | 0.18 | 0.01 | 0.279 | O 84% |
| 68 | 25.94 to 26.64 | 0.18 | 0.03 | 0.275 | O 84% |
| 69 | 27.47 to 28.66 | 0.44 | 0.04 | 0.240 | O 63% |
| 70 | 28.89 to 29.06 | 0.35 | 0.03 | 0.212 | O 69% |
| 71 | 29.50 to 29.68 | −0.04 | 0.03 | 0.201 | O 74% |
| 72 | 29.57 to 29.93 | −0.03 | 0.04 | 0.196 | O 73% |
| 73 | 29.86 to 30.43 | −0.05 | 0.03 | 0.190 | O 76% |
| 74 | 30.43 to 31.95 | −0.07 | 0.04 | 0.176 | O 75% |
| 75 | 31.83 to 32.64 | −0.08 | 0.04 | 0.154 | O 79% |
| 76 | 32.34 to 32.68 | −0.07 | 0.05 | 0.151 | O 76% |
| 77 | 32.44 to 32.74 | −0.06 | 0.06 | 0.150 | O 76% |
| 78 | 32.69 to 32.79 | 0.04 | 0.06 | 0.147 | O 76% |
| 79 | 32.81 to 34.48 | −0.09 | 0.04 | 0.132 | O 76% |
| 80 | 34.32 to 34.78 | 0.00 | 0.06 | 0.122 | O 82% |
| 81 | 34.74 to 35.05 | −0.10 | 0.08 | 0.118 | O 82% |
| 82 | 34.95 to 35.29 | −0.09 | 0.08 | 0.116 | O 81% |
| 83 | 35.18 to 35.72 | −0.05 | 0.06 | 0.112 | O 79% |
| 84 | 35.38 to 36.95 | 0.00 | 0.08 | 0.108 | O 76% |

#### Expansion to first order

Warming at a fixed cell builds up a thermal pressure, positive in compression, whose slope with temperature is Σ c·γᵢ/V over the modes, where c is a mode's heat capacity. Letting the cell yield turns that into α = S·Σ c·γ/V. At 300 K, Cv = 1.9331 k per atom and V = 15.142 Å³ per atom, so Cv/V = 1.7625 MPa/K.

| Direction | γ, weighted by heat capacity | Thermal pressure's slope (MPa/K) | α (10⁻⁶/K) |
| --- | --- | --- | --- |
| xx | 0.443 | 0.780 | 14.70 |
| yy | 0.286 | 0.504 | 16.97 |
| zz | 0.140 | 0.247 | −2.86 |
| yz | −0.286 | −0.504 | −33.04 |
| xz | −0.111 | −0.196 | −11.54 |
| xy | 0.135 | 0.237 | 5.04 |

The first three add up to a volume coefficient of 28.8×10⁻⁶/K, and the shears are engineering strains. The tensor's principal values are −12.7, 13.3, 28.2×10⁻⁶/K. Zero-point motion alone swells the static cell by 0.66% in volume. The heat capacity at constant pressure adds T·V·α·C·α, which is 0.0130 k per atom at 300 K.

| T (K) | γ = αBV/Cv | α along a (10⁻⁶/K) | along b | along c | α volume | Volume over the static one (%) | Cp (J/(K mol of atoms)) |
| --- | --- | --- | --- | --- | --- | --- | --- |
| 30 | 0.959 | 4.28 | 4.57 | −5.03 | 7.22 | 0.664 | 1.528 |
| 40 | 0.861 | 5.85 | 6.35 | −6.63 | 10.00 | 0.672 | 2.356 |
| 50 | 0.782 | 7.02 | 7.73 | −7.80 | 12.14 | 0.683 | 3.152 |
| 75 | 0.634 | 8.88 | 10.11 | −9.59 | 15.74 | 0.719 | 5.041 |
| 100 | 0.541 | 10.02 | 11.70 | −10.57 | 18.17 | 0.761 | 6.823 |
| 125 | 0.484 | 10.91 | 12.92 | −11.18 | 20.15 | 0.809 | 8.464 |
| 150 | 0.448 | 11.69 | 13.93 | −11.57 | 21.90 | 0.862 | 9.941 |
| 200 | 0.406 | 13.00 | 15.47 | −11.97 | 24.84 | 0.979 | 12.448 |
| 250 | 0.381 | 13.99 | 16.55 | −12.05 | 27.11 | 1.109 | 14.492 |
| 300 | 0.363 | 14.71 | 17.29 | −11.97 | 28.81 | 1.249 | 16.180 |
| 350 | 0.349 | 15.22 | 17.79 | −11.82 | 30.05 | 1.396 | 17.577 |
| 400 | 0.338 | 15.57 | 18.15 | −11.65 | 30.98 | 1.549 | 18.727 |
| 450 | 0.329 | 15.83 | 18.40 | −11.48 | 31.66 | 1.706 | 19.675 |
| 500 | 0.322 | 16.01 | 18.59 | −11.33 | 32.19 | 1.865 | 20.457 |
| 600 | 0.312 | 16.25 | 18.83 | −11.09 | 32.91 | 2.191 | 21.644 |
| 700 | 0.305 | 16.39 | 18.98 | −10.90 | 33.36 | 2.523 | 22.480 |
| 800 | 0.300 | 16.47 | 19.07 | −10.77 | 33.66 | 2.858 | 23.088 |
| 900 | 0.296 | 16.53 | 19.13 | −10.66 | 33.87 | 3.195 | 23.544 |
| 1000 | 0.294 | 16.57 | 19.18 | −10.58 | 34.02 | 3.535 | 23.895 |

Under 30 K the mesh is too coarse for the few modes that count.

#### The quasi-harmonic approximation over volume

At each of these volumes the cell's shape and the atoms were relaxed in the static potential, and the phonons were calculated again. Energies are in meV per atom, the static one being measured from the static minimum.

| Change (%) | Volume (Å³/atom) | Static energy | Static pressure (GPa) | Lowest mode (THz) | Mean (THz) | Phonons' free energy at 0 K | 300 K | 600 K | 900 K | In the fit |
| --- | --- | --- | --- | --- | --- | --- | --- | --- | --- | --- |
| −3.5 | 14.612 | 1.36 | 0.847 | 0.09i | 15.008 | 93.10 | 67.35 | −8.20 | −117.59 | yes |
| −2.0 | 14.840 | 0.43 | 0.465 | 0.13i | 14.972 | 92.88 | 66.90 | −9.00 | −118.75 | yes |
| −1.0 | 14.991 | 0.11 | 0.227 | 0.14i | 14.949 | 92.73 | 66.62 | −9.49 | −119.47 | yes |
| 0.0 | 15.142 | 0.00 | 0.000 | 0.13i | 14.927 | 92.60 | 66.36 | −9.94 | −120.13 | yes |
| 1.0 | 15.294 | 0.10 | −0.217 | 0.16i | 14.904 | 92.46 | 66.09 | −10.42 | −120.83 | yes |
| 2.0 | 15.445 | 0.41 | −0.422 | 0.19i | 14.882 | 92.32 | 65.82 | −10.90 | −121.52 | yes |
| 3.5 | 15.672 | 1.21 | −0.706 | 0.21i | 14.850 | 92.13 | 65.44 | −11.55 | −122.48 | yes |
| 5.0 | 15.900 | 2.39 | −0.953 | 0.37i | 14.820 | 91.94 | 65.07 | −12.19 | −123.38 | yes |
| 7.0 | 16.202 | 4.38 | −1.182 | 0.39i | 14.795 | 91.78 | 64.71 | −12.85 | −124.37 | yes |
| 9.5 | 16.581 | 7.72 | −1.661 | 0.20i | 14.738 | 91.42 | 64.36 | −13.38 | −125.11 | no |

Modes that are imaginary or under 0.1 THz are left out of the sums, and take their entropy with them. So the fit uses the longest run of volumes round the static one in which a real lowest mode keeps a third of its frequency, the share that is left out changes by under 0.05%, the cell relaxed, and the results lie on smooth curves.

The static energy is fitted by a third-order Birch–Murnaghan curve, which gives the calculated pressures within 0.03 GPa, and the phonons' free energy by a parabola, which misses it at 300 K by at most 0.036 meV per atom. Their sum F is least at the equilibrium volume. There B = V·∂²F/∂V², α = (∂s/∂V)/B with s the entropy, and Cp = Cv + T·V·B·α².

| T (K) | Volume (Å³/atom) | B (GPa) | α volume (10⁻⁶/K) | The same to first order | Cp (J/(K mol of atoms)) |
| --- | --- | --- | --- | --- | --- |
| 0 | 15.2353 | 21.9 | 0.0 | 0.0 | 0.000 |
| 50 | 15.2401 | 21.9 | 13.1 | 12.1 | 3.161 |
| 75 | 15.2456 | 21.9 | 16.9 | 15.7 | 5.046 |
| 100 | 15.2524 | 21.8 | 19.3 | 18.2 | 6.825 |
| 125 | 15.2603 | 21.8 | 21.3 | 20.1 | 8.463 |
| 150 | 15.2687 | 21.8 | 23.1 | 21.9 | 9.937 |
| 200 | 15.2878 | 21.7 | 26.0 | 24.8 | 12.437 |
| 250 | 15.3084 | 21.6 | 28.2 | 27.1 | 14.470 |
| 300 | 15.3307 | 21.5 | 29.8 | 28.8 | 16.148 |
| 350 | 15.3541 | 21.4 | 31.0 | 30.1 | 17.533 |
| 400 | 15.3780 | 21.3 | 31.8 | 31.0 | 18.672 |
| 450 | 15.4026 | 21.2 | 32.3 | 31.7 | 19.607 |
| 500 | 15.4277 | 21.2 | 32.7 | 32.2 | 20.377 |
| 600 | 15.4786 | 21.0 | 33.1 | 32.9 | 21.541 |
| 700 | 15.5298 | 20.9 | 33.2 | 33.4 | 22.352 |
| 800 | 15.5815 | 20.8 | 33.1 | 33.7 | 22.935 |
| 900 | 15.6328 | 20.7 | 32.8 | 33.9 | 23.364 |
| 1000 | 15.6841 | 20.6 | 32.5 | 34.0 | 23.688 |

#### Error bars

The first-order calculation was repeated with a supercell of 1176 atoms, a mesh of 10×6×4 and strains of ±1.0%. Its lowest mode is 0.08 THz. At 300 K the two runs give the following.

| Run | α along a (10⁻⁶/K) | along b | along c | α volume | γ = αBV/Cv | Static B (GPa) | Cp (J/(K mol of atoms)) | Entropy (J/(K mol of atoms)) |
| --- | --- | --- | --- | --- | --- | --- | --- | --- |
| Main | 14.71 | 17.29 | −11.97 | 28.81 | 0.36 | 22.22 | 16.18 | 17.53 |
| Repeated | 15.16 | 17.01 | −11.27 | 29.35 | 0.37 | 22.19 | 16.18 | 17.54 |

The fit over volume was repeated without an outer volume.

| Fit | B (GPa) | α volume (10⁻⁶/K) |
| --- | --- | --- |
| All volumes | 21.50 | 29.81 |
| Without the smallest | 22.00 | 29.12 |
| Without the largest | 21.51 | 29.96 |

| Value | Source | Arithmetic | Change |
| --- | --- | --- | --- |
| Volume expansion, first order (10⁻⁶/K) | supercell, mesh and strain | 29.35 − 28.81 | 0.54 |
| Volume expansion, first order (10⁻⁶/K) | the two theories | 29.81 − 28.81 | 1.00 |
| Volume expansion, quasi-harmonic over volume (10⁻⁶/K) | the two theories | 28.81 − 29.81 | −1.00 |
| Volume expansion, quasi-harmonic over volume (10⁻⁶/K) | the fit's range | 29.12 − 29.81 | −0.69 |
| Grüneisen parameter, αBV/Cv | supercell, mesh and strain | 0.37 − 0.36 | 0.01 |
| Grüneisen parameter, αBV/Cv | the two theories | 1.00 × 0.0126, which is BV/Cv in 10⁶ K | 0.01 |
| Cp (J/(K mol of atoms)) | supercell, mesh and strain | 16.18 − 16.18 | 0.00 |
| Cp (J/(K mol of atoms)) | the expansion's bar | 2 × 1.14/54.30 × 0.11, which is Cp − Cv; 54.30 is the sum of the principal expansions without their signs | 0.00 |
| Vibrational entropy (J/(K mol of atoms)) | supercell, mesh and strain | 17.54 − 17.53 | 0.01 |
| Static bulk modulus (GPa) | supercell, mesh and strain | 22.19 − 22.22 | −0.03 |
| Bulk modulus, quasi-harmonic over volume (GPa) | the fit's range | 22.00 − 21.50 | 0.50 |

A value's bar is the root of the sum of the squares of its changes, and at least one in the last place that is printed.

### The polymorph's values

| At 300 K | Value | Error bar | The bar covers | Spread among orderings |
| --- | --- | --- | --- | --- |
| Volume expansion, first order (10⁻⁶/K) | 29.2 | ±2.8 | supercell, mesh and strain; the two theories | 2.4 |
| Volume expansion, quasi-harmonic over volume (10⁻⁶/K) | 32.0 | ±3.6 | the two theories; the fit's range | 2.2 |
| Grüneisen parameter, αBV/Cv | 0.38 | ±0.04 | supercell, mesh and strain; the two theories | 0.02 |
| Cp (J/(K mol of atoms)) | 16.16 | ±0.01 | supercell, mesh and strain; the expansion's bar | 0.02 |
| Vibrational entropy (J/(K mol of atoms)) | 17.54 | ±0.01 | supercell, mesh and strain | 0.02 |
| Static bulk modulus (GPa) | 22.9 | ±0.1 | supercell, mesh and strain | 0.6 |
| Bulk modulus, quasi-harmonic over volume (GPa) | 21.5 | ±0.6 | the fit's range | 0.7 |
| Cp (J/(g K)) | 0.539 | ±0.001 | supercell, mesh and strain; the expansion's bar | 0.001 |
| Debye temperature of the hot limit, from the mean square frequency (K) | 1132 | not calculated | nothing | 0 |

The linear expansion of ordering F2-19 at 300 K, to first order and in 10⁻⁶/K, is:

| Run | Along a | Along b | Along c | Least principal value | Middle | Greatest |
| --- | --- | --- | --- | --- | --- | --- |
| Main | 14.3 | 15.0 | 11.6 | −12.8 | 13.1 | 29.3 |
| Repeated with other settings | 14.4 | 15.0 | 11.7 | −12.8 | 13.1 | 29.4 |

Each error bar is the weighted mean of the orderings' own. No bar covers anharmonicity beyond the quasi-harmonic level or the functional's error. With the force constants interpolated between the supercell's own wave vectors, ordering F2-19 has imaginary modes down to 0.34i THz, which are left out of any sum that meets them. At q = (−1/17, 1/17, −4/17) in the conventional cell's reciprocal axes, interpolation gives 0.34i THz, and a supercell that holds that wave vector gives 0.48 THz. So that mode is an artefact of the interpolation. False softness tends to overstate the atoms' thermal motion, and makes other values that hang on the lowest modes less sure. With the force constants interpolated between the supercell's own wave vectors, ordering F2-123 has imaginary modes down to 0.30i THz, which are left out of any sum that meets them. At q = (−1/17, 1/17, −4/17) in the conventional cell's reciprocal axes, interpolation gives 0.30i THz, and a supercell that holds that wave vector gives 0.48 THz. So that mode is an artefact of the interpolation. With the force constants interpolated between the supercell's own wave vectors, ordering F2-205 has imaginary modes down to 0.07i THz, which are left out of any sum that meets them. At q = (0, 0, 1/8) in the conventional cell's reciprocal axes, interpolation gives 0.07i THz, and a supercell that holds that wave vector gives 0.31 THz. So that mode is an artefact of the interpolation. With the force constants interpolated between the supercell's own wave vectors, ordering F2-1 has imaginary modes down to 0.28i THz, which are left out of any sum that meets them. At q = (0, 1/8, 1/8) in the conventional cell's reciprocal axes, interpolation gives 0.28i THz, and a supercell that holds that wave vector gives 0.36 THz. So that mode is an artefact of the interpolation. No separate long-range electric term is added to the phonons, so the splitting of longitudinal from transverse optical modes is missing at Γ and rough near it. Values above room temperature assume that the phase survives.

## Thermal conductivity of the lattice of polymorph F2

The phonons here are calculated in the learned interatomic potential that was used for the structure search.

Phonons carry heat in two ways. Each mode travels as a particle until it is scattered, which gives κ = Σ c·v·v·τ/V from its heat capacity c, group velocity v and lifetime τ. Where branches lie closer together than their widths, heat also passes between them like a wave. That second part, the coherence, comes from the terms of the Green–Kubo formula that join two different branches at one wave vector, each weighted by a Lorentzian of their difference in frequency with the sum of their widths. It is negligible in simple crystals, but its share grows with temperature, and it can dominate in large or soft cells. Both need the modes' widths, and so the cubic part of the energy.

Polymorph F2 is an ensemble of orderings. The values are for ordering F2-19 (P1, 56 atoms), ordering F2-123 (P1, 56 atoms), ordering F2-205 (P1, 56 atoms) and ordering F2-1 (P-1, 28 atoms), which stand for 51%, 25%, 18% and 6% of its weight at 300 K, each for itself and for any uncalculated orderings that are assigned to it. Its values are their averages with those weights, scaled to add up to one, at every temperature, and a spread is their weighted standard deviation. Each is a periodic ordering, so disorder within a crystal isn't included.

### Ordering F2-19

The structure (56 atoms in the primitive cell) is at rest in the potential, and its harmonic constants come from a supercell of 2800 atoms.

#### How anharmonic it is

Six supercells were drawn at each temperature from the harmonic phonons' own distribution of displacements, with zero-point motion and without modes under 0.3 THz. The measure is the rms of the force that the harmonic constants miss, over the rms of the whole force. The test's supercell is smaller than the phonons', and has harmonic constants of its own. Perturbation theory is taken here to be rough where that passes 0.4.

| T (K) | All atoms | O | Si | Ge | Sn |
| --- | --- | --- | --- | --- | --- |
| 100 | 0.181 | 0.178 | 0.183 | 0.187 | 0.219 |
| 300 | 0.234 | 0.243 | 0.219 | 0.230 | 0.270 |
| 600 | 0.325 | 0.353 | 0.279 | 0.323 | 0.356 |

#### Third-order force constants

Each atom of the primitive cell was moved by ±0.03 Å along each axis, together with each atom within 5.20 Å of it, in a supercell of 168 atoms. That took 81,720 supercells. From the force F on a third atom, Φ = −[F(+,+) − F(+,−) − F(−,+) + F(−,−)]/(4h²), where h is the step. The constants were kept for the 44,666 ordered sets of three atoms, the first in the primitive cell, that all lie within that range of one another. They should not depend on the order of the three, and averaging over the orders changed them by 0.24%. They should also sum to zero over any one atom, since moving the whole crystal costs nothing. The cut-off breaks that rule slightly, and restoring it changed them by 0.49%.

#### Widths

A mode decays into two others, or merges with one, at a rate given by the golden rule, and its width is that rate over 2π. The sum runs over a mesh of 80 wave vectors, of which 42 are distinct, with tetrahedra for the conservation of energy. Natural isotopes add a width that doesn't depend on temperature. Widths here are full widths in THz, and a lifetime is τ = 1/(2π × width). These are the optical modes at Γ. The rule fails for a mode that is wider than its frequency, and overstates the isotopes' width in a flat branch. No separate long-range electric term is added to the phonons, so the splitting of longitudinal from transverse optical modes is missing at Γ and rough near it.

| Mode | THz | Width at 100 K | 300 K | 600 K | From isotopes | Lifetime at 300 K (ps) |
| --- | --- | --- | --- | --- | --- | --- |
| 4 | 0.83 | 0.0142 | 0.0519 | 0.1072 | 0.0000 | 3.07 |
| 5 | 1.02 | 0.0106 | 0.0390 | 0.0808 | 0.0000 | 4.08 |
| 6 | 1.21 | 0.0145 | 0.0527 | 0.1088 | 0.0000 | 3.02 |
| 7 | 1.35 | 0.0190 | 0.0703 | 0.1455 | 0.0001 | 2.26 |
| 8 | 1.43 | 0.0091 | 0.0353 | 0.0739 | 0.0001 | 4.49 |
| 9 | 1.50 | 0.0138 | 0.0531 | 0.1108 | 0.0001 | 2.99 |
| 10 | 1.54 | 0.0280 | 0.1041 | 0.2157 | 0.0001 | 1.53 |
| 11 | 1.90 | 0.0091 | 0.0343 | 0.0712 | 0.0002 | 4.62 |
| 12 | 2.08 | 0.0174 | 0.0606 | 0.1248 | 0.0003 | 2.62 |
| 13 | 2.13 | 0.0164 | 0.0568 | 0.1172 | 0.0003 | 2.79 |
| 14 | 2.21 | 0.0138 | 0.0494 | 0.1022 | 0.0003 | 3.20 |
| 15 | 2.34 | 0.0129 | 0.0471 | 0.0978 | 0.0004 | 3.35 |
| 16 | 2.48 | 0.0115 | 0.0457 | 0.0964 | 0.0005 | 3.44 |
| 17 | 2.51 | 0.0243 | 0.0842 | 0.1736 | 0.0006 | 1.88 |
| 18 | 2.62 | 0.0249 | 0.0907 | 0.1883 | 0.0008 | 1.74 |
| 19 | 2.80 | 0.0193 | 0.0717 | 0.1493 | 0.0010 | 2.19 |
| 20 | 2.88 | 0.0175 | 0.0661 | 0.1381 | 0.0013 | 2.36 |
| 21 | 2.94 | 0.0185 | 0.0675 | 0.1401 | 0.0011 | 2.32 |
| 22 | 2.99 | 0.0203 | 0.0758 | 0.1584 | 0.0007 | 2.08 |
| 23 | 3.02 | 0.0262 | 0.0945 | 0.1963 | 0.0005 | 1.68 |
| 24 | 3.15 | 0.0285 | 0.1077 | 0.2247 | 0.0004 | 1.47 |
| 25 | 3.21 | 0.0270 | 0.0997 | 0.2079 | 0.0003 | 1.59 |
| 26 | 3.42 | 0.0391 | 0.1405 | 0.2909 | 0.0003 | 1.13 |
| 27 | 3.53 | 0.0265 | 0.0899 | 0.1841 | 0.0007 | 1.76 |
| 28 | 3.80 | 0.0321 | 0.1148 | 0.2376 | 0.0004 | 1.38 |
| 29 | 4.02 | 0.0332 | 0.1116 | 0.2294 | 0.0004 | 1.42 |
| 30 | 4.67 | 0.0220 | 0.0780 | 0.1614 | 0.0010 | 2.02 |
| 31 | 4.74 | 0.0473 | 0.1628 | 0.3352 | 0.0007 | 0.974 |
| 32 | 4.79 | 0.0341 | 0.1164 | 0.2393 | 0.0021 | 1.34 |
| 33 | 4.90 | 0.0432 | 0.1492 | 0.3073 | 0.0016 | 1.05 |
| 34 | 4.99 | 0.0443 | 0.1526 | 0.3137 | 0.0013 | 1.03 |
| 35 | 5.35 | 0.0362 | 0.1281 | 0.2652 | 0.0009 | 1.23 |
| 36 | 5.51 | 0.0391 | 0.1370 | 0.2841 | 0.0004 | 1.16 |
| 37 | 5.71 | 0.0679 | 0.2158 | 0.4396 | 0.0006 | 0.736 |
| 38 | 5.76 | 0.0529 | 0.1908 | 0.3962 | 0.0004 | 0.833 |
| 39 | 5.98 | 0.0366 | 0.1351 | 0.2830 | 0.0005 | 1.17 |
| 40 | 6.09 | 0.0463 | 0.1576 | 0.3267 | 0.0010 | 1.00 |
| 41 | 6.16 | 0.0331 | 0.1194 | 0.2483 | 0.0011 | 1.32 |
| 42 | 6.27 | 0.0444 | 0.1553 | 0.3221 | 0.0006 | 1.02 |
| 43 | 6.38 | 0.0435 | 0.1465 | 0.3035 | 0.0010 | 1.08 |
| 44 | 6.52 | 0.0492 | 0.1633 | 0.3365 | 0.0008 | 0.970 |
| 45 | 6.55 | 0.0480 | 0.1610 | 0.3327 | 0.0012 | 0.981 |
| 46 | 7.04 | 0.0483 | 0.1702 | 0.3547 | 0.0006 | 0.932 |
| 47 | 7.11 | 0.0534 | 0.1858 | 0.3860 | 0.0007 | 0.854 |
| 48 | 7.19 | 0.0386 | 0.1358 | 0.2829 | 0.0005 | 1.17 |
| 49 | 7.33 | 0.0507 | 0.1697 | 0.3500 | 0.0006 | 0.934 |
| 50 | 7.54 | 0.0454 | 0.1539 | 0.3192 | 0.0008 | 1.03 |
| 51 | 7.60 | 0.0544 | 0.1871 | 0.3897 | 0.0012 | 0.846 |
| 52 | 7.71 | 0.0480 | 0.1726 | 0.3617 | 0.0014 | 0.914 |
| 53 | 7.83 | 0.0613 | 0.1950 | 0.4008 | 0.0008 | 0.813 |
| 54 | 7.96 | 0.0539 | 0.1865 | 0.3892 | 0.0019 | 0.845 |
| 55 | 8.03 | 0.0445 | 0.1569 | 0.3278 | 0.0008 | 1.01 |
| 56 | 8.11 | 0.0566 | 0.1936 | 0.4035 | 0.0009 | 0.818 |
| 57 | 8.29 | 0.0556 | 0.1858 | 0.3855 | 0.0007 | 0.853 |
| 58 | 8.48 | 0.0585 | 0.2001 | 0.4175 | 0.0016 | 0.789 |
| 59 | 8.57 | 0.0598 | 0.2005 | 0.4156 | 0.0007 | 0.791 |
| 60 | 8.65 | 0.0511 | 0.1665 | 0.3434 | 0.0005 | 0.953 |
| 61 | 8.89 | 0.0629 | 0.2092 | 0.4353 | 0.0011 | 0.757 |
| 62 | 9.01 | 0.0732 | 0.2355 | 0.4852 | 0.0010 | 0.673 |
| 63 | 9.11 | 0.0765 | 0.2418 | 0.4987 | 0.0020 | 0.653 |
| 64 | 9.30 | 0.0691 | 0.2309 | 0.4816 | 0.0013 | 0.685 |
| 65 | 9.40 | 0.0613 | 0.2007 | 0.4162 | 0.0010 | 0.789 |
| 66 | 9.53 | 0.0591 | 0.1944 | 0.4055 | 0.0008 | 0.815 |
| 67 | 9.76 | 0.0663 | 0.2139 | 0.4488 | 0.0012 | 0.740 |
| 68 | 9.84 | 0.0731 | 0.2338 | 0.4850 | 0.0006 | 0.679 |
| 69 | 9.97 | 0.0791 | 0.2473 | 0.5112 | 0.0006 | 0.642 |
| 70 | 10.14 | 0.0759 | 0.2375 | 0.4956 | 0.0007 | 0.668 |
| 71 | 10.37 | 0.0787 | 0.2476 | 0.5142 | 0.0020 | 0.638 |
| 72 | 10.50 | 0.0981 | 0.2956 | 0.6061 | 0.0019 | 0.535 |
| 73 | 10.61 | 0.0864 | 0.2465 | 0.5014 | 0.0019 | 0.641 |
| 74 | 10.70 | 0.0799 | 0.2445 | 0.5046 | 0.0010 | 0.648 |
| 75 | 10.77 | 0.0953 | 0.2773 | 0.5668 | 0.0009 | 0.572 |
| 76 | 10.89 | 0.0811 | 0.2375 | 0.4875 | 0.0009 | 0.668 |
| 77 | 10.98 | 0.1037 | 0.2979 | 0.6075 | 0.0014 | 0.532 |
| 78 | 11.17 | 0.1047 | 0.2994 | 0.6119 | 0.0014 | 0.529 |
| 79 | 11.31 | 0.0959 | 0.2711 | 0.5532 | 0.0010 | 0.585 |
| 80 | 11.58 | 0.1162 | 0.3454 | 0.7286 | 0.0018 | 0.458 |
| 81 | 11.63 | 0.1214 | 0.3301 | 0.6673 | 0.0015 | 0.480 |
| 82 | 11.70 | 0.1160 | 0.3174 | 0.6454 | 0.0018 | 0.499 |
| 83 | 11.75 | 0.0989 | 0.2688 | 0.5508 | 0.0014 | 0.589 |
| 84 | 11.87 | 0.1094 | 0.3154 | 0.6472 | 0.0023 | 0.501 |
| 85 | 11.89 | 0.1032 | 0.2872 | 0.5857 | 0.0013 | 0.552 |
| 86 | 11.94 | 0.1204 | 0.3279 | 0.6687 | 0.0017 | 0.483 |
| 87 | 12.13 | 0.1124 | 0.3085 | 0.6332 | 0.0023 | 0.512 |
| 88 | 12.38 | 0.0958 | 0.2694 | 0.5590 | 0.0009 | 0.589 |
| 89 | 12.63 | 0.1061 | 0.2923 | 0.5976 | 0.0013 | 0.542 |
| 90 | 12.71 | 0.0972 | 0.2633 | 0.5342 | 0.0029 | 0.598 |
| 91 | 12.79 | 0.1141 | 0.2970 | 0.5995 | 0.0040 | 0.529 |
| 92 | 12.89 | 0.0951 | 0.2500 | 0.5065 | 0.0053 | 0.624 |
| 93 | 13.01 | 0.1060 | 0.2803 | 0.5696 | 0.0034 | 0.561 |
| 94 | 13.06 | 0.0987 | 0.2646 | 0.5387 | 0.0009 | 0.599 |
| 95 | 13.17 | 0.0922 | 0.2438 | 0.4909 | 0.0017 | 0.648 |
| 96 | 13.25 | 0.0936 | 0.2497 | 0.5095 | 0.0029 | 0.630 |
| 97 | 13.67 | 0.0996 | 0.2628 | 0.5366 | 0.0005 | 0.605 |
| 98 | 13.75 | 0.0905 | 0.2387 | 0.4827 | 0.0065 | 0.649 |
| 99 | 13.95 | 0.0983 | 0.2591 | 0.5277 | 0.0021 | 0.609 |
| 100 | 14.02 | 0.1437 | 0.3636 | 0.7364 | 0.0021 | 0.435 |
| 101 | 14.21 | 0.1227 | 0.3130 | 0.6342 | 0.0017 | 0.506 |
| 102 | 14.35 | 0.0954 | 0.2444 | 0.4935 | 0.0006 | 0.650 |
| 103 | 14.42 | 0.1160 | 0.2953 | 0.6034 | 0.0033 | 0.533 |
| 104 | 14.88 | 0.0973 | 0.2366 | 0.4738 | 0.0001 | 0.672 |
| 105 | 15.35 | 0.1326 | 0.3244 | 0.6476 | 0.0004 | 0.490 |
| 106 | 15.83 | 0.1119 | 0.2671 | 0.5339 | 0.0037 | 0.588 |
| 107 | 15.99 | 0.1283 | 0.3026 | 0.5980 | 0.0010 | 0.524 |
| 108 | 16.36 | 0.1398 | 0.3306 | 0.6548 | 0.0027 | 0.478 |
| 109 | 16.52 | 0.1358 | 0.3290 | 0.6565 | 0.0046 | 0.477 |
| 110 | 17.60 | 0.1148 | 0.2634 | 0.5262 | 0.0036 | 0.596 |
| 111 | 17.82 | 0.1251 | 0.2924 | 0.5809 | 0.0065 | 0.533 |
| 112 | 18.35 | 0.1288 | 0.3072 | 0.6191 | 0.0080 | 0.505 |
| 113 | 19.28 | 0.1595 | 0.3411 | 0.6667 | 0.0275 | 0.432 |
| 114 | 19.76 | 0.1236 | 0.2489 | 0.4853 | 0.0167 | 0.599 |
| 115 | 19.83 | 0.1206 | 0.2491 | 0.4878 | 0.0120 | 0.610 |
| 116 | 20.09 | 0.1366 | 0.2640 | 0.5082 | 0.0490 | 0.508 |
| 117 | 20.32 | 0.1270 | 0.2377 | 0.4553 | 0.0010 | 0.667 |
| 118 | 20.35 | 0.1390 | 0.2701 | 0.5211 | 0.0237 | 0.542 |
| 119 | 20.62 | 0.1502 | 0.3041 | 0.5902 | 0.0131 | 0.502 |
| 120 | 20.88 | 0.1212 | 0.2473 | 0.4834 | 0.0051 | 0.631 |
| 121 | 21.00 | 0.1342 | 0.2906 | 0.5751 | 0.0252 | 0.504 |
| 122 | 21.62 | 0.1402 | 0.2850 | 0.5569 | 0.0125 | 0.535 |
| 123 | 21.99 | 0.1563 | 0.3157 | 0.6094 | 0.0755 | 0.407 |
| 124 | 22.73 | 0.1421 | 0.2646 | 0.5053 | 0.0204 | 0.558 |
| 125 | 22.96 | 0.1392 | 0.2793 | 0.5452 | 0.0195 | 0.533 |
| 126 | 23.25 | 0.1424 | 0.2619 | 0.4947 | 0.0197 | 0.565 |
| 127 | 23.81 | 0.2597 | 0.3856 | 0.6734 | 0.0220 | 0.390 |
| 128 | 23.90 | 0.1271 | 0.2239 | 0.4196 | 0.0380 | 0.608 |
| 129 | 23.97 | 0.1895 | 0.3044 | 0.5479 | 0.0294 | 0.477 |
| 130 | 24.16 | 0.1399 | 0.2404 | 0.4456 | 0.0131 | 0.628 |
| 131 | 24.25 | 0.1302 | 0.2337 | 0.4419 | 0.0240 | 0.618 |
| 132 | 24.42 | 0.1099 | 0.1957 | 0.3698 | 0.0461 | 0.658 |
| 133 | 24.78 | 0.1313 | 0.2317 | 0.4324 | 0.4206 | 0.244 |
| 134 | 25.88 | 0.1146 | 0.1824 | 0.3262 | 0.0000 | 0.872 |
| 135 | 26.11 | 0.0831 | 0.1431 | 0.2633 | 0.2027 | 0.460 |
| 136 | 26.33 | 0.0736 | 0.1290 | 0.2369 | 0.0846 | 0.745 |
| 137 | 27.49 | 0.1427 | 0.2244 | 0.3966 | 0.0834 | 0.517 |
| 138 | 28.35 | 0.1551 | 0.2303 | 0.3970 | 0.5906 | 0.194 |
| 139 | 28.90 | 0.1430 | 0.2264 | 0.3961 | 0.0000 | 0.703 |
| 140 | 29.36 | 0.1022 | 0.1991 | 0.3729 | 0.0000 | 0.799 |
| 141 | 29.64 | 0.1103 | 0.2115 | 0.3944 | 0.0002 | 0.752 |
| 142 | 29.82 | 0.1051 | 0.2143 | 0.4074 | 0.0000 | 0.743 |
| 143 | 30.08 | 0.1112 | 0.2082 | 0.3853 | 0.0727 | 0.566 |
| 144 | 30.16 | 0.1211 | 0.2234 | 0.4111 | 0.0228 | 0.647 |
| 145 | 30.32 | 0.1091 | 0.2117 | 0.3949 | 0.0000 | 0.752 |
| 146 | 30.63 | 0.0972 | 0.1886 | 0.3517 | 0.0024 | 0.833 |
| 147 | 30.98 | 0.1340 | 0.2102 | 0.3648 | 0.0209 | 0.689 |
| 148 | 31.25 | 0.1412 | 0.2992 | 0.5668 | 0.0595 | 0.444 |
| 149 | 31.71 | 0.0928 | 0.2110 | 0.4100 | 0.0000 | 0.754 |
| 150 | 31.92 | 0.1518 | 0.3051 | 0.5653 | 0.0031 | 0.516 |
| 151 | 32.01 | 0.1005 | 0.2360 | 0.4626 | 0.0124 | 0.641 |
| 152 | 32.34 | 0.1112 | 0.2535 | 0.4915 | 0.0125 | 0.598 |
| 153 | 32.48 | 0.1179 | 0.2517 | 0.4801 | 0.0183 | 0.590 |
| 154 | 32.65 | 0.1350 | 0.2899 | 0.5514 | 0.0498 | 0.468 |
| 155 | 32.71 | 0.1869 | 0.3174 | 0.5578 | 0.0320 | 0.456 |
| 156 | 32.87 | 0.1862 | 0.3166 | 0.5545 | 0.0000 | 0.503 |
| 157 | 33.38 | 0.1723 | 0.3080 | 0.5470 | 0.0239 | 0.479 |
| 158 | 33.57 | 0.1401 | 0.2887 | 0.5386 | 0.0288 | 0.501 |
| 159 | 34.13 | 0.1417 | 0.2691 | 0.4868 | 0.0342 | 0.525 |
| 160 | 34.30 | 0.1353 | 0.2464 | 0.4398 | 0.0367 | 0.562 |
| 161 | 34.42 | 0.1344 | 0.2437 | 0.4334 | 0.0706 | 0.506 |
| 162 | 34.76 | 0.1543 | 0.2832 | 0.5052 | 0.1129 | 0.402 |
| 163 | 34.81 | 0.1314 | 0.2182 | 0.3773 | 0.0164 | 0.678 |
| 164 | 35.05 | 0.1445 | 0.2434 | 0.4223 | 0.0240 | 0.595 |
| 165 | 35.13 | 0.1339 | 0.2305 | 0.4022 | 0.0077 | 0.668 |
| 166 | 35.35 | 0.1365 | 0.2349 | 0.4098 | 0.0074 | 0.657 |
| 167 | 35.38 | 0.1261 | 0.2129 | 0.3690 | 0.0172 | 0.692 |
| 168 | 35.68 | 0.1457 | 0.2614 | 0.4610 | 0.0535 | 0.505 |

Over the whole mesh at 300 K, with the branches numbered by frequency and the means weighted by heat capacity:

| Branch | Mean THz | Heat capacity (kJ/(m³ K)) | Mean speed (km/s) | Mean width (THz) | Particle conductivity (mW/(m K)) |
| --- | --- | --- | --- | --- | --- |
| 1 | 0.94 | 16.0 | 1.907 | 0.0281 | 329.4 |
| 2 | 1.10 | 16.0 | 1.554 | 0.0307 | 151.2 |
| 3 | 1.27 | 16.0 | 1.378 | 0.0306 | 88.3 |
| 4 | 1.38 | 16.2 | 1.287 | 0.0327 | 73.4 |
| 5 | 1.52 | 16.2 | 1.401 | 0.0319 | 74.7 |
| 6 | 1.63 | 16.2 | 1.229 | 0.0360 | 46.0 |
| 7 | 1.74 | 16.2 | 1.029 | 0.0380 | 31.8 |
| 8 | 1.84 | 16.1 | 1.218 | 0.0398 | 46.7 |
| 9 | 1.93 | 16.1 | 1.096 | 0.0444 | 32.8 |
| 10 | 2.03 | 16.1 | 1.101 | 0.0510 | 29.8 |
| 11 | 2.14 | 16.1 | 1.122 | 0.0497 | 29.7 |
| 12 | 2.24 | 16.1 | 1.056 | 0.0507 | 25.5 |
| 13 | 2.34 | 16.1 | 1.086 | 0.0533 | 22.9 |
| 14 | 2.43 | 16.1 | 1.049 | 0.0586 | 19.6 |
| 15 | 2.53 | 16.0 | 0.839 | 0.0590 | 13.6 |
| 16 | 2.64 | 16.0 | 0.908 | 0.0634 | 13.2 |
| 17 | 2.72 | 16.0 | 0.915 | 0.0666 | 14.6 |
| 18 | 2.82 | 16.0 | 0.796 | 0.0701 | 9.6 |
| 19 | 2.92 | 16.0 | 0.851 | 0.0727 | 11.0 |
| 20 | 3.04 | 15.9 | 1.232 | 0.0754 | 20.3 |
| 21 | 3.14 | 15.9 | 1.109 | 0.0809 | 16.6 |
| 22 | 3.23 | 15.9 | 1.230 | 0.0823 | 19.6 |
| 23 | 3.34 | 15.9 | 1.324 | 0.0924 | 21.0 |
| 24 | 3.45 | 15.8 | 1.414 | 0.0981 | 22.5 |
| 25 | 3.57 | 15.8 | 1.142 | 0.0970 | 14.7 |
| 26 | 3.70 | 15.8 | 1.074 | 0.1020 | 12.3 |
| 27 | 3.81 | 15.8 | 1.040 | 0.1070 | 11.3 |
| 28 | 3.96 | 15.7 | 1.204 | 0.1089 | 15.1 |
| 29 | 4.15 | 15.7 | 0.906 | 0.1033 | 9.3 |
| 30 | 4.38 | 15.6 | 0.917 | 0.1008 | 8.7 |
| 31 | 4.54 | 15.6 | 0.874 | 0.1153 | 7.1 |
| 32 | 4.71 | 15.5 | 0.826 | 0.1238 | 7.0 |
| 33 | 4.85 | 15.5 | 0.947 | 0.1327 | 8.2 |
| 34 | 4.99 | 15.4 | 0.867 | 0.1410 | 5.9 |
| 35 | 5.17 | 15.4 | 0.997 | 0.1431 | 7.2 |
| 36 | 5.29 | 15.3 | 1.125 | 0.1513 | 8.8 |
| 37 | 5.44 | 15.3 | 1.231 | 0.1566 | 10.8 |
| 38 | 5.57 | 15.2 | 1.088 | 0.1598 | 8.2 |
| 39 | 5.75 | 15.2 | 0.989 | 0.1630 | 6.2 |
| 40 | 5.92 | 15.1 | 0.896 | 0.1518 | 5.7 |
| 41 | 6.06 | 15.0 | 0.639 | 0.1531 | 2.9 |
| 42 | 6.18 | 15.0 | 0.706 | 0.1521 | 3.7 |
| 43 | 6.29 | 15.0 | 0.568 | 0.1608 | 2.0 |
| 44 | 6.41 | 14.9 | 0.525 | 0.1628 | 1.9 |
| 45 | 6.51 | 14.9 | 0.650 | 0.1635 | 2.6 |
| 46 | 6.64 | 14.8 | 0.741 | 0.1772 | 3.4 |
| 47 | 6.78 | 14.8 | 0.741 | 0.1758 | 3.4 |
| 48 | 6.90 | 14.7 | 0.901 | 0.1679 | 4.7 |
| 49 | 7.05 | 14.6 | 0.752 | 0.1750 | 4.0 |
| 50 | 7.20 | 14.6 | 0.894 | 0.1770 | 4.2 |
| 51 | 7.36 | 14.5 | 0.764 | 0.1850 | 3.3 |
| 52 | 7.57 | 14.4 | 0.917 | 0.1996 | 4.2 |
| 53 | 7.72 | 14.3 | 0.685 | 0.2045 | 2.1 |
| 54 | 7.86 | 14.3 | 0.688 | 0.2080 | 2.4 |
| 55 | 7.99 | 14.2 | 0.475 | 0.2075 | 1.0 |
| 56 | 8.13 | 14.1 | 0.612 | 0.2066 | 1.7 |
| 57 | 8.26 | 14.1 | 0.636 | 0.2011 | 2.1 |
| 58 | 8.41 | 14.0 | 0.505 | 0.2067 | 1.2 |
| 59 | 8.54 | 13.9 | 0.621 | 0.2059 | 1.8 |
| 60 | 8.69 | 13.9 | 0.481 | 0.2125 | 1.0 |
| 61 | 8.88 | 13.8 | 0.617 | 0.2191 | 1.6 |
| 62 | 9.02 | 13.7 | 0.712 | 0.2280 | 2.3 |
| 63 | 9.15 | 13.6 | 0.678 | 0.2226 | 1.9 |
| 64 | 9.31 | 13.6 | 0.599 | 0.2211 | 1.6 |
| 65 | 9.46 | 13.5 | 0.668 | 0.2266 | 1.6 |
| 66 | 9.68 | 13.4 | 0.818 | 0.2199 | 3.1 |
| 67 | 9.84 | 13.3 | 0.478 | 0.2297 | 0.9 |
| 68 | 9.98 | 13.2 | 0.570 | 0.2386 | 1.2 |
| 69 | 10.14 | 13.1 | 0.539 | 0.2420 | 1.0 |
| 70 | 10.25 | 13.1 | 0.341 | 0.2461 | 0.4 |
| 71 | 10.39 | 13.0 | 0.491 | 0.2544 | 0.8 |
| 72 | 10.51 | 12.9 | 0.429 | 0.2685 | 0.6 |
| 73 | 10.64 | 12.8 | 0.532 | 0.2678 | 0.8 |
| 74 | 10.76 | 12.8 | 0.486 | 0.2749 | 0.7 |
| 75 | 10.87 | 12.7 | 0.441 | 0.2662 | 0.7 |
| 76 | 10.99 | 12.6 | 0.389 | 0.2557 | 0.5 |
| 77 | 11.10 | 12.6 | 0.444 | 0.2811 | 0.7 |
| 78 | 11.24 | 12.5 | 0.447 | 0.3370 | 0.5 |
| 79 | 11.37 | 12.4 | 0.449 | 0.3396 | 0.5 |
| 80 | 11.49 | 12.4 | 0.479 | 0.3267 | 0.6 |
| 81 | 11.60 | 12.3 | 0.397 | 0.3282 | 0.4 |
| 82 | 11.70 | 12.2 | 0.400 | 0.3024 | 0.5 |
| 83 | 11.82 | 12.2 | 0.518 | 0.2898 | 0.7 |
| 84 | 11.92 | 12.1 | 0.428 | 0.2871 | 0.5 |
| 85 | 12.03 | 12.0 | 0.429 | 0.2732 | 0.6 |
| 86 | 12.15 | 12.0 | 0.423 | 0.2841 | 0.5 |
| 87 | 12.27 | 11.9 | 0.495 | 0.2867 | 0.7 |
| 88 | 12.44 | 11.8 | 0.459 | 0.2839 | 0.6 |
| 89 | 12.57 | 11.7 | 0.403 | 0.2688 | 0.5 |
| 90 | 12.67 | 11.7 | 0.362 | 0.2560 | 0.4 |
| 91 | 12.78 | 11.6 | 0.312 | 0.2537 | 0.3 |
| 92 | 12.88 | 11.5 | 0.319 | 0.2647 | 0.3 |
| 93 | 13.01 | 11.5 | 0.319 | 0.2613 | 0.3 |
| 94 | 13.13 | 11.4 | 0.443 | 0.2734 | 0.5 |
| 95 | 13.26 | 11.3 | 0.404 | 0.2702 | 0.4 |
| 96 | 13.40 | 11.2 | 0.502 | 0.2519 | 0.7 |
| 97 | 13.59 | 11.1 | 0.378 | 0.2551 | 0.4 |
| 98 | 13.75 | 11.0 | 0.389 | 0.2671 | 0.4 |
| 99 | 13.97 | 10.9 | 0.456 | 0.2827 | 0.5 |
| 100 | 14.10 | 10.8 | 0.450 | 0.2792 | 0.5 |
| 101 | 14.25 | 10.7 | 0.513 | 0.2859 | 0.6 |
| 102 | 14.43 | 10.6 | 0.429 | 0.3208 | 0.4 |
| 103 | 14.64 | 10.5 | 0.613 | 0.2831 | 1.0 |
| 104 | 15.13 | 10.2 | 1.100 | 0.2736 | 3.1 |
| 105 | 15.61 | 9.9 | 0.544 | 0.3101 | 0.7 |
| 106 | 15.86 | 9.8 | 0.512 | 0.3021 | 0.5 |
| 107 | 16.12 | 9.6 | 0.606 | 0.2907 | 1.1 |
| 108 | 16.46 | 9.4 | 0.531 | 0.2971 | 0.6 |
| 109 | 16.76 | 9.2 | 0.934 | 0.2916 | 1.9 |
| 110 | 17.46 | 8.8 | 0.943 | 0.2674 | 1.8 |
| 111 | 17.75 | 8.6 | 0.863 | 0.2923 | 1.6 |
| 112 | 18.41 | 8.3 | 0.807 | 0.2937 | 1.4 |
| 113 | 19.34 | 7.7 | 0.558 | 0.3342 | 0.5 |
| 114 | 19.71 | 7.5 | 0.509 | 0.2892 | 0.4 |
| 115 | 19.87 | 7.4 | 0.398 | 0.2772 | 0.3 |
| 116 | 20.04 | 7.4 | 0.454 | 0.2939 | 0.4 |
| 117 | 20.25 | 7.2 | 0.270 | 0.2923 | 0.1 |
| 118 | 20.38 | 7.2 | 0.224 | 0.3004 | 0.1 |
| 119 | 20.55 | 7.1 | 0.518 | 0.3010 | 0.4 |
| 120 | 20.83 | 6.9 | 0.298 | 0.3497 | 0.1 |
| 121 | 21.03 | 6.8 | 0.399 | 0.3039 | 0.3 |
| 122 | 21.72 | 6.5 | 0.643 | 0.3021 | 0.6 |
| 123 | 22.01 | 6.3 | 0.452 | 0.3325 | 0.3 |
| 124 | 22.54 | 6.1 | 0.831 | 0.3056 | 1.1 |
| 125 | 22.89 | 5.9 | 0.334 | 0.3078 | 0.1 |
| 126 | 23.39 | 5.7 | 0.559 | 0.2682 | 0.4 |
| 127 | 23.86 | 5.4 | 0.223 | 0.4322 | 0.0 |
| 128 | 23.94 | 5.4 | 0.287 | 0.3757 | 0.1 |
| 129 | 24.07 | 5.4 | 0.313 | 0.3071 | 0.1 |
| 130 | 24.20 | 5.3 | 0.320 | 0.2994 | 0.1 |
| 131 | 24.33 | 5.2 | 0.337 | 0.2941 | 0.1 |
| 132 | 24.50 | 5.2 | 0.404 | 0.2779 | 0.2 |
| 133 | 24.78 | 5.0 | 0.124 | 0.4945 | 0.0 |
| 134 | 25.95 | 4.6 | 0.243 | 0.2885 | 0.1 |
| 135 | 26.14 | 4.5 | 0.183 | 0.3408 | 0.0 |
| 136 | 26.40 | 4.4 | 0.605 | 0.1941 | 0.6 |
| 137 | 27.56 | 3.9 | 0.796 | 0.2877 | 0.8 |
| 138 | 28.36 | 3.7 | 0.177 | 0.6239 | 0.0 |
| 139 | 28.87 | 3.5 | 0.123 | 0.5198 | 0.0 |
| 140 | 29.44 | 3.3 | 0.239 | 0.3163 | 0.0 |
| 141 | 29.71 | 3.2 | 0.183 | 0.3043 | 0.0 |
| 142 | 29.90 | 3.2 | 0.239 | 0.2738 | 0.0 |
| 143 | 30.11 | 3.1 | 0.246 | 0.2789 | 0.1 |
| 144 | 30.28 | 3.1 | 0.181 | 0.2901 | 0.0 |
| 145 | 30.50 | 3.0 | 0.450 | 0.2386 | 0.2 |
| 146 | 30.88 | 2.9 | 0.689 | 0.2419 | 0.4 |
| 147 | 31.15 | 2.8 | 0.322 | 0.3144 | 0.1 |
| 148 | 31.27 | 2.8 | 0.225 | 0.3288 | 0.0 |
| 149 | 31.82 | 2.6 | 0.398 | 0.2731 | 0.1 |
| 150 | 32.07 | 2.6 | 0.330 | 0.3225 | 0.1 |
| 151 | 32.26 | 2.5 | 0.327 | 0.2924 | 0.1 |
| 152 | 32.38 | 2.5 | 0.201 | 0.3500 | 0.0 |
| 153 | 32.51 | 2.5 | 0.378 | 0.3420 | 0.1 |
| 154 | 32.62 | 2.4 | 0.243 | 0.3480 | 0.0 |
| 155 | 32.72 | 2.4 | 0.210 | 0.3613 | 0.0 |
| 156 | 33.20 | 2.3 | 0.537 | 0.3657 | 0.3 |
| 157 | 33.50 | 2.2 | 0.619 | 0.3245 | 0.2 |
| 158 | 33.82 | 2.1 | 0.890 | 0.3022 | 0.6 |
| 159 | 34.18 | 2.1 | 0.293 | 0.3021 | 0.0 |
| 160 | 34.33 | 2.0 | 0.256 | 0.3006 | 0.0 |
| 161 | 34.43 | 2.0 | 0.322 | 0.3034 | 0.1 |
| 162 | 34.77 | 1.9 | 0.241 | 0.3524 | 0.0 |
| 163 | 34.91 | 1.9 | 0.359 | 0.2677 | 0.1 |
| 164 | 35.08 | 1.9 | 0.262 | 0.3133 | 0.0 |
| 165 | 35.21 | 1.9 | 0.395 | 0.2685 | 0.1 |
| 166 | 35.45 | 1.8 | 0.563 | 0.2668 | 0.2 |
| 167 | 35.67 | 1.8 | 0.532 | 0.3038 | 0.2 |
| 168 | 35.96 | 1.7 | 1.550 | 0.3201 | 1.5 |

The heat capacity comes to 1.76 MJ/(m³ K), and the last column to 1.42 W/(m K). The mean mode moves at 0.74 km/s and has a width of 0.20 THz, against a mean spacing between branches of 36.87/168 = 0.22 THz. Weighted by the particle conductivity, the median speed is 2.03 km/s, the median lifetime 4.4 ps and the median mean free path 8.3 nm.

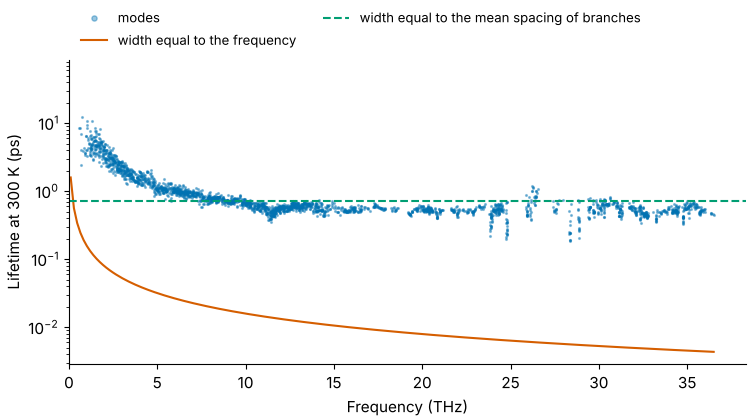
The lifetimes at 300 K of 2,500 modes of ordering F2-19, picked at random from the mesh's distinct wave vectors. Modes below the dashed line overlap their neighbours, as do some above it where branches crowd. Below the solid line a mode would hardly oscillate, and none of those drawn lies there.

#### The conductivity

Conductivities are in W/(m K). x, y and z are the Cartesian axes in which the conventional cell's unit vectors are a = (1.000, 0.000, 0.001), b = (0.481, 0.877, −0.001), c = (0.367, −0.154, 0.917).

| T (K) | xx | yy | zz | yz | xz | xy | Mean as particles | Mean between branches | Mean in total | Width ÷ frequency, capped at 100%, mean by heat capacity |
| --- | --- | --- | --- | --- | --- | --- | --- | --- | --- | --- |
| 50 | 11.252 | 8.872 | 8.485 | −2.699 | −0.615 | −0.947 | 9.495 | 0.041 | 9.537 | 0.3% |
| 100 | 5.702 | 4.557 | 3.721 | −1.088 | −0.149 | −0.655 | 4.476 | 0.184 | 4.660 | 0.7% |
| 150 | 3.998 | 3.254 | 2.481 | −0.681 | −0.069 | −0.470 | 2.905 | 0.339 | 3.244 | 1.1% |
| 200 | 3.228 | 2.665 | 1.953 | −0.499 | −0.041 | −0.369 | 2.150 | 0.465 | 2.615 | 1.5% |
| 300 | 2.540 | 2.139 | 1.508 | −0.329 | −0.019 | −0.264 | 1.423 | 0.640 | 2.062 | 2.2% |
| 400 | 2.231 | 1.902 | 1.327 | −0.247 | −0.010 | −0.212 | 1.069 | 0.751 | 1.820 | 2.9% |
| 500 | 2.055 | 1.765 | 1.236 | −0.199 | −0.005 | −0.182 | 0.858 | 0.827 | 1.685 | 3.5% |
| 600 | 1.939 | 1.676 | 1.184 | −0.166 | −0.002 | −0.162 | 0.717 | 0.882 | 1.599 | 4.1% |
| 750 | 1.824 | 1.586 | 1.141 | −0.133 | 0.000 | −0.142 | 0.576 | 0.941 | 1.517 | 5.1% |
| 900 | 1.746 | 1.526 | 1.119 | −0.112 | 0.002 | −0.129 | 0.481 | 0.982 | 1.464 | 6.0% |

At 300 K the principal values are 1.35, 2.15 and 2.69, and the terms between branches give 31% of the mean. From 300 to 600 K the mean goes as T to the power −0.37, where particles with a classical heat capacity would give −1. The value at 50 K hangs on few modes, and is the least sure.

With the heat capacity C, the mean conductivity gives the diffusivity κ/C, which sets how fast a change of temperature spreads, and the effusivity √(κC), which sets how much heat a surface takes up.

| T (K) | κ (W/(m K)) | C (MJ/(m³ K)) | Diffusivity (mm²/s) | Effusivity (W √s/(m² K)) |
| --- | --- | --- | --- | --- |
| 100 | 4.66 | 0.745 | 6.26 | 1860 |
| 300 | 2.06 | 1.76 | 1.17 | 1900 |
| 600 | 1.60 | 2.34 | 0.683 | 1940 |

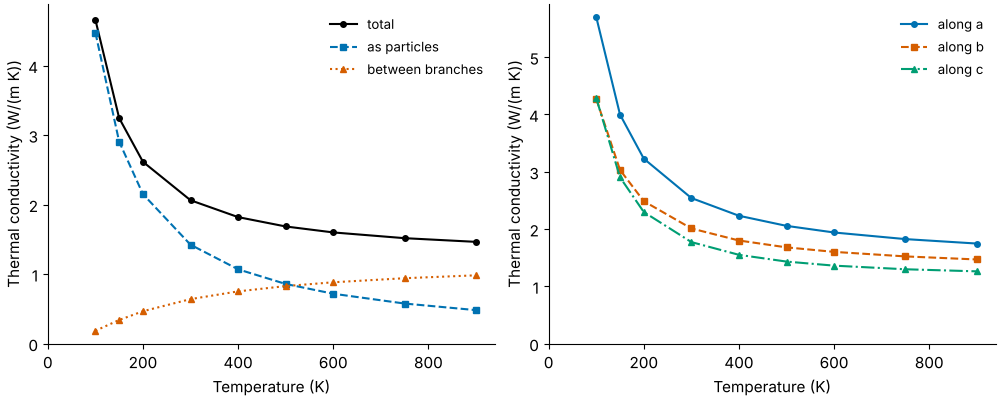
The lattice's thermal conductivity of ordering F2-19, from the first run (on a mesh, with Lorentzian lines), as the mean over directions with its two parts (left), and in total along the conventional cell's axes (right).

#### Which phonons carry it

| Frequency (THz) | Particle conductivity at 300 K (mW/(m K)) |
| --- | --- |
| 0.00 to 1.85 | 825.7 |
| 1.85 to 3.69 | 351.2 |
| 3.69 to 5.54 | 113.0 |
| 5.54 to 7.38 | 55.2 |
| 7.38 to 9.23 | 24.6 |
| 9.23 to 11.08 | 14.1 |
| 11.08 to 12.92 | 8.0 |
| 12.92 to 14.77 | 5.7 |
| 14.77 to 16.62 | 6.3 |
| 16.62 to 18.46 | 6.4 |
| 18.46 to 20.31 | 1.9 |
| 20.31 to 22.15 | 1.8 |
| 22.15 to 24.00 | 1.8 |
| 24.00 to 25.85 | 0.6 |
| 25.85 to 27.69 | 1.0 |
| 27.69 to 29.54 | 0.6 |
| 29.54 to 31.38 | 0.9 |
| 31.38 to 33.23 | 0.7 |
| 33.23 to 35.08 | 1.1 |
| 35.08 to 36.92 | 2.0 |

| Mean free path up to (nm) | Share of the particle conductivity |
| --- | --- |
| 0.24 | 0.4% |
| 0.48 | 2.3% |
| 0.96 | 6.2% |
| 1.9 | 13.7% |
| 3.9 | 30.3% |
| 7.7 | 48.3% |
| 15 | 65.2% |
| 31 | 77.8% |
| 62 | 85.3% |
| 124 | 90.5% |

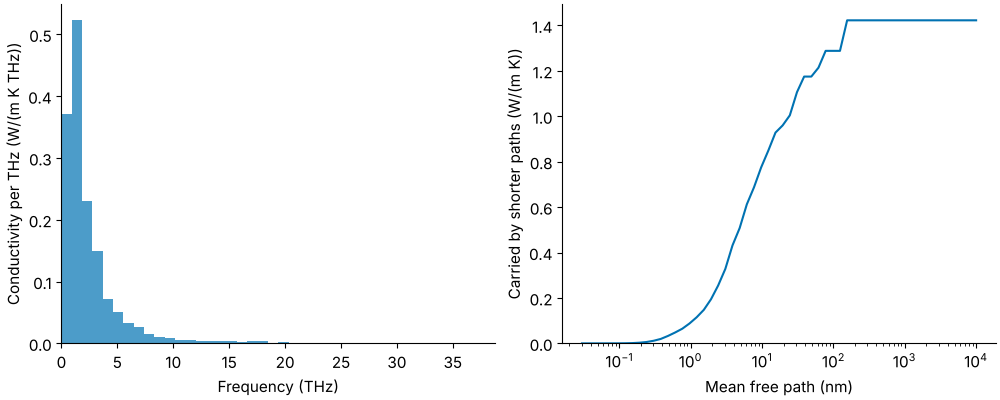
Which phonons of ordering F2-19 carry the particle part of the conductivity at 300 K, by frequency (left) and accumulated over mean free path (right). Half of it comes from under 1.6 THz, and half from paths shorter than 8.3 nm.

Walls a distance L apart add a rate of about v/L to each mode. This is the mean conductivity with them, taking the terms between branches as unchanged, beside that of an isotopically pure crystal.

| T (K) | Large crystal | L = 10 nm | L = 30 nm | L = 100 nm | L = 1,000 nm | No isotopes |
| --- | --- | --- | --- | --- | --- | --- |
| 100 | 4.66 | 1.33 | 2.15 | 3.10 | 4.30 | 4.73 |
| 300 | 2.06 | 1.37 | 1.63 | 1.84 | 2.03 | 2.07 |
| 600 | 1.60 | 1.35 | 1.46 | 1.54 | 1.59 | 1.60 |

#### Convergence

At 300 K, as means over directions in W/(m K):

| Run | Wave vectors | Range of the constants (Å) | As particles | Between branches | Total |
| --- | --- | --- | --- | --- | --- |
| Main | 80 | 5.20 | 1.423 | 0.640 | 2.062 |
| Coarser mesh | 27 | 5.20 | 0.933 | 0.627 | 1.560 |
| Coarser mesh and shorter range | 27 | 4.26 | 0.872 | 0.630 | 1.502 |

The runs' differences give an error bar on the mean at 300 K. Where the finer mesh gives more, what a mesh misses is taken to go as its spacing.

| Source | Arithmetic | Change (W/(m K)) |
| --- | --- | --- |
| Mesh, carried on to an endless one | (2.062 − 1.560)/(∛(80/27) − 1) | 1.151 |
| Range of the constants | 1.502 − 1.560 | −0.058 |

The root of the sum of their squares is 1.152 W/(m K).

A finite mesh misses the longest sound waves, and relaxation times treat collisions that keep the crystal momentum as if they resisted the flow. Both tend to make the value too low, and leaving out four-phonon scattering and defects makes it too high.

### Ordering F2-123

The structure (56 atoms in the primitive cell) is at rest in the potential, and its harmonic constants come from a supercell of 2800 atoms.

#### How anharmonic it is

Six supercells were drawn at each temperature from the harmonic phonons' own distribution of displacements, with zero-point motion and without modes under 0.3 THz. The measure is the rms of the force that the harmonic constants miss, over the rms of the whole force. The test's supercell is smaller than the phonons', and has harmonic constants of its own. Perturbation theory is taken here to be rough where that passes 0.4.

| T (K) | All atoms | Sn | Ge | Si | O |
| --- | --- | --- | --- | --- | --- |
| 100 | 0.174 | 0.239 | 0.184 | 0.176 | 0.170 |
| 300 | 0.228 | 0.291 | 0.241 | 0.214 | 0.233 |
| 600 | 0.324 | 0.394 | 0.307 | 0.281 | 0.349 |

#### Third-order force constants

Each atom of the primitive cell was moved by ±0.03 Å along each axis, together with each atom within 5.50 Å of it, in a supercell of 168 atoms. That took 95,688 supercells. From the force F on a third atom, Φ = −[F(+,+) − F(+,−) − F(−,+) + F(−,−)]/(4h²), where h is the step. The constants were kept for the 62,480 ordered sets of three atoms, the first in the primitive cell, that all lie within that range of one another. They should not depend on the order of the three, and averaging over the orders changed them by 0.45%. They should also sum to zero over any one atom, since moving the whole crystal costs nothing. The cut-off breaks that rule slightly, and restoring it changed them by 0.39%.

#### Widths

A mode decays into two others, or merges with one, at a rate given by the golden rule, and its width is that rate over 2π. The sum runs over a mesh of 80 wave vectors, of which 42 are distinct, with tetrahedra for the conservation of energy. Natural isotopes add a width that doesn't depend on temperature. Widths here are full widths in THz, and a lifetime is τ = 1/(2π × width). These are the optical modes at Γ. The rule fails for a mode that is wider than its frequency, and overstates the isotopes' width in a flat branch. No separate long-range electric term is added to the phonons, so the splitting of longitudinal from transverse optical modes is missing at Γ and rough near it.

| Mode | THz | Width at 100 K | 300 K | 600 K | From isotopes | Lifetime at 300 K (ps) |
| --- | --- | --- | --- | --- | --- | --- |
| 4 | 0.85 | 0.0175 | 0.0613 | 0.1257 | 0.0000 | 2.59 |
| 5 | 1.11 | 0.0143 | 0.0520 | 0.1074 | 0.0000 | 3.06 |
| 6 | 1.22 | 0.0220 | 0.0791 | 0.1629 | 0.0000 | 2.01 |
| 7 | 1.34 | 0.0176 | 0.0642 | 0.1325 | 0.0001 | 2.48 |
| 8 | 1.45 | 0.0161 | 0.0602 | 0.1249 | 0.0001 | 2.64 |
| 9 | 1.55 | 0.0118 | 0.0450 | 0.0936 | 0.0001 | 3.53 |
| 10 | 1.77 | 0.0274 | 0.1011 | 0.2091 | 0.0001 | 1.57 |
| 11 | 1.84 | 0.0142 | 0.0522 | 0.1080 | 0.0002 | 3.04 |
| 12 | 2.07 | 0.0169 | 0.0592 | 0.1220 | 0.0004 | 2.67 |
| 13 | 2.11 | 0.0166 | 0.0585 | 0.1207 | 0.0003 | 2.71 |
| 14 | 2.21 | 0.0185 | 0.0664 | 0.1374 | 0.0003 | 2.39 |
| 15 | 2.34 | 0.0189 | 0.0680 | 0.1404 | 0.0004 | 2.33 |
| 16 | 2.45 | 0.0143 | 0.0513 | 0.1061 | 0.0007 | 3.06 |
| 17 | 2.50 | 0.0192 | 0.0665 | 0.1369 | 0.0006 | 2.37 |
| 18 | 2.64 | 0.0270 | 0.0994 | 0.2069 | 0.0007 | 1.59 |
| 19 | 2.75 | 0.0209 | 0.0783 | 0.1629 | 0.0006 | 2.02 |
| 20 | 2.84 | 0.0218 | 0.0810 | 0.1686 | 0.0007 | 1.95 |
| 21 | 2.89 | 0.0180 | 0.0660 | 0.1372 | 0.0009 | 2.38 |
| 22 | 3.00 | 0.0321 | 0.1136 | 0.2346 | 0.0004 | 1.40 |
| 23 | 3.02 | 0.0191 | 0.0722 | 0.1505 | 0.0008 | 2.18 |
| 24 | 3.17 | 0.0319 | 0.1125 | 0.2330 | 0.0002 | 1.41 |
| 25 | 3.27 | 0.0265 | 0.0968 | 0.2021 | 0.0003 | 1.64 |
| 26 | 3.45 | 0.0355 | 0.1187 | 0.2427 | 0.0005 | 1.34 |
| 27 | 3.56 | 0.0439 | 0.1549 | 0.3193 | 0.0002 | 1.03 |
| 28 | 3.80 | 0.0381 | 0.1303 | 0.2676 | 0.0005 | 1.22 |
| 29 | 4.03 | 0.0378 | 0.1253 | 0.2566 | 0.0006 | 1.26 |
| 30 | 4.58 | 0.0326 | 0.1116 | 0.2298 | 0.0013 | 1.41 |
| 31 | 4.60 | 0.0436 | 0.1474 | 0.3029 | 0.0016 | 1.07 |
| 32 | 4.71 | 0.0290 | 0.1006 | 0.2075 | 0.0009 | 1.57 |
| 33 | 4.83 | 0.0490 | 0.1618 | 0.3313 | 0.0012 | 0.976 |
| 34 | 4.94 | 0.0574 | 0.1908 | 0.3909 | 0.0006 | 0.832 |
| 35 | 5.27 | 0.0395 | 0.1312 | 0.2693 | 0.0032 | 1.18 |
| 36 | 5.36 | 0.0487 | 0.1599 | 0.3277 | 0.0009 | 0.990 |
| 37 | 5.53 | 0.0522 | 0.1700 | 0.3476 | 0.0012 | 0.930 |
| 38 | 5.74 | 0.0539 | 0.1764 | 0.3618 | 0.0010 | 0.897 |
| 39 | 5.88 | 0.0509 | 0.1744 | 0.3599 | 0.0005 | 0.910 |
| 40 | 6.11 | 0.0383 | 0.1360 | 0.2828 | 0.0004 | 1.17 |
| 41 | 6.26 | 0.0380 | 0.1370 | 0.2854 | 0.0008 | 1.15 |
| 42 | 6.35 | 0.0469 | 0.1582 | 0.3270 | 0.0009 | 1.00 |
| 43 | 6.46 | 0.0571 | 0.1868 | 0.3846 | 0.0007 | 0.849 |
| 44 | 6.64 | 0.0505 | 0.1683 | 0.3477 | 0.0005 | 0.943 |
| 45 | 6.79 | 0.0420 | 0.1488 | 0.3107 | 0.0009 | 1.06 |
| 46 | 6.89 | 0.0443 | 0.1632 | 0.3423 | 0.0006 | 0.972 |
| 47 | 7.10 | 0.0421 | 0.1442 | 0.2993 | 0.0006 | 1.10 |
| 48 | 7.18 | 0.0438 | 0.1555 | 0.3240 | 0.0007 | 1.02 |
| 49 | 7.38 | 0.0524 | 0.1781 | 0.3691 | 0.0009 | 0.889 |
| 50 | 7.46 | 0.0511 | 0.1778 | 0.3717 | 0.0007 | 0.891 |
| 51 | 7.58 | 0.0465 | 0.1600 | 0.3333 | 0.0012 | 0.987 |
| 52 | 7.73 | 0.0505 | 0.1794 | 0.3774 | 0.0005 | 0.885 |
| 53 | 7.87 | 0.0640 | 0.2138 | 0.4428 | 0.0009 | 0.741 |
| 54 | 8.00 | 0.0501 | 0.1706 | 0.3558 | 0.0019 | 0.923 |
| 55 | 8.09 | 0.0523 | 0.1777 | 0.3709 | 0.0009 | 0.891 |
| 56 | 8.38 | 0.0561 | 0.1891 | 0.3936 | 0.0006 | 0.839 |
| 57 | 8.46 | 0.0558 | 0.1839 | 0.3816 | 0.0008 | 0.862 |
| 58 | 8.56 | 0.0568 | 0.1904 | 0.3960 | 0.0011 | 0.831 |
| 59 | 8.64 | 0.0705 | 0.2175 | 0.4444 | 0.0006 | 0.730 |
| 60 | 8.67 | 0.0609 | 0.2000 | 0.4133 | 0.0004 | 0.794 |
| 61 | 8.87 | 0.0659 | 0.2184 | 0.4529 | 0.0020 | 0.722 |
| 62 | 9.01 | 0.0489 | 0.1625 | 0.3394 | 0.0028 | 0.963 |
| 63 | 9.09 | 0.0615 | 0.1999 | 0.4152 | 0.0017 | 0.790 |
| 64 | 9.13 | 0.0762 | 0.2431 | 0.5016 | 0.0009 | 0.652 |
| 65 | 9.20 | 0.0649 | 0.2147 | 0.4471 | 0.0010 | 0.738 |
| 66 | 9.40 | 0.0732 | 0.2331 | 0.4800 | 0.0030 | 0.674 |
| 67 | 9.63 | 0.0758 | 0.2365 | 0.4874 | 0.0014 | 0.669 |
| 68 | 9.83 | 0.0731 | 0.2319 | 0.4816 | 0.0019 | 0.681 |
| 69 | 9.96 | 0.0760 | 0.2380 | 0.4909 | 0.0017 | 0.664 |
| 70 | 10.09 | 0.0625 | 0.2085 | 0.4348 | 0.0009 | 0.760 |
| 71 | 10.13 | 0.0744 | 0.2366 | 0.4926 | 0.0026 | 0.665 |
| 72 | 10.34 | 0.0830 | 0.2595 | 0.5374 | 0.0028 | 0.607 |
| 73 | 10.50 | 0.0654 | 0.2136 | 0.4488 | 0.0004 | 0.744 |
| 74 | 10.64 | 0.0825 | 0.2500 | 0.5171 | 0.0007 | 0.635 |
| 75 | 10.83 | 0.0896 | 0.2670 | 0.5506 | 0.0007 | 0.595 |
| 76 | 10.97 | 0.1028 | 0.2941 | 0.6014 | 0.0009 | 0.540 |
| 77 | 11.20 | 0.0918 | 0.2890 | 0.6129 | 0.0002 | 0.550 |
| 78 | 11.24 | 0.0706 | 0.2143 | 0.4475 | 0.0018 | 0.736 |
| 79 | 11.34 | 0.0872 | 0.2520 | 0.5197 | 0.0008 | 0.629 |
| 80 | 11.44 | 0.1010 | 0.2911 | 0.6009 | 0.0014 | 0.544 |
| 81 | 11.56 | 0.1225 | 0.3639 | 0.7671 | 0.0007 | 0.436 |
| 82 | 11.70 | 0.0882 | 0.2443 | 0.4997 | 0.0015 | 0.648 |
| 83 | 11.89 | 0.0944 | 0.3110 | 0.6842 | 0.0014 | 0.510 |
| 84 | 11.97 | 0.1135 | 0.3118 | 0.6342 | 0.0012 | 0.508 |
| 85 | 12.05 | 0.1055 | 0.3001 | 0.6118 | 0.0020 | 0.527 |
| 86 | 12.35 | 0.0857 | 0.2558 | 0.5392 | 0.0027 | 0.616 |
| 87 | 12.50 | 0.0955 | 0.2609 | 0.5318 | 0.0010 | 0.608 |
| 88 | 12.51 | 0.1190 | 0.3139 | 0.6348 | 0.0012 | 0.505 |
| 89 | 12.70 | 0.0775 | 0.2118 | 0.4322 | 0.0037 | 0.739 |
| 90 | 12.82 | 0.1023 | 0.2712 | 0.5497 | 0.0032 | 0.580 |
| 91 | 12.87 | 0.1040 | 0.2742 | 0.5528 | 0.0012 | 0.578 |
| 92 | 12.98 | 0.0916 | 0.2449 | 0.4995 | 0.0009 | 0.648 |
| 93 | 13.14 | 0.0916 | 0.2431 | 0.4954 | 0.0021 | 0.649 |
| 94 | 13.29 | 0.0778 | 0.2083 | 0.4264 | 0.0028 | 0.754 |
| 95 | 13.39 | 0.0791 | 0.2130 | 0.4349 | 0.0045 | 0.732 |
| 96 | 13.44 | 0.1063 | 0.2801 | 0.5693 | 0.0031 | 0.562 |
| 97 | 13.49 | 0.0801 | 0.2165 | 0.4380 | 0.0021 | 0.728 |
| 98 | 13.83 | 0.1008 | 0.2619 | 0.5331 | 0.0016 | 0.604 |
| 99 | 13.89 | 0.0984 | 0.2525 | 0.5133 | 0.0006 | 0.629 |
| 100 | 14.33 | 0.1039 | 0.2666 | 0.5393 | 0.0000 | 0.597 |
| 101 | 14.36 | 0.1089 | 0.2625 | 0.5238 | 0.0020 | 0.602 |
| 102 | 14.43 | 0.1228 | 0.3016 | 0.5999 | 0.0037 | 0.521 |
| 103 | 14.57 | 0.1053 | 0.2707 | 0.5552 | 0.0017 | 0.584 |
| 104 | 14.88 | 0.0858 | 0.2191 | 0.4416 | 0.0009 | 0.723 |
| 105 | 15.57 | 0.1464 | 0.3518 | 0.6967 | 0.0002 | 0.452 |
| 106 | 15.84 | 0.1328 | 0.3048 | 0.6001 | 0.0011 | 0.520 |
| 107 | 16.47 | 0.1648 | 0.3564 | 0.6913 | 0.0003 | 0.446 |
| 108 | 16.53 | 0.1409 | 0.3246 | 0.6474 | 0.0054 | 0.482 |
| 109 | 16.62 | 0.1292 | 0.3014 | 0.5977 | 0.0049 | 0.520 |
| 110 | 17.32 | 0.1223 | 0.2747 | 0.5431 | 0.0009 | 0.577 |
| 111 | 17.54 | 0.1400 | 0.3107 | 0.6102 | 0.0109 | 0.495 |
| 112 | 17.92 | 0.1431 | 0.3363 | 0.6665 | 0.0096 | 0.460 |
| 113 | 18.31 | 0.1431 | 0.3164 | 0.6208 | 0.0109 | 0.486 |
| 114 | 19.35 | 0.1561 | 0.3198 | 0.6221 | 0.0412 | 0.441 |
| 115 | 19.80 | 0.1470 | 0.3082 | 0.6077 | 0.0431 | 0.453 |
| 116 | 19.84 | 0.1645 | 0.3330 | 0.6457 | 0.0067 | 0.468 |
| 117 | 20.06 | 0.1302 | 0.2684 | 0.5240 | 0.0328 | 0.528 |
| 118 | 20.63 | 0.1449 | 0.2849 | 0.5517 | 0.0164 | 0.528 |
| 119 | 20.80 | 0.1343 | 0.2768 | 0.5413 | 0.0063 | 0.562 |
| 120 | 21.18 | 0.1371 | 0.3065 | 0.6111 | 0.0164 | 0.493 |
| 121 | 21.49 | 0.1355 | 0.2735 | 0.5286 | 0.0148 | 0.552 |
| 122 | 22.02 | 0.1476 | 0.3097 | 0.6065 | 0.0176 | 0.486 |
| 123 | 22.50 | 0.1492 | 0.3084 | 0.6023 | 0.0225 | 0.481 |
| 124 | 22.86 | 0.1282 | 0.2532 | 0.4879 | 0.0054 | 0.616 |
| 125 | 23.08 | 0.1238 | 0.2296 | 0.4378 | 0.0121 | 0.658 |
| 126 | 23.48 | 0.2207 | 0.3526 | 0.6371 | 0.0270 | 0.419 |
| 127 | 23.63 | 0.2089 | 0.3275 | 0.5856 | 0.0038 | 0.480 |
| 128 | 23.73 | 0.2950 | 0.4342 | 0.7563 | 0.0454 | 0.332 |
| 129 | 23.85 | 0.2064 | 0.3333 | 0.6040 | 0.0236 | 0.446 |
| 130 | 24.11 | 0.1496 | 0.2639 | 0.4914 | 0.0512 | 0.505 |
| 131 | 24.23 | 0.1440 | 0.2579 | 0.4802 | 0.0000 | 0.617 |
| 132 | 24.33 | 0.1365 | 0.2562 | 0.4894 | 0.0336 | 0.549 |
| 133 | 24.57 | 0.1396 | 0.2454 | 0.4542 | 0.0000 | 0.649 |
| 134 | 24.92 | 0.1210 | 0.2146 | 0.4018 | 0.3416 | 0.286 |
| 135 | 25.97 | 0.0860 | 0.1695 | 0.3180 | 0.0798 | 0.638 |
| 136 | 26.94 | 0.0650 | 0.1203 | 0.2222 | 0.0000 | 1.32 |
| 137 | 27.65 | 0.0690 | 0.1311 | 0.2444 | 0.1230 | 0.626 |
| 138 | 27.93 | 0.1240 | 0.1900 | 0.3335 | 0.2107 | 0.397 |
| 139 | 28.32 | 0.1341 | 0.2085 | 0.3652 | 0.2491 | 0.348 |
| 140 | 29.70 | 0.1283 | 0.2321 | 0.4256 | 0.0000 | 0.686 |
| 141 | 30.20 | 0.0968 | 0.1911 | 0.3577 | 0.0312 | 0.716 |
| 142 | 30.38 | 0.0994 | 0.2050 | 0.3886 | 0.0397 | 0.650 |
| 143 | 30.52 | 0.1068 | 0.2125 | 0.3988 | 0.0340 | 0.646 |
| 144 | 30.59 | 0.1057 | 0.2256 | 0.4329 | 0.0251 | 0.635 |
| 145 | 30.78 | 0.1309 | 0.2136 | 0.3762 | 0.0062 | 0.724 |
| 146 | 31.07 | 0.1446 | 0.2189 | 0.3744 | 0.0154 | 0.679 |
| 147 | 31.11 | 0.1357 | 0.2143 | 0.3720 | 0.1125 | 0.487 |
| 148 | 31.52 | 0.1219 | 0.3143 | 0.6272 | 0.0422 | 0.446 |
| 149 | 31.70 | 0.1125 | 0.2517 | 0.4855 | 0.0840 | 0.474 |
| 150 | 31.78 | 0.1252 | 0.2375 | 0.4371 | 0.0237 | 0.609 |
| 151 | 31.86 | 0.1164 | 0.2343 | 0.4401 | 0.0029 | 0.671 |
| 152 | 32.06 | 0.1098 | 0.2536 | 0.4940 | 0.0331 | 0.555 |
| 153 | 32.13 | 0.1602 | 0.3065 | 0.5595 | 0.0015 | 0.517 |
| 154 | 32.33 | 0.1066 | 0.2343 | 0.4495 | 0.0012 | 0.676 |
| 155 | 32.52 | 0.1316 | 0.2918 | 0.5607 | 0.0813 | 0.427 |
| 156 | 32.75 | 0.1548 | 0.2891 | 0.5236 | 0.0269 | 0.504 |
| 157 | 33.25 | 0.1767 | 0.3294 | 0.5939 | 0.0000 | 0.483 |
| 158 | 33.58 | 0.1622 | 0.3101 | 0.5625 | 0.0000 | 0.513 |
| 159 | 33.76 | 0.1663 | 0.3038 | 0.5420 | 0.0342 | 0.471 |
| 160 | 34.05 | 0.1521 | 0.2723 | 0.4831 | 0.0003 | 0.584 |
| 161 | 34.30 | 0.1273 | 0.2261 | 0.4001 | 0.0000 | 0.704 |
| 162 | 34.46 | 0.1587 | 0.2788 | 0.4905 | 0.0185 | 0.535 |
| 163 | 34.65 | 0.1395 | 0.2398 | 0.4193 | 0.0178 | 0.618 |
| 164 | 34.96 | 0.1265 | 0.2205 | 0.3868 | 0.0273 | 0.642 |
| 165 | 35.02 | 0.1666 | 0.2833 | 0.4925 | 0.0355 | 0.499 |
| 166 | 35.06 | 0.1425 | 0.2351 | 0.4045 | 0.0298 | 0.601 |
| 167 | 35.32 | 0.1150 | 0.1891 | 0.3251 | 0.0108 | 0.796 |
| 168 | 35.70 | 0.1382 | 0.2470 | 0.4353 | 0.0005 | 0.643 |

Over the whole mesh at 300 K, with the branches numbered by frequency and the means weighted by heat capacity:

| Branch | Mean THz | Heat capacity (kJ/(m³ K)) | Mean speed (km/s) | Mean width (THz) | Particle conductivity (mW/(m K)) |
| --- | --- | --- | --- | --- | --- |
| 1 | 0.96 | 16.0 | 1.854 | 0.0327 | 265.6 |
| 2 | 1.13 | 16.0 | 1.608 | 0.0312 | 157.0 |
| 3 | 1.28 | 16.0 | 1.339 | 0.0355 | 68.3 |
| 4 | 1.41 | 16.2 | 1.309 | 0.0359 | 76.6 |
| 5 | 1.55 | 16.1 | 1.216 | 0.0381 | 39.1 |
| 6 | 1.64 | 16.1 | 1.225 | 0.0391 | 45.1 |
| 7 | 1.76 | 16.1 | 1.035 | 0.0394 | 33.3 |
| 8 | 1.85 | 16.1 | 1.134 | 0.0418 | 35.0 |
| 9 | 1.95 | 16.1 | 1.065 | 0.0478 | 27.8 |
| 10 | 2.05 | 16.1 | 0.996 | 0.0533 | 22.3 |
| 11 | 2.15 | 16.1 | 1.185 | 0.0553 | 32.8 |
| 12 | 2.24 | 16.0 | 0.943 | 0.0574 | 18.7 |
| 13 | 2.34 | 16.0 | 0.986 | 0.0606 | 18.4 |
| 14 | 2.42 | 16.0 | 0.962 | 0.0635 | 15.4 |
| 15 | 2.53 | 16.0 | 0.762 | 0.0654 | 10.5 |
| 16 | 2.62 | 16.0 | 0.888 | 0.0728 | 11.9 |
| 17 | 2.73 | 16.0 | 0.884 | 0.0734 | 11.4 |
| 18 | 2.81 | 15.9 | 0.815 | 0.0811 | 8.5 |
| 19 | 2.91 | 15.9 | 0.893 | 0.0815 | 10.9 |
| 20 | 3.02 | 15.9 | 1.054 | 0.0821 | 13.5 |
| 21 | 3.11 | 15.9 | 1.033 | 0.0855 | 13.2 |
| 22 | 3.21 | 15.9 | 1.188 | 0.0925 | 17.5 |
| 23 | 3.34 | 15.8 | 1.136 | 0.0996 | 13.9 |
| 24 | 3.46 | 15.8 | 1.247 | 0.0998 | 16.2 |
| 25 | 3.57 | 15.8 | 1.163 | 0.1026 | 13.7 |
| 26 | 3.70 | 15.8 | 1.087 | 0.1072 | 11.7 |
| 27 | 3.84 | 15.7 | 0.826 | 0.1178 | 6.6 |
| 28 | 3.98 | 15.7 | 0.989 | 0.1220 | 9.3 |
| 29 | 4.14 | 15.6 | 0.854 | 0.1215 | 7.4 |
| 30 | 4.32 | 15.6 | 0.903 | 0.1142 | 7.6 |
| 31 | 4.48 | 15.5 | 0.872 | 0.1171 | 6.7 |
| 32 | 4.63 | 15.5 | 0.681 | 0.1270 | 4.7 |
| 33 | 4.81 | 15.4 | 0.828 | 0.1483 | 5.8 |
| 34 | 4.95 | 15.4 | 0.814 | 0.1439 | 4.8 |
| 35 | 5.11 | 15.3 | 0.825 | 0.1429 | 5.6 |
| 36 | 5.27 | 15.3 | 0.786 | 0.1578 | 4.1 |
| 37 | 5.43 | 15.2 | 0.925 | 0.1685 | 4.9 |
| 38 | 5.58 | 15.2 | 0.928 | 0.1677 | 5.9 |
| 39 | 5.72 | 15.1 | 0.749 | 0.1655 | 3.5 |
| 40 | 5.90 | 15.1 | 0.717 | 0.1667 | 3.3 |
| 41 | 6.06 | 15.0 | 0.938 | 0.1614 | 5.7 |
| 42 | 6.21 | 15.0 | 0.814 | 0.1672 | 4.0 |
| 43 | 6.33 | 14.9 | 0.729 | 0.1700 | 3.7 |
| 44 | 6.43 | 14.9 | 0.790 | 0.1709 | 3.5 |
| 45 | 6.54 | 14.8 | 0.765 | 0.1741 | 3.2 |
| 46 | 6.67 | 14.8 | 0.674 | 0.1747 | 2.9 |
| 47 | 6.81 | 14.7 | 0.884 | 0.1833 | 4.7 |
| 48 | 6.94 | 14.7 | 0.840 | 0.1793 | 3.7 |
| 49 | 7.09 | 14.6 | 0.949 | 0.1849 | 4.6 |
| 50 | 7.24 | 14.5 | 0.814 | 0.1835 | 3.3 |
| 51 | 7.38 | 14.5 | 0.706 | 0.1859 | 2.5 |
| 52 | 7.51 | 14.4 | 0.813 | 0.1914 | 3.4 |
| 53 | 7.69 | 14.3 | 0.853 | 0.1924 | 3.6 |
| 54 | 7.87 | 14.2 | 0.673 | 0.1885 | 2.5 |
| 55 | 8.01 | 14.2 | 0.726 | 0.1937 | 2.6 |
| 56 | 8.15 | 14.1 | 0.676 | 0.2072 | 2.2 |
| 57 | 8.28 | 14.0 | 0.786 | 0.1988 | 2.9 |
| 58 | 8.45 | 14.0 | 0.704 | 0.2061 | 2.5 |
| 59 | 8.58 | 13.9 | 0.860 | 0.2044 | 3.7 |
| 60 | 8.74 | 13.8 | 0.665 | 0.2029 | 2.0 |
| 61 | 8.89 | 13.7 | 0.614 | 0.2057 | 1.6 |
| 62 | 9.04 | 13.7 | 0.628 | 0.2008 | 1.8 |
| 63 | 9.18 | 13.6 | 0.664 | 0.2218 | 1.8 |
| 64 | 9.31 | 13.5 | 0.637 | 0.2215 | 1.6 |
| 65 | 9.43 | 13.5 | 0.648 | 0.2189 | 1.7 |
| 66 | 9.57 | 13.4 | 0.570 | 0.2278 | 1.4 |
| 67 | 9.73 | 13.3 | 0.487 | 0.2406 | 0.9 |
| 68 | 9.87 | 13.2 | 0.443 | 0.2469 | 0.7 |
| 69 | 10.02 | 13.2 | 0.452 | 0.2492 | 0.7 |
| 70 | 10.17 | 13.1 | 0.564 | 0.2384 | 1.4 |
| 71 | 10.31 | 13.0 | 0.423 | 0.2542 | 0.6 |
| 72 | 10.41 | 12.9 | 0.400 | 0.2581 | 0.5 |
| 73 | 10.59 | 12.8 | 0.365 | 0.2416 | 0.5 |
| 74 | 10.71 | 12.8 | 0.429 | 0.2734 | 0.6 |
| 75 | 10.88 | 12.7 | 0.415 | 0.2745 | 0.5 |
| 76 | 11.01 | 12.6 | 0.351 | 0.2717 | 0.4 |
| 77 | 11.14 | 12.5 | 0.338 | 0.2679 | 0.3 |
| 78 | 11.27 | 12.5 | 0.387 | 0.2673 | 0.5 |
| 79 | 11.40 | 12.4 | 0.346 | 0.2713 | 0.4 |
| 80 | 11.51 | 12.3 | 0.325 | 0.2714 | 0.3 |
| 81 | 11.66 | 12.2 | 0.318 | 0.3088 | 0.3 |
| 82 | 11.78 | 12.2 | 0.495 | 0.2859 | 0.7 |
| 83 | 11.91 | 12.1 | 0.529 | 0.3001 | 0.8 |
| 84 | 12.05 | 12.0 | 0.439 | 0.3077 | 0.5 |
| 85 | 12.20 | 11.9 | 0.382 | 0.2758 | 0.5 |
| 86 | 12.34 | 11.8 | 0.376 | 0.2722 | 0.4 |
| 87 | 12.46 | 11.8 | 0.418 | 0.2807 | 0.5 |
| 88 | 12.58 | 11.7 | 0.333 | 0.2691 | 0.3 |
| 89 | 12.70 | 11.6 | 0.373 | 0.2628 | 0.4 |
| 90 | 12.81 | 11.6 | 0.324 | 0.2643 | 0.3 |
| 91 | 12.91 | 11.5 | 0.374 | 0.2499 | 0.4 |
| 92 | 13.03 | 11.4 | 0.260 | 0.2616 | 0.2 |
| 93 | 13.16 | 11.4 | 0.272 | 0.2466 | 0.2 |
| 94 | 13.28 | 11.3 | 0.327 | 0.2550 | 0.3 |
| 95 | 13.39 | 11.2 | 0.238 | 0.2323 | 0.2 |
| 96 | 13.47 | 11.2 | 0.368 | 0.2341 | 0.5 |
| 97 | 13.62 | 11.1 | 0.369 | 0.2376 | 0.4 |
| 98 | 13.81 | 11.0 | 0.471 | 0.2508 | 0.7 |
| 99 | 14.03 | 10.8 | 0.617 | 0.2678 | 1.0 |
| 100 | 14.26 | 10.7 | 0.362 | 0.2570 | 0.3 |
| 101 | 14.41 | 10.6 | 0.413 | 0.2527 | 0.5 |
| 102 | 14.58 | 10.5 | 0.644 | 0.2932 | 1.0 |
| 103 | 14.80 | 10.4 | 0.736 | 0.2894 | 1.3 |
| 104 | 15.28 | 10.1 | 0.893 | 0.2740 | 2.0 |
| 105 | 15.89 | 9.7 | 0.825 | 0.3179 | 1.4 |
| 106 | 16.12 | 9.6 | 0.553 | 0.3092 | 0.8 |
| 107 | 16.33 | 9.5 | 0.525 | 0.3076 | 0.5 |
| 108 | 16.59 | 9.3 | 0.473 | 0.3065 | 0.5 |
| 109 | 16.77 | 9.2 | 0.549 | 0.2934 | 0.7 |
| 110 | 17.19 | 9.0 | 0.477 | 0.3066 | 0.4 |
| 111 | 17.51 | 8.8 | 0.438 | 0.3045 | 0.4 |
| 112 | 17.88 | 8.5 | 0.567 | 0.3449 | 0.5 |
| 113 | 18.34 | 8.3 | 0.397 | 0.3355 | 0.2 |
| 114 | 19.39 | 7.7 | 0.302 | 0.3630 | 0.1 |
| 115 | 19.79 | 7.5 | 0.255 | 0.3262 | 0.1 |
| 116 | 19.97 | 7.4 | 0.356 | 0.3276 | 0.2 |
| 117 | 20.10 | 7.3 | 0.347 | 0.3101 | 0.2 |
| 118 | 20.43 | 7.1 | 0.632 | 0.2940 | 0.6 |
| 119 | 20.66 | 7.0 | 0.663 | 0.2968 | 0.6 |
| 120 | 21.20 | 6.7 | 0.503 | 0.3111 | 0.4 |
| 121 | 21.43 | 6.6 | 0.628 | 0.3069 | 0.5 |
| 122 | 21.99 | 6.3 | 0.615 | 0.3237 | 0.5 |
| 123 | 22.50 | 6.1 | 0.424 | 0.3178 | 0.2 |
| 124 | 22.77 | 5.9 | 0.392 | 0.3018 | 0.2 |
| 125 | 23.17 | 5.7 | 0.628 | 0.2658 | 0.6 |
| 126 | 23.52 | 5.6 | 0.285 | 0.3152 | 0.1 |
| 127 | 23.68 | 5.5 | 0.208 | 0.4878 | 0.0 |
| 128 | 23.79 | 5.5 | 0.333 | 0.4301 | 0.1 |
| 129 | 23.97 | 5.4 | 0.475 | 0.3423 | 0.2 |
| 130 | 24.11 | 5.3 | 0.422 | 0.3311 | 0.2 |
| 131 | 24.30 | 5.2 | 0.329 | 0.3161 | 0.1 |
| 132 | 24.44 | 5.2 | 0.368 | 0.2969 | 0.1 |
| 133 | 24.71 | 5.1 | 0.238 | 0.3644 | 0.1 |
| 134 | 24.91 | 5.0 | 0.123 | 0.5112 | 0.0 |
| 135 | 26.02 | 4.5 | 0.322 | 0.2829 | 0.2 |
| 136 | 27.02 | 4.1 | 0.224 | 0.2757 | 0.1 |
| 137 | 27.71 | 3.9 | 0.322 | 0.2315 | 0.1 |
| 138 | 27.97 | 3.8 | 0.262 | 0.3891 | 0.1 |
| 139 | 28.37 | 3.7 | 0.248 | 0.4838 | 0.0 |
| 140 | 29.81 | 3.2 | 0.324 | 0.2881 | 0.1 |
| 141 | 30.18 | 3.1 | 0.074 | 0.5761 | 0.0 |
| 142 | 30.43 | 3.0 | 0.207 | 0.2813 | 0.0 |
| 143 | 30.55 | 3.0 | 0.262 | 0.2635 | 0.1 |
| 144 | 30.69 | 2.9 | 0.384 | 0.2445 | 0.1 |
| 145 | 30.96 | 2.9 | 0.286 | 0.2997 | 0.1 |
| 146 | 31.11 | 2.8 | 0.267 | 0.3762 | 0.0 |
| 147 | 31.29 | 2.8 | 0.318 | 0.2903 | 0.1 |
| 148 | 31.58 | 2.7 | 0.303 | 0.3103 | 0.1 |
| 149 | 31.69 | 2.7 | 0.159 | 0.3276 | 0.0 |
| 150 | 31.75 | 2.6 | 0.207 | 0.3048 | 0.0 |
| 151 | 31.95 | 2.6 | 0.328 | 0.2676 | 0.1 |
| 152 | 32.07 | 2.6 | 0.201 | 0.3221 | 0.0 |
| 153 | 32.27 | 2.5 | 0.251 | 0.2794 | 0.0 |
| 154 | 32.51 | 2.4 | 0.202 | 0.3400 | 0.0 |
| 155 | 32.71 | 2.4 | 0.591 | 0.3101 | 0.2 |
| 156 | 33.09 | 2.3 | 0.483 | 0.3294 | 0.1 |
| 157 | 33.45 | 2.2 | 0.438 | 0.3771 | 0.1 |
| 158 | 33.72 | 2.2 | 0.436 | 0.3379 | 0.1 |
| 159 | 33.91 | 2.1 | 0.640 | 0.2961 | 0.2 |
| 160 | 34.21 | 2.1 | 0.368 | 0.2875 | 0.1 |
| 161 | 34.41 | 2.0 | 0.397 | 0.2794 | 0.1 |
| 162 | 34.55 | 2.0 | 0.474 | 0.2864 | 0.1 |
| 163 | 34.69 | 2.0 | 0.368 | 0.3218 | 0.1 |
| 164 | 34.87 | 1.9 | 0.409 | 0.2675 | 0.1 |
| 165 | 35.03 | 1.9 | 0.532 | 0.2720 | 0.2 |
| 166 | 35.23 | 1.9 | 0.481 | 0.2922 | 0.1 |
| 167 | 35.55 | 1.8 | 0.569 | 0.2845 | 0.2 |
| 168 | 35.94 | 1.7 | 1.168 | 0.3172 | 0.8 |

The heat capacity comes to 1.75 MJ/(m³ K), and the last column to 1.20 W/(m K). The mean mode moves at 0.71 km/s and has a width of 0.20 THz, against a mean spacing between branches of 36.63/168 = 0.22 THz. Weighted by the particle conductivity, the median speed is 1.94 km/s, the median lifetime 4.0 ps and the median mean free path 7.4 nm.

#### The conductivity

Conductivities are in W/(m K). x, y and z are the Cartesian axes in which the conventional cell's unit vectors are a = (1.000, −0.001, 0.008), b = (0.480, 0.877, −0.003), c = (0.356, −0.155, 0.922).

| T (K) | xx | yy | zz | yz | xz | xy | Mean as particles | Mean between branches | Mean in total | Width ÷ frequency, capped at 100%, mean by heat capacity |
| --- | --- | --- | --- | --- | --- | --- | --- | --- | --- | --- |
| 50 | 9.530 | 8.179 | 6.765 | −1.786 | −0.423 | −1.426 | 8.113 | 0.045 | 8.158 | 0.3% |
| 100 | 4.782 | 4.091 | 2.986 | −0.707 | −0.076 | −0.806 | 3.764 | 0.189 | 3.953 | 0.8% |
| 150 | 3.408 | 2.936 | 2.028 | −0.446 | −0.018 | −0.564 | 2.449 | 0.342 | 2.791 | 1.2% |
| 200 | 2.799 | 2.424 | 1.625 | −0.330 | 0.002 | −0.441 | 1.816 | 0.467 | 2.283 | 1.6% |
| 300 | 2.268 | 1.971 | 1.294 | −0.222 | 0.017 | −0.321 | 1.202 | 0.642 | 1.844 | 2.3% |
| 400 | 2.036 | 1.771 | 1.167 | −0.170 | 0.022 | −0.262 | 0.902 | 0.756 | 1.658 | 3.0% |
| 500 | 1.907 | 1.658 | 1.108 | −0.139 | 0.024 | −0.227 | 0.723 | 0.835 | 1.558 | 3.6% |
| 600 | 1.823 | 1.586 | 1.078 | −0.118 | 0.025 | −0.204 | 0.604 | 0.891 | 1.496 | 4.2% |
| 750 | 1.740 | 1.514 | 1.056 | −0.097 | 0.025 | −0.181 | 0.485 | 0.952 | 1.437 | 5.2% |
| 900 | 1.684 | 1.467 | 1.048 | −0.082 | 0.024 | −0.165 | 0.405 | 0.995 | 1.400 | 6.1% |

At 300 K the principal values are 1.22, 1.82 and 2.49, and the terms between branches give 35% of the mean. From 300 to 600 K the mean goes as T to the power −0.30, where particles with a classical heat capacity would give −1. The value at 50 K hangs on few modes, and is the least sure.

With the heat capacity C, the mean conductivity gives the diffusivity κ/C, which sets how fast a change of temperature spreads, and the effusivity √(κC), which sets how much heat a surface takes up.

| T (K) | κ (W/(m K)) | C (MJ/(m³ K)) | Diffusivity (mm²/s) | Effusivity (W √s/(m² K)) |
| --- | --- | --- | --- | --- |
| 100 | 3.95 | 0.742 | 5.32 | 1710 |
| 300 | 1.84 | 1.75 | 1.05 | 1800 |
| 600 | 1.50 | 2.34 | 0.640 | 1870 |

#### Which phonons carry it

| Frequency (THz) | Particle conductivity at 300 K (mW/(m K)) |
| --- | --- |
| 0.00 to 1.83 | 693.4 |
| 1.83 to 3.67 | 303.2 |
| 3.67 to 5.50 | 80.4 |
| 5.50 to 7.33 | 50.9 |
| 7.33 to 9.16 | 32.0 |
| 9.16 to 11.00 | 12.6 |
| 11.00 to 12.83 | 6.2 |
| 12.83 to 14.66 | 5.8 |
| 14.66 to 16.50 | 6.0 |
| 16.50 to 18.33 | 2.6 |
| 18.33 to 20.16 | 0.7 |
| 20.16 to 21.99 | 2.5 |
| 21.99 to 23.83 | 1.4 |
| 23.83 to 25.66 | 0.8 |
| 25.66 to 27.49 | 0.2 |
| 27.49 to 29.33 | 0.2 |
| 29.33 to 31.16 | 0.4 |
| 31.16 to 32.99 | 0.6 |
| 32.99 to 34.82 | 0.9 |
| 34.82 to 36.66 | 1.3 |

| Mean free path up to (nm) | Share of the particle conductivity |
| --- | --- |
| 0.24 | 0.5% |
| 0.48 | 2.6% |
| 0.96 | 7.5% |
| 1.9 | 17.0% |
| 3.9 | 32.9% |
| 7.7 | 51.9% |
| 15 | 65.2% |
| 31 | 76.9% |
| 62 | 86.2% |

Walls a distance L apart add a rate of about v/L to each mode. This is the mean conductivity with them, taking the terms between branches as unchanged, beside that of an isotopically pure crystal.

| T (K) | Large crystal | L = 10 nm | L = 30 nm | L = 100 nm | L = 1,000 nm | No isotopes |
| --- | --- | --- | --- | --- | --- | --- |
| 100 | 3.95 | 1.21 | 1.91 | 2.70 | 3.67 | 4.00 |
| 300 | 1.84 | 1.29 | 1.50 | 1.67 | 1.82 | 1.85 |
| 600 | 1.50 | 1.29 | 1.38 | 1.45 | 1.49 | 1.50 |

#### Convergence

At 300 K, as means over directions in W/(m K):

| Run | Wave vectors | Range of the constants (Å) | As particles | Between branches | Total |
| --- | --- | --- | --- | --- | --- |
| Main | 80 | 5.50 | 1.202 | 0.642 | 1.844 |
| Coarser mesh | 27 | 5.50 | 0.777 | 0.642 | 1.419 |
| Coarser mesh and shorter range | 27 | 4.50 | 0.817 | 0.632 | 1.449 |

The runs' differences give an error bar on the mean at 300 K. Where the finer mesh gives more, what a mesh misses is taken to go as its spacing.

| Source | Arithmetic | Change (W/(m K)) |
| --- | --- | --- |
| Mesh, carried on to an endless one | (1.844 − 1.419)/(∛(80/27) − 1) | 0.974 |
| Range of the constants | 1.449 − 1.419 | 0.030 |

The root of the sum of their squares is 0.974 W/(m K).

A finite mesh misses the longest sound waves, and relaxation times treat collisions that keep the crystal momentum as if they resisted the flow. Both tend to make the value too low, and leaving out four-phonon scattering and defects makes it too high.

### Ordering F2-205

The structure (56 atoms in the primitive cell) is at rest in the potential, and its harmonic constants come from a supercell of 3024 atoms.

#### How anharmonic it is

Six supercells were drawn at each temperature from the harmonic phonons' own distribution of displacements, with zero-point motion and without modes under 0.3 THz. The measure is the rms of the force that the harmonic constants miss, over the rms of the whole force. The test's supercell is smaller than the phonons', and has harmonic constants of its own. Perturbation theory is taken here to be rough where that passes 0.4.

| T (K) | All atoms | Sn | Ge | Si | O |
| --- | --- | --- | --- | --- | --- |
| 100 | 0.174 | 0.218 | 0.187 | 0.181 | 0.166 |
| 300 | 0.228 | 0.283 | 0.226 | 0.206 | 0.241 |
| 600 | 0.314 | 0.340 | 0.294 | 0.281 | 0.335 |

#### Third-order force constants

Each atom of the primitive cell was moved by ±0.03 Å along each axis, together with each atom within 5.62 Å of it, in a supercell of 168 atoms. That took 100,944 supercells. From the force F on a third atom, Φ = −[F(+,+) − F(+,−) − F(−,+) + F(−,−)]/(4h²), where h is the step. The constants were kept for the 70,094 ordered sets of three atoms, the first in the primitive cell, that all lie within that range of one another. They should not depend on the order of the three, and averaging over the orders changed them by 0.31%. They should also sum to zero over any one atom, since moving the whole crystal costs nothing. The cut-off breaks that rule slightly, and restoring it changed them by 0.36%.

#### Widths

A mode decays into two others, or merges with one, at a rate given by the golden rule, and its width is that rate over 2π. The sum runs over a mesh of 80 wave vectors, of which 42 are distinct, with tetrahedra for the conservation of energy. Natural isotopes add a width that doesn't depend on temperature. Widths here are full widths in THz, and a lifetime is τ = 1/(2π × width). These are the optical modes at Γ. The rule fails for a mode that is wider than its frequency, and overstates the isotopes' width in a flat branch. No separate long-range electric term is added to the phonons, so the splitting of longitudinal from transverse optical modes is missing at Γ and rough near it.

| Mode | THz | Width at 100 K | 300 K | 600 K | From isotopes | Lifetime at 300 K (ps) |
| --- | --- | --- | --- | --- | --- | --- |
| 4 | 0.93 | 0.0164 | 0.0594 | 0.1225 | 0.0000 | 2.68 |
| 5 | 1.04 | 0.0125 | 0.0450 | 0.0931 | 0.0000 | 3.53 |
| 6 | 1.14 | 0.0150 | 0.0541 | 0.1116 | 0.0000 | 2.94 |
| 7 | 1.36 | 0.0121 | 0.0461 | 0.0958 | 0.0001 | 3.45 |
| 8 | 1.42 | 0.0157 | 0.0584 | 0.1208 | 0.0001 | 2.72 |
| 9 | 1.50 | 0.0150 | 0.0558 | 0.1156 | 0.0001 | 2.84 |
| 10 | 1.79 | 0.0337 | 0.1268 | 0.2626 | 0.0001 | 1.25 |
| 11 | 1.92 | 0.0103 | 0.0384 | 0.0794 | 0.0002 | 4.13 |
| 12 | 2.08 | 0.0155 | 0.0547 | 0.1128 | 0.0003 | 2.89 |
| 13 | 2.17 | 0.0222 | 0.0751 | 0.1538 | 0.0003 | 2.11 |
| 14 | 2.30 | 0.0130 | 0.0475 | 0.0982 | 0.0004 | 3.32 |
| 15 | 2.37 | 0.0149 | 0.0553 | 0.1151 | 0.0002 | 2.87 |
| 16 | 2.53 | 0.0264 | 0.0947 | 0.1961 | 0.0007 | 1.67 |
| 17 | 2.59 | 0.0124 | 0.0475 | 0.1000 | 0.0009 | 3.29 |
| 18 | 2.62 | 0.0212 | 0.0759 | 0.1571 | 0.0005 | 2.08 |
| 19 | 2.86 | 0.0189 | 0.0702 | 0.1462 | 0.0017 | 2.21 |
| 20 | 2.91 | 0.0216 | 0.0800 | 0.1662 | 0.0008 | 1.97 |
| 21 | 3.03 | 0.0252 | 0.0938 | 0.1957 | 0.0005 | 1.69 |
| 22 | 3.06 | 0.0289 | 0.1017 | 0.2098 | 0.0003 | 1.56 |
| 23 | 3.14 | 0.0252 | 0.0929 | 0.1925 | 0.0005 | 1.70 |
| 24 | 3.16 | 0.0221 | 0.0832 | 0.1738 | 0.0003 | 1.91 |
| 25 | 3.32 | 0.0363 | 0.1312 | 0.2715 | 0.0002 | 1.21 |
| 26 | 3.50 | 0.0370 | 0.1250 | 0.2564 | 0.0005 | 1.27 |
| 27 | 3.52 | 0.0435 | 0.1458 | 0.2986 | 0.0004 | 1.09 |
| 28 | 3.93 | 0.0370 | 0.1279 | 0.2642 | 0.0009 | 1.23 |
| 29 | 4.03 | 0.0405 | 0.1367 | 0.2807 | 0.0006 | 1.16 |
| 30 | 4.51 | 0.0668 | 0.2082 | 0.4217 | 0.0008 | 0.761 |
| 31 | 4.57 | 0.0342 | 0.1133 | 0.2317 | 0.0016 | 1.38 |
| 32 | 4.79 | 0.0445 | 0.1588 | 0.3286 | 0.0013 | 0.994 |
| 33 | 4.90 | 0.0402 | 0.1320 | 0.2701 | 0.0030 | 1.18 |
| 34 | 4.93 | 0.0425 | 0.1483 | 0.3064 | 0.0022 | 1.06 |
| 35 | 5.05 | 0.0425 | 0.1412 | 0.2898 | 0.0009 | 1.12 |
| 36 | 5.31 | 0.0782 | 0.2502 | 0.5110 | 0.0012 | 0.633 |
| 37 | 5.48 | 0.0530 | 0.1748 | 0.3586 | 0.0012 | 0.904 |
| 38 | 5.62 | 0.0447 | 0.1570 | 0.3257 | 0.0008 | 1.01 |
| 39 | 5.76 | 0.0368 | 0.1324 | 0.2761 | 0.0006 | 1.20 |
| 40 | 5.94 | 0.0522 | 0.1692 | 0.3465 | 0.0011 | 0.935 |
| 41 | 6.04 | 0.0556 | 0.1861 | 0.3836 | 0.0008 | 0.852 |
| 42 | 6.22 | 0.0354 | 0.1269 | 0.2646 | 0.0005 | 1.25 |
| 43 | 6.28 | 0.0384 | 0.1299 | 0.2690 | 0.0011 | 1.21 |
| 44 | 6.42 | 0.0494 | 0.1636 | 0.3375 | 0.0006 | 0.969 |
| 45 | 6.61 | 0.0376 | 0.1297 | 0.2695 | 0.0009 | 1.22 |
| 46 | 6.85 | 0.0405 | 0.1392 | 0.2904 | 0.0009 | 1.14 |
| 47 | 6.90 | 0.0395 | 0.1464 | 0.3097 | 0.0014 | 1.08 |
| 48 | 7.02 | 0.0315 | 0.1106 | 0.2315 | 0.0020 | 1.41 |
| 49 | 7.16 | 0.0444 | 0.1562 | 0.3263 | 0.0006 | 1.01 |
| 50 | 7.26 | 0.0502 | 0.1717 | 0.3570 | 0.0007 | 0.923 |
| 51 | 7.58 | 0.0445 | 0.1661 | 0.3521 | 0.0006 | 0.955 |
| 52 | 7.82 | 0.0600 | 0.2064 | 0.4311 | 0.0004 | 0.770 |
| 53 | 7.99 | 0.0539 | 0.1832 | 0.3838 | 0.0009 | 0.864 |
| 54 | 8.05 | 0.0379 | 0.1290 | 0.2706 | 0.0005 | 1.23 |
| 55 | 8.12 | 0.0508 | 0.1845 | 0.3916 | 0.0006 | 0.860 |
| 56 | 8.29 | 0.0550 | 0.1833 | 0.3820 | 0.0006 | 0.866 |
| 57 | 8.32 | 0.0549 | 0.1820 | 0.3772 | 0.0013 | 0.868 |
| 58 | 8.45 | 0.0532 | 0.1822 | 0.3803 | 0.0015 | 0.866 |
| 59 | 8.56 | 0.0531 | 0.1797 | 0.3752 | 0.0013 | 0.879 |
| 60 | 8.70 | 0.0688 | 0.2280 | 0.4727 | 0.0010 | 0.695 |
| 61 | 8.81 | 0.0648 | 0.2147 | 0.4461 | 0.0010 | 0.738 |
| 62 | 8.87 | 0.0583 | 0.1998 | 0.4175 | 0.0007 | 0.794 |
| 63 | 9.01 | 0.0661 | 0.2159 | 0.4508 | 0.0006 | 0.735 |
| 64 | 9.18 | 0.0667 | 0.2178 | 0.4532 | 0.0014 | 0.726 |
| 65 | 9.23 | 0.0552 | 0.1833 | 0.3814 | 0.0012 | 0.863 |
| 66 | 9.68 | 0.0689 | 0.2229 | 0.4636 | 0.0007 | 0.712 |
| 67 | 9.72 | 0.0746 | 0.2481 | 0.5189 | 0.0027 | 0.634 |
| 68 | 10.01 | 0.0701 | 0.2166 | 0.4482 | 0.0003 | 0.734 |
| 69 | 10.04 | 0.0741 | 0.2315 | 0.4761 | 0.0009 | 0.685 |
| 70 | 10.19 | 0.0822 | 0.2547 | 0.5257 | 0.0004 | 0.624 |
| 71 | 10.32 | 0.0708 | 0.2237 | 0.4663 | 0.0007 | 0.709 |
| 72 | 10.49 | 0.0821 | 0.2460 | 0.5080 | 0.0036 | 0.638 |
| 73 | 10.55 | 0.0677 | 0.2077 | 0.4326 | 0.0006 | 0.764 |
| 74 | 10.67 | 0.0746 | 0.2244 | 0.4617 | 0.0010 | 0.706 |
| 75 | 10.79 | 0.0908 | 0.2720 | 0.5597 | 0.0025 | 0.580 |
| 76 | 10.86 | 0.0968 | 0.2891 | 0.5934 | 0.0011 | 0.549 |
| 77 | 11.02 | 0.0941 | 0.2788 | 0.5730 | 0.0007 | 0.569 |
| 78 | 11.23 | 0.1012 | 0.2907 | 0.5938 | 0.0011 | 0.545 |
| 79 | 11.32 | 0.0890 | 0.2463 | 0.4996 | 0.0019 | 0.641 |
| 80 | 11.53 | 0.0878 | 0.2485 | 0.5071 | 0.0015 | 0.637 |
| 81 | 11.62 | 0.0969 | 0.2739 | 0.5578 | 0.0016 | 0.578 |
| 82 | 11.68 | 0.0749 | 0.2151 | 0.4402 | 0.0012 | 0.736 |
| 83 | 11.83 | 0.1206 | 0.3155 | 0.6327 | 0.0018 | 0.502 |
| 84 | 12.00 | 0.1173 | 0.3276 | 0.6668 | 0.0007 | 0.485 |
| 85 | 12.19 | 0.0967 | 0.2624 | 0.5330 | 0.0020 | 0.602 |
| 86 | 12.35 | 0.0947 | 0.2563 | 0.5215 | 0.0007 | 0.619 |
| 87 | 12.55 | 0.0984 | 0.2728 | 0.5589 | 0.0023 | 0.578 |
| 88 | 12.61 | 0.1239 | 0.3348 | 0.6765 | 0.0015 | 0.473 |
| 89 | 12.83 | 0.0818 | 0.2212 | 0.4515 | 0.0054 | 0.702 |
| 90 | 12.92 | 0.1105 | 0.2796 | 0.5608 | 0.0040 | 0.561 |
| 91 | 13.00 | 0.1065 | 0.2803 | 0.5661 | 0.0039 | 0.560 |
| 92 | 13.08 | 0.1071 | 0.2792 | 0.5682 | 0.0019 | 0.566 |
| 93 | 13.22 | 0.0926 | 0.2431 | 0.4921 | 0.0024 | 0.648 |
| 94 | 13.29 | 0.0890 | 0.2399 | 0.4895 | 0.0006 | 0.662 |
| 95 | 13.39 | 0.0921 | 0.2376 | 0.4807 | 0.0019 | 0.665 |
| 96 | 13.55 | 0.0847 | 0.2220 | 0.4485 | 0.0030 | 0.707 |
| 97 | 13.84 | 0.1263 | 0.3206 | 0.6481 | 0.0022 | 0.493 |
| 98 | 13.95 | 0.0988 | 0.2566 | 0.5236 | 0.0030 | 0.613 |
| 99 | 14.03 | 0.0738 | 0.1955 | 0.4043 | 0.0047 | 0.795 |
| 100 | 14.23 | 0.1125 | 0.2853 | 0.5852 | 0.0028 | 0.552 |
| 101 | 14.25 | 0.1319 | 0.3478 | 0.7170 | 0.0013 | 0.456 |
| 102 | 14.32 | 0.0873 | 0.2278 | 0.4665 | 0.0012 | 0.695 |
| 103 | 14.55 | 0.0956 | 0.2396 | 0.4821 | 0.0016 | 0.660 |
| 104 | 14.60 | 0.1016 | 0.2638 | 0.5466 | 0.0011 | 0.601 |
| 105 | 16.10 | 0.1306 | 0.3208 | 0.6385 | 0.0055 | 0.488 |
| 106 | 16.36 | 0.1332 | 0.3109 | 0.6177 | 0.0036 | 0.506 |
| 107 | 16.65 | 0.1394 | 0.3138 | 0.6207 | 0.0068 | 0.496 |
| 108 | 16.91 | 0.1329 | 0.2952 | 0.5818 | 0.0061 | 0.528 |
| 109 | 16.93 | 0.1259 | 0.2874 | 0.5707 | 0.0037 | 0.547 |
| 110 | 17.19 | 0.1429 | 0.3119 | 0.6143 | 0.0012 | 0.508 |
| 111 | 17.79 | 0.1339 | 0.2907 | 0.5684 | 0.0017 | 0.544 |
| 112 | 17.83 | 0.1432 | 0.3176 | 0.6260 | 0.0054 | 0.493 |
| 113 | 18.40 | 0.1766 | 0.3833 | 0.7487 | 0.0000 | 0.415 |
| 114 | 18.81 | 0.1435 | 0.3317 | 0.6579 | 0.0000 | 0.480 |
| 115 | 19.46 | 0.1366 | 0.2811 | 0.5429 | 0.0155 | 0.537 |
| 116 | 19.81 | 0.1453 | 0.2869 | 0.5550 | 0.0959 | 0.416 |
| 117 | 20.16 | 0.1352 | 0.2766 | 0.5389 | 0.0070 | 0.561 |
| 118 | 20.35 | 0.1345 | 0.2655 | 0.5115 | 0.0062 | 0.586 |
| 119 | 20.63 | 0.1581 | 0.3095 | 0.5974 | 0.0000 | 0.514 |
| 120 | 20.80 | 0.1346 | 0.2684 | 0.5224 | 0.0690 | 0.472 |
| 121 | 20.98 | 0.1726 | 0.3402 | 0.6536 | 0.1069 | 0.356 |
| 122 | 21.38 | 0.1287 | 0.2630 | 0.5151 | 0.0000 | 0.605 |
| 123 | 21.97 | 0.1124 | 0.2461 | 0.4884 | 0.0121 | 0.616 |
| 124 | 22.41 | 0.1289 | 0.2757 | 0.5428 | 0.0310 | 0.519 |
| 125 | 23.01 | 0.1108 | 0.2119 | 0.4099 | 0.0513 | 0.605 |
| 126 | 23.08 | 0.1347 | 0.2555 | 0.4922 | 0.0102 | 0.599 |
| 127 | 23.52 | 0.1625 | 0.2827 | 0.5229 | 0.0946 | 0.422 |
| 128 | 23.93 | 0.1207 | 0.2143 | 0.4041 | 0.0302 | 0.651 |
| 129 | 24.06 | 0.1312 | 0.2408 | 0.4524 | 0.0495 | 0.548 |
| 130 | 24.12 | 0.1302 | 0.2250 | 0.4194 | 0.0596 | 0.559 |
| 131 | 24.30 | 0.1375 | 0.2380 | 0.4429 | 0.0790 | 0.502 |
| 132 | 24.51 | 0.1185 | 0.2048 | 0.3801 | 0.0151 | 0.723 |
| 133 | 26.05 | 0.0763 | 0.1346 | 0.2471 | 0.0000 | 1.18 |
| 134 | 26.37 | 0.0868 | 0.1789 | 0.3424 | 0.0037 | 0.872 |
| 135 | 27.36 | 0.1265 | 0.2150 | 0.3904 | 0.1076 | 0.493 |
| 136 | 27.49 | 0.1547 | 0.2516 | 0.4467 | 0.0000 | 0.633 |
| 137 | 27.67 | 0.1452 | 0.2402 | 0.4291 | 0.0209 | 0.610 |
| 138 | 28.54 | 0.1201 | 0.1975 | 0.3541 | 0.0837 | 0.566 |
| 139 | 28.60 | 0.1261 | 0.2020 | 0.3570 | 0.0655 | 0.595 |
| 140 | 29.07 | 0.0897 | 0.1822 | 0.3449 | 0.0956 | 0.573 |
| 141 | 29.79 | 0.1240 | 0.2325 | 0.4296 | 0.0000 | 0.684 |
| 142 | 29.92 | 0.0819 | 0.1616 | 0.3028 | 0.0000 | 0.985 |
| 143 | 30.34 | 0.1121 | 0.2083 | 0.3840 | 0.0264 | 0.678 |
| 144 | 30.48 | 0.0996 | 0.1758 | 0.3190 | 0.0000 | 0.905 |
| 145 | 30.68 | 0.1159 | 0.2230 | 0.4137 | 0.0907 | 0.507 |
| 146 | 30.79 | 0.1143 | 0.2003 | 0.3603 | 0.0000 | 0.795 |
| 147 | 31.14 | 0.1088 | 0.1892 | 0.3395 | 0.2494 | 0.363 |
| 148 | 31.26 | 0.1081 | 0.1926 | 0.3482 | 0.0000 | 0.826 |
| 149 | 31.51 | 0.1204 | 0.2256 | 0.4130 | 0.0272 | 0.629 |
| 150 | 31.61 | 0.0921 | 0.2366 | 0.4746 | 0.0168 | 0.628 |
| 151 | 31.73 | 0.0979 | 0.2388 | 0.4741 | 0.0376 | 0.576 |
| 152 | 31.97 | 0.1186 | 0.2383 | 0.4466 | 0.0209 | 0.614 |
| 153 | 32.04 | 0.1064 | 0.2403 | 0.4637 | 0.0113 | 0.633 |
| 154 | 32.19 | 0.1173 | 0.2739 | 0.5351 | 0.0000 | 0.581 |
| 155 | 32.34 | 0.1099 | 0.2363 | 0.4530 | 0.0368 | 0.583 |
| 156 | 32.57 | 0.1333 | 0.2552 | 0.4662 | 0.0994 | 0.449 |
| 157 | 32.90 | 0.1596 | 0.2819 | 0.5012 | 0.0750 | 0.446 |
| 158 | 33.33 | 0.1748 | 0.3129 | 0.5564 | 0.0020 | 0.505 |
| 159 | 33.49 | 0.2210 | 0.3676 | 0.6391 | 0.0399 | 0.391 |
| 160 | 33.68 | 0.1736 | 0.3213 | 0.5808 | 0.0238 | 0.461 |
| 161 | 34.49 | 0.1696 | 0.2968 | 0.5211 | 0.1010 | 0.400 |
| 162 | 34.56 | 0.1954 | 0.3419 | 0.5993 | 0.0000 | 0.466 |
| 163 | 34.76 | 0.1575 | 0.2740 | 0.4793 | 0.0463 | 0.497 |
| 164 | 34.83 | 0.1308 | 0.2153 | 0.3704 | 0.0860 | 0.528 |
| 165 | 34.89 | 0.1334 | 0.2360 | 0.4148 | 0.0024 | 0.668 |
| 166 | 35.04 | 0.1342 | 0.2234 | 0.3853 | 0.0052 | 0.696 |
| 167 | 35.20 | 0.1293 | 0.2170 | 0.3755 | 0.0027 | 0.724 |
| 168 | 35.68 | 0.1362 | 0.2359 | 0.4115 | 0.0044 | 0.662 |

Over the whole mesh at 300 K, with the branches numbered by frequency and the means weighted by heat capacity:

| Branch | Mean THz | Heat capacity (kJ/(m³ K)) | Mean speed (km/s) | Mean width (THz) | Particle conductivity (mW/(m K)) |
| --- | --- | --- | --- | --- | --- |
| 1 | 0.98 | 16.0 | 1.734 | 0.0291 | 187.8 |
| 2 | 1.14 | 16.0 | 1.575 | 0.0304 | 131.3 |
| 3 | 1.31 | 16.0 | 1.478 | 0.0345 | 92.4 |
| 4 | 1.43 | 16.2 | 1.521 | 0.0342 | 104.6 |
| 5 | 1.55 | 16.2 | 1.343 | 0.0357 | 56.5 |
| 6 | 1.66 | 16.2 | 1.275 | 0.0370 | 46.2 |
| 7 | 1.79 | 16.2 | 1.193 | 0.0423 | 41.9 |
| 8 | 1.88 | 16.2 | 1.163 | 0.0427 | 36.5 |
| 9 | 1.99 | 16.1 | 1.238 | 0.0483 | 36.7 |
| 10 | 2.09 | 16.1 | 0.971 | 0.0535 | 20.7 |
| 11 | 2.17 | 16.1 | 1.044 | 0.0542 | 23.7 |
| 12 | 2.28 | 16.1 | 1.035 | 0.0579 | 20.3 |
| 13 | 2.37 | 16.1 | 1.054 | 0.0610 | 20.4 |
| 14 | 2.47 | 16.1 | 0.872 | 0.0670 | 12.6 |
| 15 | 2.57 | 16.0 | 0.865 | 0.0664 | 12.4 |
| 16 | 2.67 | 16.0 | 0.941 | 0.0675 | 14.2 |
| 17 | 2.76 | 16.0 | 0.996 | 0.0715 | 15.7 |
| 18 | 2.85 | 16.0 | 0.909 | 0.0741 | 11.9 |
| 19 | 2.95 | 16.0 | 0.941 | 0.0788 | 11.8 |
| 20 | 3.06 | 16.0 | 0.974 | 0.0843 | 11.3 |
| 21 | 3.17 | 15.9 | 1.057 | 0.0874 | 14.8 |
| 22 | 3.29 | 15.9 | 1.114 | 0.0941 | 15.2 |
| 23 | 3.39 | 15.9 | 1.019 | 0.1019 | 11.8 |
| 24 | 3.50 | 15.9 | 1.104 | 0.1107 | 11.3 |
| 25 | 3.61 | 15.8 | 1.066 | 0.1164 | 11.3 |
| 26 | 3.73 | 15.8 | 0.954 | 0.1095 | 10.9 |
| 27 | 3.87 | 15.8 | 1.039 | 0.1182 | 10.9 |
| 28 | 4.02 | 15.7 | 1.038 | 0.1240 | 10.8 |
| 29 | 4.18 | 15.7 | 0.961 | 0.1205 | 7.9 |
| 30 | 4.36 | 15.6 | 0.884 | 0.1276 | 6.6 |
| 31 | 4.53 | 15.6 | 1.002 | 0.1243 | 8.3 |
| 32 | 4.69 | 15.5 | 0.755 | 0.1405 | 4.7 |
| 33 | 4.83 | 15.5 | 0.832 | 0.1435 | 6.1 |
| 34 | 4.95 | 15.5 | 0.775 | 0.1414 | 4.6 |
| 35 | 5.07 | 15.4 | 0.698 | 0.1529 | 3.1 |
| 36 | 5.20 | 15.4 | 0.758 | 0.1544 | 4.4 |
| 37 | 5.36 | 15.3 | 0.718 | 0.1689 | 3.3 |
| 38 | 5.52 | 15.3 | 0.812 | 0.1716 | 4.4 |
| 39 | 5.66 | 15.2 | 0.752 | 0.1717 | 3.4 |
| 40 | 5.80 | 15.2 | 0.780 | 0.1765 | 4.8 |
| 41 | 5.94 | 15.1 | 0.678 | 0.1736 | 2.7 |
| 42 | 6.07 | 15.1 | 0.792 | 0.1613 | 3.7 |
| 43 | 6.20 | 15.0 | 0.639 | 0.1698 | 2.5 |
| 44 | 6.33 | 15.0 | 0.840 | 0.1656 | 4.5 |
| 45 | 6.46 | 14.9 | 0.880 | 0.1563 | 4.6 |
| 46 | 6.59 | 14.8 | 0.808 | 0.1564 | 4.0 |
| 47 | 6.70 | 14.8 | 0.854 | 0.1571 | 4.4 |
| 48 | 6.81 | 14.8 | 0.927 | 0.1615 | 5.2 |
| 49 | 6.94 | 14.7 | 0.813 | 0.1696 | 4.1 |
| 50 | 7.10 | 14.6 | 1.090 | 0.1732 | 7.9 |
| 51 | 7.24 | 14.6 | 0.890 | 0.1774 | 4.5 |
| 52 | 7.41 | 14.5 | 0.999 | 0.1779 | 6.5 |
| 53 | 7.54 | 14.4 | 0.933 | 0.1812 | 5.0 |
| 54 | 7.74 | 14.3 | 0.918 | 0.1952 | 4.2 |
| 55 | 7.94 | 14.3 | 0.950 | 0.1949 | 4.3 |
| 56 | 8.12 | 14.2 | 0.998 | 0.1934 | 5.1 |
| 57 | 8.30 | 14.1 | 1.053 | 0.1864 | 6.1 |
| 58 | 8.44 | 14.0 | 0.643 | 0.1879 | 2.1 |
| 59 | 8.57 | 14.0 | 0.507 | 0.1943 | 1.2 |
| 60 | 8.70 | 13.9 | 0.597 | 0.2061 | 1.5 |
| 61 | 8.84 | 13.8 | 0.622 | 0.2039 | 1.8 |
| 62 | 8.97 | 13.7 | 0.501 | 0.2139 | 1.1 |
| 63 | 9.12 | 13.7 | 0.785 | 0.2072 | 2.7 |
| 64 | 9.25 | 13.6 | 0.593 | 0.2083 | 1.7 |
| 65 | 9.40 | 13.5 | 0.649 | 0.2158 | 1.7 |
| 66 | 9.63 | 13.4 | 0.544 | 0.2200 | 1.3 |
| 67 | 9.78 | 13.3 | 0.471 | 0.2314 | 0.9 |
| 68 | 9.92 | 13.3 | 0.605 | 0.2321 | 1.5 |
| 69 | 10.09 | 13.2 | 0.596 | 0.2403 | 1.4 |
| 70 | 10.23 | 13.1 | 0.457 | 0.2449 | 0.8 |
| 71 | 10.36 | 13.0 | 0.432 | 0.2450 | 0.7 |
| 72 | 10.50 | 12.9 | 0.375 | 0.2618 | 0.5 |
| 73 | 10.63 | 12.9 | 0.458 | 0.2554 | 0.8 |
| 74 | 10.75 | 12.8 | 0.574 | 0.2665 | 1.2 |
| 75 | 10.84 | 12.7 | 0.451 | 0.2661 | 0.7 |
| 76 | 10.98 | 12.7 | 0.507 | 0.2777 | 0.8 |
| 77 | 11.12 | 12.6 | 0.516 | 0.2797 | 0.8 |
| 78 | 11.26 | 12.5 | 0.532 | 0.2829 | 0.8 |
| 79 | 11.41 | 12.4 | 0.521 | 0.2928 | 0.7 |
| 80 | 11.56 | 12.3 | 0.444 | 0.2768 | 0.6 |
| 81 | 11.67 | 12.3 | 0.504 | 0.2769 | 0.8 |
| 82 | 11.81 | 12.2 | 0.540 | 0.2740 | 0.9 |
| 83 | 11.94 | 12.1 | 0.457 | 0.2750 | 0.6 |
| 84 | 12.07 | 12.0 | 0.381 | 0.2913 | 0.4 |
| 85 | 12.25 | 11.9 | 0.394 | 0.2680 | 0.5 |
| 86 | 12.42 | 11.8 | 0.424 | 0.2899 | 0.6 |
| 87 | 12.57 | 11.7 | 0.371 | 0.2867 | 0.4 |
| 88 | 12.71 | 11.7 | 0.449 | 0.2633 | 0.7 |
| 89 | 12.83 | 11.6 | 0.361 | 0.2515 | 0.4 |
| 90 | 12.92 | 11.5 | 0.351 | 0.2466 | 0.4 |
| 91 | 13.01 | 11.5 | 0.354 | 0.2480 | 0.4 |
| 92 | 13.11 | 11.4 | 0.267 | 0.2511 | 0.2 |
| 93 | 13.21 | 11.4 | 0.311 | 0.2387 | 0.3 |
| 94 | 13.36 | 11.3 | 0.576 | 0.2432 | 1.1 |
| 95 | 13.50 | 11.2 | 0.391 | 0.2555 | 0.5 |
| 96 | 13.61 | 11.1 | 0.386 | 0.2367 | 0.5 |
| 97 | 13.75 | 11.0 | 0.485 | 0.2532 | 0.7 |
| 98 | 13.90 | 11.0 | 0.575 | 0.2528 | 1.0 |
| 99 | 14.03 | 10.9 | 0.571 | 0.2523 | 0.9 |
| 100 | 14.19 | 10.8 | 0.590 | 0.2458 | 1.0 |
| 101 | 14.39 | 10.7 | 0.633 | 0.2595 | 1.0 |
| 102 | 14.56 | 10.6 | 0.885 | 0.2791 | 2.1 |
| 103 | 14.83 | 10.4 | 0.998 | 0.3217 | 2.0 |
| 104 | 15.30 | 10.1 | 1.557 | 0.3049 | 5.3 |
| 105 | 16.20 | 9.6 | 0.468 | 0.3136 | 0.4 |
| 106 | 16.40 | 9.4 | 0.256 | 0.3199 | 0.1 |
| 107 | 16.68 | 9.3 | 0.459 | 0.3015 | 0.5 |
| 108 | 16.84 | 9.2 | 0.387 | 0.3089 | 0.3 |
| 109 | 16.99 | 9.1 | 0.609 | 0.2946 | 0.8 |
| 110 | 17.33 | 8.9 | 0.446 | 0.2994 | 0.4 |
| 111 | 17.63 | 8.7 | 0.569 | 0.3019 | 0.6 |
| 112 | 17.86 | 8.6 | 0.201 | 0.3779 | 0.1 |
| 113 | 18.27 | 8.4 | 0.411 | 0.3749 | 0.2 |
| 114 | 18.97 | 8.0 | 0.448 | 0.3243 | 0.3 |
| 115 | 19.52 | 7.7 | 0.352 | 0.3088 | 0.2 |
| 116 | 19.79 | 7.5 | 0.293 | 0.3608 | 0.1 |
| 117 | 20.03 | 7.4 | 0.725 | 0.2813 | 0.8 |
| 118 | 20.42 | 7.2 | 0.348 | 0.3104 | 0.2 |
| 119 | 20.57 | 7.1 | 0.168 | 0.3469 | 0.0 |
| 120 | 20.80 | 7.0 | 0.353 | 0.3316 | 0.2 |
| 121 | 20.99 | 6.9 | 0.214 | 0.4111 | 0.0 |
| 122 | 21.24 | 6.7 | 0.372 | 0.2981 | 0.2 |
| 123 | 21.86 | 6.4 | 0.479 | 0.2874 | 0.3 |
| 124 | 22.41 | 6.1 | 0.541 | 0.2926 | 0.4 |
| 125 | 22.98 | 5.9 | 0.445 | 0.2734 | 0.3 |
| 126 | 23.18 | 5.8 | 0.375 | 0.2942 | 0.2 |
| 127 | 23.45 | 5.6 | 0.394 | 0.3030 | 0.2 |
| 128 | 23.95 | 5.4 | 0.545 | 0.2806 | 0.4 |
| 129 | 24.12 | 5.3 | 0.576 | 0.2779 | 0.4 |
| 130 | 24.26 | 5.3 | 0.356 | 0.3348 | 0.2 |
| 131 | 24.39 | 5.2 | 0.400 | 0.2726 | 0.2 |
| 132 | 24.64 | 5.1 | 0.533 | 0.2489 | 0.4 |
| 133 | 26.10 | 4.5 | 0.123 | 0.4713 | 0.0 |
| 134 | 26.43 | 4.4 | 0.270 | 0.2802 | 0.1 |
| 135 | 27.35 | 4.0 | 0.194 | 0.3013 | 0.0 |
| 136 | 27.61 | 3.9 | 0.384 | 0.2673 | 0.1 |
| 137 | 27.88 | 3.8 | 0.865 | 0.2526 | 0.9 |
| 138 | 28.57 | 3.6 | 0.174 | 0.3400 | 0.0 |
| 139 | 28.69 | 3.6 | 0.442 | 0.2571 | 0.2 |
| 140 | 29.13 | 3.4 | 0.328 | 0.2626 | 0.1 |
| 141 | 29.83 | 3.2 | 0.115 | 0.4585 | 0.0 |
| 142 | 30.06 | 3.1 | 0.464 | 0.2165 | 0.2 |
| 143 | 30.37 | 3.0 | 0.166 | 0.2935 | 0.0 |
| 144 | 30.57 | 3.0 | 0.301 | 0.2349 | 0.1 |
| 145 | 30.69 | 2.9 | 0.198 | 0.2874 | 0.0 |
| 146 | 30.92 | 2.9 | 0.303 | 0.2530 | 0.1 |
| 147 | 31.15 | 2.8 | 0.224 | 0.3341 | 0.0 |
| 148 | 31.31 | 2.8 | 0.215 | 0.2785 | 0.0 |
| 149 | 31.46 | 2.7 | 0.300 | 0.2630 | 0.1 |
| 150 | 31.65 | 2.7 | 0.176 | 0.3590 | 0.0 |
| 151 | 31.81 | 2.6 | 0.403 | 0.2581 | 0.1 |
| 152 | 31.98 | 2.6 | 0.313 | 0.2788 | 0.1 |
| 153 | 32.14 | 2.5 | 0.149 | 0.3264 | 0.0 |
| 154 | 32.27 | 2.5 | 0.166 | 0.3118 | 0.0 |
| 155 | 32.53 | 2.4 | 0.196 | 0.3271 | 0.0 |
| 156 | 32.90 | 2.4 | 0.216 | 0.3703 | 0.0 |
| 157 | 33.18 | 2.3 | 0.531 | 0.3252 | 0.2 |
| 158 | 33.48 | 2.2 | 0.305 | 0.3690 | 0.0 |
| 159 | 33.66 | 2.2 | 0.503 | 0.3529 | 0.1 |
| 160 | 34.26 | 2.1 | 1.016 | 0.3473 | 0.7 |
| 161 | 34.47 | 2.0 | 0.289 | 0.3592 | 0.0 |
| 162 | 34.63 | 2.0 | 0.341 | 0.3044 | 0.1 |
| 163 | 34.74 | 2.0 | 0.336 | 0.2772 | 0.1 |
| 164 | 34.84 | 1.9 | 0.390 | 0.2697 | 0.1 |
| 165 | 34.97 | 1.9 | 0.406 | 0.2917 | 0.1 |
| 166 | 35.12 | 1.9 | 0.405 | 0.2952 | 0.1 |
| 167 | 35.43 | 1.8 | 1.096 | 0.2554 | 0.8 |
| 168 | 35.75 | 1.8 | 0.428 | 0.3847 | 0.2 |

The heat capacity comes to 1.76 MJ/(m³ K), and the last column to 1.21 W/(m K). The mean mode moves at 0.74 km/s and has a width of 0.19 THz, against a mean spacing between branches of 36.18/168 = 0.22 THz. Weighted by the particle conductivity, the median speed is 1.87 km/s, the median lifetime 3.9 ps and the median mean free path 7.0 nm.

#### The conductivity

Conductivities are in W/(m K). x, y and z are the Cartesian axes in which the conventional cell's unit vectors are a = (1.000, 0.000, −0.001), b = (0.481, 0.877, −0.002), c = (0.357, −0.158, 0.921).

| T (K) | xx | yy | zz | yz | xz | xy | Mean as particles | Mean between branches | Mean in total | Width ÷ frequency, capped at 100%, mean by heat capacity |
| --- | --- | --- | --- | --- | --- | --- | --- | --- | --- | --- |
| 50 | 11.065 | 8.098 | 4.845 | −0.235 | −0.066 | −1.794 | 7.950 | 0.053 | 8.003 | 0.3% |
| 100 | 5.483 | 4.056 | 2.293 | −0.127 | 0.055 | −0.879 | 3.728 | 0.216 | 3.944 | 0.8% |
| 150 | 3.901 | 2.949 | 1.608 | −0.088 | 0.058 | −0.594 | 2.441 | 0.378 | 2.819 | 1.2% |
| 200 | 3.189 | 2.460 | 1.319 | −0.071 | 0.054 | −0.460 | 1.818 | 0.505 | 2.323 | 1.6% |
| 300 | 2.545 | 2.023 | 1.087 | −0.056 | 0.045 | −0.334 | 1.210 | 0.675 | 1.885 | 2.3% |
| 400 | 2.249 | 1.825 | 1.002 | −0.048 | 0.039 | −0.275 | 0.911 | 0.782 | 1.692 | 2.9% |
| 500 | 2.079 | 1.711 | 0.965 | −0.044 | 0.035 | −0.241 | 0.732 | 0.854 | 1.585 | 3.5% |
| 600 | 1.967 | 1.636 | 0.948 | −0.040 | 0.032 | −0.218 | 0.612 | 0.905 | 1.517 | 4.2% |
| 750 | 1.855 | 1.560 | 0.939 | −0.035 | 0.029 | −0.196 | 0.491 | 0.960 | 1.452 | 5.1% |
| 900 | 1.778 | 1.509 | 0.940 | −0.031 | 0.027 | −0.180 | 0.411 | 0.998 | 1.409 | 6.0% |

At 300 K the principal values are 1.08, 1.86 and 2.71, and the terms between branches give 36% of the mean. From 300 to 600 K the mean goes as T to the power −0.31, where particles with a classical heat capacity would give −1. The value at 50 K hangs on few modes, and is the least sure.

With the heat capacity C, the mean conductivity gives the diffusivity κ/C, which sets how fast a change of temperature spreads, and the effusivity √(κC), which sets how much heat a surface takes up.

| T (K) | κ (W/(m K)) | C (MJ/(m³ K)) | Diffusivity (mm²/s) | Effusivity (W √s/(m² K)) |
| --- | --- | --- | --- | --- |
| 100 | 3.94 | 0.746 | 5.29 | 1720 |
| 300 | 1.88 | 1.76 | 1.07 | 1820 |
| 600 | 1.52 | 2.35 | 0.647 | 1890 |

#### Which phonons carry it

| Frequency (THz) | Particle conductivity at 300 K (mW/(m K)) |
| --- | --- |
| 0.00 to 1.81 | 658.0 |
| 1.81 to 3.63 | 307.5 |
| 3.63 to 5.44 | 89.8 |
| 5.44 to 7.25 | 54.7 |
| 7.25 to 9.06 | 44.9 |
| 9.06 to 10.88 | 15.0 |
| 10.88 to 12.69 | 8.3 |
| 12.69 to 14.50 | 9.7 |
| 14.50 to 16.31 | 9.0 |
| 16.31 to 18.13 | 2.8 |
| 18.13 to 19.94 | 1.1 |
| 19.94 to 21.75 | 1.3 |
| 21.75 to 23.57 | 1.4 |
| 23.57 to 25.38 | 1.6 |
| 25.38 to 27.19 | 0.1 |
| 27.19 to 29.00 | 1.3 |
| 29.00 to 30.82 | 0.5 |
| 30.82 to 32.63 | 0.5 |
| 32.63 to 34.44 | 1.1 |
| 34.44 to 36.25 | 1.3 |

| Mean free path up to (nm) | Share of the particle conductivity |
| --- | --- |
| 0.24 | 0.5% |
| 0.48 | 2.5% |
| 0.96 | 7.7% |
| 1.9 | 18.6% |
| 3.9 | 33.6% |
| 7.7 | 54.2% |
| 15 | 72.1% |
| 31 | 85.6% |
| 62 | 95.8% |

Walls a distance L apart add a rate of about v/L to each mode. This is the mean conductivity with them, taking the terms between branches as unchanged, beside that of an isotopically pure crystal.

| T (K) | Large crystal | L = 10 nm | L = 30 nm | L = 100 nm | L = 1,000 nm | No isotopes |
| --- | --- | --- | --- | --- | --- | --- |
| 100 | 3.94 | 1.29 | 2.04 | 2.86 | 3.75 | 4.00 |
| 300 | 1.88 | 1.36 | 1.59 | 1.75 | 1.87 | 1.89 |
| 600 | 1.52 | 1.34 | 1.43 | 1.48 | 1.51 | 1.52 |

#### Convergence

At 300 K, as means over directions in W/(m K):

| Run | Wave vectors | Range of the constants (Å) | As particles | Between branches | Total |
| --- | --- | --- | --- | --- | --- |
| Main | 80 | 5.62 | 1.210 | 0.675 | 1.885 |
| Coarser mesh | 27 | 5.62 | 0.833 | 0.662 | 1.495 |
| Coarser mesh and shorter range | 27 | 4.61 | 0.875 | 0.652 | 1.528 |

The runs' differences give an error bar on the mean at 300 K. Where the finer mesh gives more, what a mesh misses is taken to go as its spacing.

| Source | Arithmetic | Change (W/(m K)) |
| --- | --- | --- |
| Mesh, carried on to an endless one | (1.885 − 1.495)/(∛(80/27) − 1) | 0.894 |
| Range of the constants | 1.528 − 1.495 | 0.033 |

The root of the sum of their squares is 0.895 W/(m K).

A finite mesh misses the longest sound waves, and relaxation times treat collisions that keep the crystal momentum as if they resisted the flow. Both tend to make the value too low, and leaving out four-phonon scattering and defects makes it too high.

### Ordering F2-1

The structure (28 atoms in the primitive cell) is at rest in the potential, and its harmonic constants come from a supercell of 2688 atoms.

#### How anharmonic it is

Six supercells were drawn at each temperature from the harmonic phonons' own distribution of displacements, with zero-point motion and without modes under 0.3 THz. The measure is the rms of the force that the harmonic constants miss, over the rms of the whole force. The test's supercell is smaller than the phonons', and has harmonic constants of its own. Perturbation theory is taken here to be rough where that passes 0.4.

| T (K) | All atoms | O | Si | Ge | Sn |
| --- | --- | --- | --- | --- | --- |
| 100 | 0.169 | 0.161 | 0.177 | 0.180 | 0.214 |
| 300 | 0.229 | 0.238 | 0.207 | 0.238 | 0.305 |
| 600 | 0.318 | 0.340 | 0.279 | 0.305 | 0.399 |

#### Third-order force constants

Each atom of the primitive cell was moved by ±0.03 Å along each axis, together with each atom within 5.29 Å of it, in a supercell of 112 atoms. That took 43,128 supercells. From the force F on a third atom, Φ = −[F(+,+) − F(+,−) − F(−,+) + F(−,−)]/(4h²), where h is the step. The constants were kept for the 26,638 ordered sets of three atoms, the first in the primitive cell, that all lie within that range of one another. They should not depend on the order of the three, and averaging over the orders changed them by 0.24%. They should also sum to zero over any one atom, since moving the whole crystal costs nothing. The cut-off breaks that rule slightly, and restoring it changed them by 0.44%.

#### Widths

A mode decays into two others, or merges with one, at a rate given by the golden rule, and its width is that rate over 2π. The sum runs over a mesh of 216 wave vectors, of which 110 are distinct, with tetrahedra for the conservation of energy. Natural isotopes add a width that doesn't depend on temperature. Widths here are full widths in THz, and a lifetime is τ = 1/(2π × width). These are the optical modes at Γ. The rule fails for a mode that is wider than its frequency, and overstates the isotopes' width in a flat branch. No separate long-range electric term is added to the phonons, so the splitting of longitudinal from transverse optical modes is missing at Γ and rough near it.

| Mode | THz | Width at 100 K | 300 K | 600 K | From isotopes | Lifetime at 300 K (ps) |
| --- | --- | --- | --- | --- | --- | --- |
| 4 | 1.06 | 0.0084 | 0.0314 | 0.0652 | 0.0000 | 5.06 |
| 5 | 1.18 | 0.0157 | 0.0549 | 0.1125 | 0.0000 | 2.89 |
| 6 | 1.48 | 0.0384 | 0.1429 | 0.2958 | 0.0001 | 1.11 |
| 7 | 1.88 | 0.0079 | 0.0297 | 0.0618 | 0.0001 | 5.34 |
| 8 | 2.22 | 0.0271 | 0.0877 | 0.1782 | 0.0002 | 1.81 |
| 9 | 2.62 | 0.0238 | 0.0848 | 0.1758 | 0.0004 | 1.87 |
| 10 | 2.95 | 0.0171 | 0.0624 | 0.1301 | 0.0013 | 2.50 |
| 11 | 3.03 | 0.0190 | 0.0744 | 0.1566 | 0.0006 | 2.12 |
| 12 | 3.04 | 0.0315 | 0.1101 | 0.2268 | 0.0004 | 1.44 |
| 13 | 3.17 | 0.0264 | 0.1054 | 0.2218 | 0.0003 | 1.51 |
| 14 | 3.52 | 0.0235 | 0.0810 | 0.1662 | 0.0007 | 1.95 |
| 15 | 3.83 | 0.0362 | 0.1301 | 0.2692 | 0.0004 | 1.22 |
| 16 | 4.83 | 0.0361 | 0.1277 | 0.2640 | 0.0014 | 1.23 |
| 17 | 4.92 | 0.0359 | 0.1345 | 0.2800 | 0.0026 | 1.16 |
| 18 | 5.03 | 0.0403 | 0.1368 | 0.2806 | 0.0008 | 1.16 |
| 19 | 5.41 | 0.0395 | 0.1398 | 0.2894 | 0.0005 | 1.13 |
| 20 | 5.73 | 0.0732 | 0.2316 | 0.4722 | 0.0009 | 0.685 |
| 21 | 5.84 | 0.0517 | 0.1884 | 0.3937 | 0.0001 | 0.844 |
| 22 | 6.25 | 0.0500 | 0.1662 | 0.3426 | 0.0005 | 0.955 |
| 23 | 6.34 | 0.0419 | 0.1350 | 0.2775 | 0.0012 | 1.17 |
| 24 | 6.49 | 0.0601 | 0.2066 | 0.4256 | 0.0005 | 0.769 |
| 25 | 7.48 | 0.0511 | 0.1793 | 0.3763 | 0.0003 | 0.886 |
| 26 | 7.54 | 0.0556 | 0.1961 | 0.4053 | 0.0007 | 0.809 |
| 27 | 7.72 | 0.0629 | 0.2165 | 0.4490 | 0.0012 | 0.731 |
| 28 | 7.76 | 0.0570 | 0.2023 | 0.4272 | 0.0003 | 0.785 |
| 29 | 8.00 | 0.0462 | 0.1536 | 0.3191 | 0.0006 | 1.03 |
| 30 | 8.51 | 0.0520 | 0.1666 | 0.3439 | 0.0004 | 0.953 |
| 31 | 9.11 | 0.0660 | 0.2196 | 0.4559 | 0.0012 | 0.721 |
| 32 | 9.12 | 0.0712 | 0.2349 | 0.4883 | 0.0013 | 0.674 |
| 33 | 9.86 | 0.0877 | 0.2708 | 0.5568 | 0.0009 | 0.586 |
| 34 | 9.89 | 0.0631 | 0.2142 | 0.4563 | 0.0009 | 0.740 |
| 35 | 10.24 | 0.0843 | 0.2431 | 0.4953 | 0.0015 | 0.651 |
| 36 | 10.46 | 0.1239 | 0.3494 | 0.7060 | 0.0009 | 0.454 |
| 37 | 10.75 | 0.0716 | 0.2284 | 0.4780 | 0.0018 | 0.691 |
| 38 | 11.01 | 0.0956 | 0.2760 | 0.5653 | 0.0014 | 0.574 |
| 39 | 11.14 | 0.1348 | 0.3448 | 0.6859 | 0.0021 | 0.459 |
| 40 | 11.26 | 0.1358 | 0.3658 | 0.7346 | 0.0016 | 0.433 |
| 41 | 11.62 | 0.0911 | 0.2630 | 0.5395 | 0.0016 | 0.601 |
| 42 | 11.81 | 0.1300 | 0.3684 | 0.7490 | 0.0015 | 0.430 |
| 43 | 12.01 | 0.0697 | 0.1964 | 0.4023 | 0.0010 | 0.806 |
| 44 | 12.35 | 0.1028 | 0.2695 | 0.5401 | 0.0042 | 0.582 |
| 45 | 12.85 | 0.0745 | 0.1954 | 0.4006 | 0.0022 | 0.805 |
| 46 | 13.17 | 0.1234 | 0.3240 | 0.6518 | 0.0016 | 0.489 |
| 47 | 13.18 | 0.0940 | 0.2600 | 0.5366 | 0.0022 | 0.607 |
| 48 | 13.39 | 0.0797 | 0.2132 | 0.4331 | 0.0015 | 0.741 |
| 49 | 13.76 | 0.0836 | 0.2194 | 0.4426 | 0.0038 | 0.713 |
| 50 | 13.93 | 0.0778 | 0.2107 | 0.4331 | 0.0063 | 0.733 |
| 51 | 14.24 | 0.0717 | 0.1875 | 0.3818 | 0.0010 | 0.844 |
| 52 | 14.82 | 0.1196 | 0.2882 | 0.5898 | 0.0013 | 0.550 |
| 53 | 15.55 | 0.1429 | 0.3341 | 0.6624 | 0.0000 | 0.476 |
| 54 | 15.83 | 0.1021 | 0.2580 | 0.5173 | 0.0045 | 0.606 |
| 55 | 16.49 | 0.1155 | 0.2923 | 0.5925 | 0.0015 | 0.542 |
| 56 | 17.59 | 0.1076 | 0.2578 | 0.5217 | 0.0030 | 0.610 |
| 57 | 19.49 | 0.1555 | 0.3171 | 0.6114 | 0.0008 | 0.501 |
| 58 | 20.05 | 0.1431 | 0.2812 | 0.5402 | 0.0199 | 0.529 |
| 59 | 20.28 | 0.1481 | 0.2752 | 0.5268 | 0.0436 | 0.499 |
| 60 | 20.82 | 0.1452 | 0.3072 | 0.5993 | 0.0095 | 0.503 |
| 61 | 21.71 | 0.1574 | 0.3255 | 0.6360 | 0.0355 | 0.441 |
| 62 | 22.47 | 0.1472 | 0.2736 | 0.5166 | 0.0237 | 0.535 |
| 63 | 22.96 | 0.1370 | 0.2869 | 0.5641 | 0.0244 | 0.511 |
| 64 | 23.79 | 0.1377 | 0.2452 | 0.4612 | 0.0228 | 0.594 |
| 65 | 24.00 | 0.1415 | 0.2509 | 0.4685 | 0.0213 | 0.585 |
| 66 | 24.19 | 0.1286 | 0.2284 | 0.4289 | 0.0504 | 0.571 |
| 67 | 26.11 | 0.0869 | 0.1543 | 0.2856 | 0.0607 | 0.740 |
| 68 | 26.13 | 0.0677 | 0.1208 | 0.2250 | 0.0502 | 0.931 |
| 69 | 27.66 | 0.1497 | 0.2367 | 0.4182 | 0.0531 | 0.549 |
| 70 | 29.04 | 0.1369 | 0.2161 | 0.3781 | 0.0809 | 0.536 |
| 71 | 29.50 | 0.0851 | 0.1792 | 0.3434 | 0.0000 | 0.888 |
| 72 | 29.57 | 0.0756 | 0.1542 | 0.2935 | 0.0934 | 0.643 |
| 73 | 29.86 | 0.0917 | 0.1804 | 0.3394 | 0.0490 | 0.694 |
| 74 | 30.40 | 0.1305 | 0.2437 | 0.4500 | 0.0011 | 0.650 |
| 75 | 31.80 | 0.1406 | 0.2697 | 0.4933 | 0.0011 | 0.588 |
| 76 | 32.46 | 0.1059 | 0.2283 | 0.4372 | 0.0581 | 0.556 |
| 77 | 32.46 | 0.1024 | 0.2241 | 0.4307 | 0.0511 | 0.578 |
| 78 | 32.64 | 0.1470 | 0.2714 | 0.4915 | 0.0278 | 0.532 |
| 79 | 32.79 | 0.1612 | 0.3395 | 0.6412 | 0.0008 | 0.468 |
| 80 | 34.68 | 0.2195 | 0.3865 | 0.6806 | 0.0238 | 0.388 |
| 81 | 34.77 | 0.1524 | 0.2642 | 0.4629 | 0.0028 | 0.596 |
| 82 | 35.04 | 0.1044 | 0.1764 | 0.3069 | 0.0120 | 0.845 |
| 83 | 35.15 | 0.1146 | 0.1978 | 0.3452 | 0.0303 | 0.698 |
| 84 | 35.40 | 0.1073 | 0.1879 | 0.3293 | 0.0327 | 0.721 |

Over the whole mesh at 300 K, with the branches numbered by frequency and the means weighted by heat capacity:

| Branch | Mean THz | Heat capacity (kJ/(m³ K)) | Mean speed (km/s) | Mean width (THz) | Particle conductivity (mW/(m K)) |
| --- | --- | --- | --- | --- | --- |
| 1 | 1.10 | 32.3 | 1.667 | 0.0294 | 356.5 |
| 2 | 1.37 | 32.3 | 1.611 | 0.0289 | 337.5 |
| 3 | 1.57 | 32.2 | 1.491 | 0.0315 | 191.4 |
| 4 | 1.77 | 32.3 | 1.500 | 0.0327 | 157.2 |
| 5 | 1.99 | 32.3 | 1.514 | 0.0407 | 134.7 |
| 6 | 2.19 | 32.2 | 1.373 | 0.0548 | 80.8 |
| 7 | 2.39 | 32.2 | 1.370 | 0.0508 | 82.8 |
| 8 | 2.60 | 32.1 | 1.274 | 0.0613 | 56.0 |
| 9 | 2.79 | 32.0 | 1.155 | 0.0656 | 47.0 |
| 10 | 2.99 | 31.9 | 1.420 | 0.0724 | 58.6 |
| 11 | 3.21 | 31.9 | 1.405 | 0.0845 | 52.2 |
| 12 | 3.40 | 31.8 | 1.529 | 0.0937 | 56.3 |
| 13 | 3.64 | 31.7 | 1.563 | 0.1030 | 53.5 |
| 14 | 3.93 | 31.5 | 1.406 | 0.0930 | 44.7 |
| 15 | 4.22 | 31.3 | 1.469 | 0.1038 | 46.3 |
| 16 | 4.67 | 31.1 | 1.273 | 0.1093 | 31.1 |
| 17 | 5.00 | 30.9 | 1.280 | 0.1409 | 26.3 |
| 18 | 5.23 | 30.7 | 1.506 | 0.1409 | 34.8 |
| 19 | 5.51 | 30.5 | 1.745 | 0.1506 | 52.0 |
| 20 | 5.77 | 30.3 | 1.578 | 0.1594 | 35.1 |
| 21 | 6.09 | 30.1 | 1.243 | 0.1479 | 21.4 |
| 22 | 6.35 | 29.9 | 1.035 | 0.1451 | 16.9 |
| 23 | 6.60 | 29.7 | 1.115 | 0.1651 | 16.9 |
| 24 | 6.81 | 29.5 | 1.194 | 0.1707 | 17.0 |
| 25 | 7.08 | 29.3 | 1.259 | 0.1764 | 18.8 |
| 26 | 7.34 | 29.1 | 1.181 | 0.1819 | 15.1 |
| 27 | 7.83 | 28.6 | 1.128 | 0.2103 | 11.9 |
| 28 | 8.06 | 28.4 | 0.953 | 0.2130 | 8.1 |
| 29 | 8.34 | 28.1 | 1.020 | 0.2056 | 10.1 |
| 30 | 8.68 | 27.8 | 0.984 | 0.2108 | 8.8 |
| 31 | 8.95 | 27.5 | 1.099 | 0.2127 | 11.3 |
| 32 | 9.21 | 27.3 | 1.253 | 0.2248 | 12.3 |
| 33 | 9.62 | 26.8 | 1.003 | 0.2152 | 10.3 |
| 34 | 9.94 | 26.5 | 0.869 | 0.2230 | 6.2 |
| 35 | 10.26 | 26.1 | 0.856 | 0.2158 | 7.0 |
| 36 | 10.48 | 25.9 | 0.654 | 0.2434 | 3.2 |
| 37 | 10.66 | 25.7 | 0.716 | 0.2478 | 3.6 |
| 38 | 10.90 | 25.4 | 0.839 | 0.2657 | 4.7 |
| 39 | 11.16 | 25.1 | 0.807 | 0.3184 | 4.0 |
| 40 | 11.38 | 24.9 | 0.813 | 0.3217 | 3.6 |
| 41 | 11.60 | 24.6 | 0.825 | 0.3102 | 3.3 |
| 42 | 11.83 | 24.4 | 0.754 | 0.2805 | 3.3 |
| 43 | 12.10 | 24.1 | 0.833 | 0.2606 | 4.2 |
| 44 | 12.32 | 23.8 | 0.785 | 0.2625 | 3.7 |
| 45 | 12.63 | 23.4 | 0.749 | 0.2488 | 4.2 |
| 46 | 12.87 | 23.1 | 0.799 | 0.2595 | 4.1 |
| 47 | 13.04 | 22.9 | 0.696 | 0.2607 | 3.0 |
| 48 | 13.24 | 22.7 | 0.910 | 0.2736 | 4.7 |
| 49 | 13.68 | 22.2 | 0.690 | 0.2531 | 2.9 |
| 50 | 13.99 | 21.8 | 0.600 | 0.2450 | 2.3 |
| 51 | 14.31 | 21.4 | 0.852 | 0.3206 | 3.4 |
| 52 | 14.72 | 20.9 | 1.096 | 0.3070 | 5.8 |
| 53 | 15.90 | 19.5 | 0.676 | 0.3027 | 2.0 |
| 54 | 16.35 | 19.0 | 1.246 | 0.2828 | 7.2 |
| 55 | 17.23 | 17.9 | 1.666 | 0.2825 | 10.8 |
| 56 | 17.84 | 17.2 | 1.427 | 0.2901 | 7.8 |
| 57 | 19.75 | 15.0 | 0.868 | 0.2932 | 2.4 |
| 58 | 19.96 | 14.8 | 0.964 | 0.2865 | 3.1 |
| 59 | 20.22 | 14.5 | 0.578 | 0.2974 | 1.1 |
| 60 | 20.57 | 14.2 | 0.738 | 0.2818 | 1.7 |
| 61 | 21.67 | 13.0 | 0.457 | 0.3399 | 0.5 |
| 62 | 22.15 | 12.5 | 0.796 | 0.3082 | 1.9 |
| 63 | 22.98 | 11.7 | 0.647 | 0.2910 | 1.1 |
| 64 | 23.86 | 10.9 | 0.407 | 0.3175 | 0.4 |
| 65 | 24.24 | 10.6 | 0.441 | 0.2771 | 0.6 |
| 66 | 24.53 | 10.3 | 0.629 | 0.2913 | 1.2 |
| 67 | 25.99 | 9.1 | 0.373 | 0.2039 | 0.4 |
| 68 | 26.16 | 8.9 | 0.656 | 0.1874 | 1.8 |
| 69 | 27.68 | 7.8 | 0.799 | 0.3234 | 2.4 |
| 70 | 29.00 | 6.9 | 0.209 | 0.3899 | 0.1 |
| 71 | 29.59 | 6.5 | 0.212 | 0.2887 | 0.1 |
| 72 | 29.81 | 6.4 | 0.349 | 0.2466 | 0.4 |
| 73 | 30.18 | 6.2 | 0.669 | 0.2217 | 1.3 |
| 74 | 30.92 | 5.7 | 1.639 | 0.2457 | 5.5 |
| 75 | 32.29 | 5.0 | 0.792 | 0.3238 | 0.6 |
| 76 | 32.52 | 4.9 | 0.315 | 0.3044 | 0.1 |
| 77 | 32.59 | 4.9 | 0.333 | 0.3153 | 0.1 |
| 78 | 32.73 | 4.8 | 0.158 | 0.3977 | 0.0 |
| 79 | 33.84 | 4.3 | 1.596 | 0.3008 | 4.1 |
| 80 | 34.58 | 4.0 | 0.641 | 0.2899 | 0.4 |
| 81 | 34.89 | 3.8 | 0.516 | 0.2421 | 0.3 |
| 82 | 35.10 | 3.8 | 0.499 | 0.2289 | 0.3 |
| 83 | 35.44 | 3.6 | 0.549 | 0.2563 | 0.3 |
| 84 | 35.71 | 3.5 | 1.354 | 0.2956 | 2.4 |

The heat capacity comes to 1.76 MJ/(m³ K), and the last column to 2.25 W/(m K). The mean mode moves at 1.10 km/s and has a width of 0.19 THz, against a mean spacing between branches of 36.95/84 = 0.44 THz. Weighted by the particle conductivity, the median speed is 2.25 km/s, the median lifetime 3.9 ps and the median mean free path 7.2 nm.

#### The conductivity

Conductivities are in W/(m K). x, y and z are the Cartesian axes in which the conventional cell's unit vectors are a = (1.000, 0.002, 0.000), b = (0.036, 0.999, −0.004), c = (0.071, 0.366, 0.928).

| T (K) | xx | yy | zz | yz | xz | xy | Mean as particles | Mean between branches | Mean in total | Width ÷ frequency, capped at 100%, mean by heat capacity |
| --- | --- | --- | --- | --- | --- | --- | --- | --- | --- | --- |
| 50 | 12.625 | 16.354 | 10.697 | −1.561 | −2.000 | −1.467 | 13.196 | 0.029 | 13.225 | 0.3% |
| 100 | 6.671 | 8.606 | 4.973 | −0.782 | −0.770 | −0.483 | 6.634 | 0.116 | 6.750 | 0.7% |
| 150 | 4.708 | 5.948 | 3.291 | −0.511 | −0.474 | −0.282 | 4.434 | 0.215 | 4.649 | 1.1% |
| 200 | 3.741 | 4.648 | 2.534 | −0.380 | −0.346 | −0.208 | 3.337 | 0.304 | 3.641 | 1.5% |
| 300 | 2.812 | 3.411 | 1.859 | −0.253 | −0.226 | −0.145 | 2.253 | 0.441 | 2.694 | 2.2% |
| 400 | 2.369 | 2.828 | 1.564 | −0.190 | −0.169 | −0.116 | 1.714 | 0.540 | 2.254 | 2.8% |
| 500 | 2.110 | 2.492 | 1.407 | −0.153 | −0.134 | −0.098 | 1.387 | 0.616 | 2.003 | 3.4% |
| 600 | 1.938 | 2.275 | 1.312 | −0.127 | −0.111 | −0.086 | 1.167 | 0.675 | 1.842 | 4.0% |
| 750 | 1.768 | 2.064 | 1.229 | −0.102 | −0.088 | −0.073 | 0.942 | 0.745 | 1.687 | 4.9% |
| 900 | 1.657 | 1.928 | 1.183 | −0.085 | −0.072 | −0.064 | 0.790 | 0.800 | 1.589 | 5.8% |

At 300 K the principal values are 1.76, 2.85 and 3.47, and the terms between branches give 16% of the mean. From 300 to 600 K the mean goes as T to the power −0.55, where particles with a classical heat capacity would give −1. The value at 50 K hangs on few modes, and is the least sure.

With the heat capacity C, the mean conductivity gives the diffusivity κ/C, which sets how fast a change of temperature spreads, and the effusivity √(κC), which sets how much heat a surface takes up.

| T (K) | κ (W/(m K)) | C (MJ/(m³ K)) | Diffusivity (mm²/s) | Effusivity (W √s/(m² K)) |
| --- | --- | --- | --- | --- |
| 100 | 6.75 | 0.746 | 9.05 | 2240 |
| 300 | 2.69 | 1.76 | 1.53 | 2180 |
| 600 | 1.84 | 2.35 | 0.785 | 2080 |

#### Which phonons carry it

| Frequency (THz) | Particle conductivity at 300 K (mW/(m K)) |
| --- | --- |
| 0.00 to 1.86 | 1050.6 |
| 1.86 to 3.71 | 594.0 |
| 3.71 to 5.57 | 246.6 |
| 5.57 to 7.42 | 145.9 |
| 7.42 to 9.28 | 62.2 |
| 9.28 to 11.13 | 40.8 |
| 11.13 to 12.99 | 28.6 |
| 12.99 to 14.84 | 19.4 |
| 14.84 to 16.70 | 12.4 |
| 16.70 to 18.56 | 18.2 |
| 18.56 to 20.41 | 7.0 |
| 20.41 to 22.27 | 3.3 |
| 22.27 to 24.12 | 2.1 |
| 24.12 to 25.98 | 1.8 |
| 25.98 to 27.83 | 2.8 |
| 27.83 to 29.69 | 1.9 |
| 29.69 to 31.54 | 5.7 |
| 31.54 to 33.40 | 3.3 |
| 33.40 to 35.26 | 4.1 |
| 35.26 to 37.11 | 2.7 |

| Mean free path up to (nm) | Share of the particle conductivity |
| --- | --- |
| 0.48 | 1.2% |
| 0.96 | 5.6% |
| 1.9 | 14.1% |
| 3.9 | 30.0% |
| 7.7 | 52.5% |
| 15 | 70.7% |
| 31 | 82.3% |
| 62 | 90.4% |
| 124 | 97.9% |

Walls a distance L apart add a rate of about v/L to each mode. This is the mean conductivity with them, taking the terms between branches as unchanged, beside that of an isotopically pure crystal.

| T (K) | Large crystal | L = 10 nm | L = 30 nm | L = 100 nm | L = 1,000 nm | No isotopes |
| --- | --- | --- | --- | --- | --- | --- |
| 100 | 6.75 | 1.82 | 3.11 | 4.59 | 6.30 | 6.88 |
| 300 | 2.69 | 1.67 | 2.08 | 2.41 | 2.65 | 2.71 |
| 600 | 1.84 | 1.48 | 1.65 | 1.76 | 1.83 | 1.85 |

#### Convergence

At 300 K, as means over directions in W/(m K):

| Run | Wave vectors | Range of the constants (Å) | As particles | Between branches | Total |
| --- | --- | --- | --- | --- | --- |
| Main | 216 | 5.29 | 2.253 | 0.441 | 2.694 |
| Coarser mesh | 84 | 5.29 | 2.027 | 0.461 | 2.488 |
| Coarser mesh and shorter range | 84 | 4.34 | 1.976 | 0.458 | 2.434 |

The runs' differences give an error bar on the mean at 300 K. Where the finer mesh gives more, what a mesh misses is taken to go as its spacing.

| Source | Arithmetic | Change (W/(m K)) |
| --- | --- | --- |
| Mesh, carried on to an endless one | (2.694 − 2.488)/(∛(216/84) − 1) | 0.557 |
| Range of the constants | 2.434 − 2.488 | −0.054 |

The root of the sum of their squares is 0.560 W/(m K).

A finite mesh misses the longest sound waves, and relaxation times treat collisions that keep the crystal momentum as if they resisted the flow. Both tend to make the value too low, and leaving out four-phonon scattering and defects makes it too high.

### The polymorph's values

| T (K) | Mean over directions (W/(m K)) | Share from coherence between branches | Spread among orderings |
| --- | --- | --- | --- |
| 100 | 4.47 | 4% | 0.66 |
| 200 | 2.54 | 18% | 0.31 |
| 300 | 2.01 | 32% | 0.19 |
| 600 | 1.57 | 56% | 0.081 |
| 900 | 1.45 | 68% | 0.046 |

At 300 K the mean is 2.0 ± 1.0 W/(m K). That bar is the mean's alone, and covers the mesh and the range of the third-order constants, but those constants weren't tested against DFT for ordering F2-19, ordering F2-123, ordering F2-205 or ordering F2-1. It doesn't cover the harmonic supercell's size, four-phonon scattering, the shift of frequencies with temperature or defects, which may matter more.

At 300 K ordering F2-19 conducts 2.54, 2.01 and 1.77 W/(m K) along its conventional axes a, b and c. Half of its particle part comes from mean free paths under 8.3 nm, and grains of 30 nm would bring the average over the orderings down to 1.61 W/(m K).

The error bar is the weighted mean of the orderings' own, which are 1.152 for ordering F2-19, 0.974 for ordering F2-123, 0.895 for ordering F2-205 and 0.560 for ordering F2-1. In ordering F2-19 a coarser mesh changes the value at 300 K by −24%, so it isn't converged to better than that. In ordering F2-123 a coarser mesh changes the value at 300 K by −23%, so it isn't converged to better than that. In ordering F2-205 a coarser mesh changes the value at 300 K by −21%, so it isn't converged to better than that. With the force constants interpolated between the supercell's own wave vectors, ordering F2-19 has imaginary modes down to 0.34i THz, which are left out of any sum that meets them. At q = (−1/17, 1/17, −4/17) in the conventional cell's reciprocal axes, interpolation gives 0.34i THz, and a supercell that holds that wave vector gives 0.48 THz. So that mode is an artefact of the interpolation. False softness tends to overstate the atoms' thermal motion, and makes other values that hang on the lowest modes less sure. With the force constants interpolated between the supercell's own wave vectors, ordering F2-123 has imaginary modes down to 0.30i THz, which are left out of any sum that meets them. At q = (−1/17, 1/17, −4/17) in the conventional cell's reciprocal axes, interpolation gives 0.30i THz, and a supercell that holds that wave vector gives 0.48 THz. So that mode is an artefact of the interpolation. With the force constants interpolated between the supercell's own wave vectors, ordering F2-205 has imaginary modes down to 0.07i THz, which are left out of any sum that meets them. At q = (0, 0, 1/8) in the conventional cell's reciprocal axes, interpolation gives 0.07i THz, and a supercell that holds that wave vector gives 0.31 THz. So that mode is an artefact of the interpolation. With the force constants interpolated between the supercell's own wave vectors, ordering F2-1 has imaginary modes down to 0.28i THz, which are left out of any sum that meets them. At q = (0, 1/8, 1/8) in the conventional cell's reciprocal axes, interpolation gives 0.28i THz, and a supercell that holds that wave vector gives 0.36 THz. So that mode is an artefact of the interpolation. No separate long-range electric term is added to the phonons, so the splitting of longitudinal from transverse optical modes is missing at Γ and rough near it. The values are for a perfect crystal, and assume that the phase survives at each temperature.



## Inelastic neutron scattering of polymorph F2

The phonons here are calculated in the learned interatomic potential that was used for the structure search.

A neutron that creates a phonon loses that phonon's energy, so the scattering at each momentum transfer Q maps the spectrum. For one mode of angular frequency ω and eigenvector e, the strength is |Σ b·exp(−Q·U·Q/2)·(Q·e)/√m|²·(n + 1)·ħ/(2ω). Σ runs over the primitive cell's N atoms, b is the natural element's coherent scattering length in pymatgen's table, U the atom's mean square displacement, m its mass and n the mode's occupation. The dynamical matrix is taken at Q with the atoms' positions in its phases, so e already holds the phase factor through which the atoms interfere. S(Q, E) is the sum of the strengths in an energy bin, averaged over the directions of Q, and divided by N and by the bin's width. Modes under 0.1 THz are left out.

Polymorph F2 is an ensemble of orderings. This covers ordering F2-19 (P1, 56 atoms), ordering F2-123 (P1, 56 atoms), ordering F2-205 (P1, 56 atoms) and ordering F2-1 (P-1, 28 atoms), which stand for 51%, 25%, 18% and 6% of its weight at 300 K, each for itself and for any uncalculated orderings that are assigned to it.

### Ordering F2-19

The phonons are the learned potential's, from a supercell of 2800 atoms. In each of 40 shells of Q, 0.25 1/Å thick, 100 vectors were drawn at random. The table gives S(Q, E) in thousandths of fm² per meV and atom, averaged over ranges of Q in 1/Å. Empty rows are skipped. Below the optical modes the scattering comes from few of the vectors, and is the least sure. Warming fills the low modes, but its thermal factor also weakens every one-phonon line, so the warm spectrum can lie under the cold one at high energies.

| Energy (meV) | 20 K, Q 0 to 2 | 20 K, Q 2 to 4 | 20 K, Q 4 to 6 | 20 K, Q 6 to 8 | 20 K, Q 8 to 10 | 300 K, Q 2 to 10 |
| --- | --- | --- | --- | --- | --- | --- |
| 0.0 to 2.6 | 1.0 | 4.1 | 18.3 | 33.4 | 44.1 | 150.1 |
| 2.6 to 5.2 | 3.1 | 30.2 | 99.6 | 139.2 | 195.0 | 388.3 |
| 5.2 to 7.8 | 4.8 | 41.1 | 122.3 | 207.3 | 285.6 | 380.1 |
| 7.8 to 10.4 | 4.0 | 34.3 | 97.5 | 167.9 | 247.6 | 240.2 |
| 10.4 to 13.0 | 3.0 | 28.4 | 82.1 | 134.8 | 196.9 | 160.1 |
| 13.0 to 15.6 | 2.4 | 20.5 | 60.6 | 96.6 | 144.7 | 99.1 |
| 15.6 to 18.2 | 1.5 | 12.1 | 36.0 | 55.9 | 93.9 | 55.0 |
| 18.2 to 20.8 | 1.2 | 11.2 | 32.8 | 52.5 | 79.8 | 45.3 |
| 20.8 to 23.4 | 1.2 | 10.5 | 33.8 | 49.1 | 76.4 | 39.8 |
| 23.4 to 26.0 | 1.4 | 11.6 | 34.3 | 53.8 | 84.1 | 39.4 |
| 26.0 to 28.6 | 1.6 | 12.8 | 36.2 | 58.5 | 88.6 | 39.9 |
| 28.6 to 31.2 | 1.0 | 9.0 | 25.6 | 40.9 | 60.5 | 26.2 |
| 31.2 to 33.8 | 1.2 | 9.6 | 28.0 | 43.6 | 65.3 | 26.6 |
| 33.8 to 36.4 | 1.2 | 8.9 | 25.6 | 39.4 | 61.5 | 24.0 |
| 36.4 to 39.0 | 1.0 | 7.4 | 22.4 | 34.3 | 52.2 | 20.4 |
| 39.0 to 41.6 | 1.0 | 6.3 | 18.7 | 31.3 | 45.3 | 16.9 |
| 41.6 to 44.2 | 1.2 | 8.1 | 23.3 | 37.3 | 59.5 | 20.9 |
| 44.2 to 46.8 | 1.4 | 8.3 | 23.5 | 38.8 | 59.7 | 21.0 |
| 46.8 to 49.4 | 1.4 | 8.3 | 22.4 | 37.4 | 58.2 | 20.0 |
| 49.4 to 52.0 | 1.2 | 7.0 | 18.9 | 31.4 | 49.4 | 16.8 |
| 52.0 to 54.6 | 1.3 | 7.4 | 20.3 | 33.3 | 53.3 | 18.0 |
| 54.6 to 57.2 | 0.8 | 4.9 | 13.8 | 22.6 | 36.5 | 12.2 |
| 57.2 to 59.8 | 0.7 | 4.1 | 12.5 | 20.3 | 32.7 | 11.1 |
| 59.8 to 62.4 | 0.3 | 2.0 | 5.3 | 9.0 | 14.1 | 4.8 |
| 62.4 to 65.0 | 0.3 | 1.5 | 4.1 | 6.9 | 11.4 | 3.7 |
| 65.0 to 67.6 | 0.4 | 2.2 | 5.9 | 10.2 | 16.3 | 5.4 |
| 67.6 to 70.2 | 0.3 | 1.8 | 4.7 | 8.2 | 13.1 | 4.4 |
| 70.2 to 72.8 | 0.2 | 0.8 | 2.3 | 3.9 | 6.8 | 2.1 |
| 72.8 to 75.4 | 0.2 | 1.0 | 2.6 | 4.1 | 7.3 | 2.4 |
| 75.4 to 78.0 | 0.1 | 0.7 | 2.1 | 3.2 | 5.9 | 1.8 |
| 78.0 to 80.6 | 0.1 | 0.7 | 1.9 | 3.1 | 5.1 | 1.6 |
| 80.6 to 83.2 | 0.4 | 2.1 | 5.4 | 9.6 | 15.5 | 5.0 |
| 83.2 to 85.8 | 0.4 | 2.3 | 5.6 | 10.3 | 15.5 | 5.2 |
| 85.8 to 88.4 | 0.2 | 1.2 | 3.3 | 6.1 | 9.2 | 3.0 |
| 88.4 to 91.0 | 0.2 | 0.8 | 2.1 | 4.1 | 5.9 | 2.0 |
| 91.0 to 93.6 | 0.1 | 0.6 | 1.5 | 3.0 | 3.9 | 1.4 |
| 93.6 to 96.2 | 0.1 | 0.8 | 1.9 | 3.7 | 5.2 | 1.9 |
| 96.2 to 98.8 | 0.2 | 1.0 | 2.2 | 4.7 | 6.1 | 2.2 |
| 98.8 to 101.4 | 0.3 | 2.4 | 5.1 | 11.0 | 14.4 | 5.3 |
| 101.4 to 104.0 | 0.1 | 0.7 | 1.3 | 3.1 | 3.7 | 1.4 |
| 106.6 to 109.2 | 0.3 | 2.1 | 4.7 | 9.3 | 13.2 | 3.9 |
| 109.2 to 111.8 | 0.0 | 0.3 | 0.7 | 1.3 | 2.0 | 0.6 |
| 111.8 to 114.4 | 0.0 | 0.6 | 1.1 | 2.5 | 2.9 | 1.2 |
| 114.4 to 117.0 | 0.0 | 0.1 | 0.3 | 0.5 | 0.6 | 0.2 |
| 117.0 to 119.6 | 0.2 | 1.4 | 2.6 | 6.3 | 7.5 | 2.9 |
| 119.6 to 122.2 | 0.1 | 0.7 | 1.4 | 2.9 | 3.8 | 1.4 |
| 122.2 to 124.8 | 0.2 | 2.2 | 3.9 | 9.0 | 10.7 | 3.9 |
| 124.8 to 127.4 | 0.2 | 1.7 | 3.1 | 7.0 | 9.2 | 3.1 |
| 127.4 to 130.0 | 0.2 | 1.9 | 3.6 | 8.0 | 10.4 | 3.6 |
| 130.0 to 132.6 | 0.1 | 1.0 | 1.9 | 4.5 | 5.2 | 1.9 |
| 132.6 to 135.2 | 0.4 | 3.2 | 6.1 | 13.9 | 17.2 | 6.2 |
| 135.2 to 137.8 | 0.2 | 1.1 | 2.1 | 5.0 | 6.3 | 2.2 |
| 137.8 to 140.4 | 0.2 | 1.2 | 2.3 | 5.0 | 6.6 | 2.3 |
| 140.4 to 143.0 | 0.4 | 1.9 | 3.9 | 8.6 | 11.5 | 4.0 |
| 143.0 to 145.6 | 0.5 | 2.2 | 4.0 | 9.4 | 12.7 | 4.4 |
| 145.6 to 148.2 | 0.3 | 1.8 | 3.3 | 7.6 | 10.0 | 3.5 |
| 148.2 to 150.8 | 0.0 | 0.3 | 0.6 | 1.6 | 1.7 | 0.7 |
| 150.8 to 153.4 | 0.0 | 0.0 | 0.1 | 0.1 | 0.2 | 0.1 |

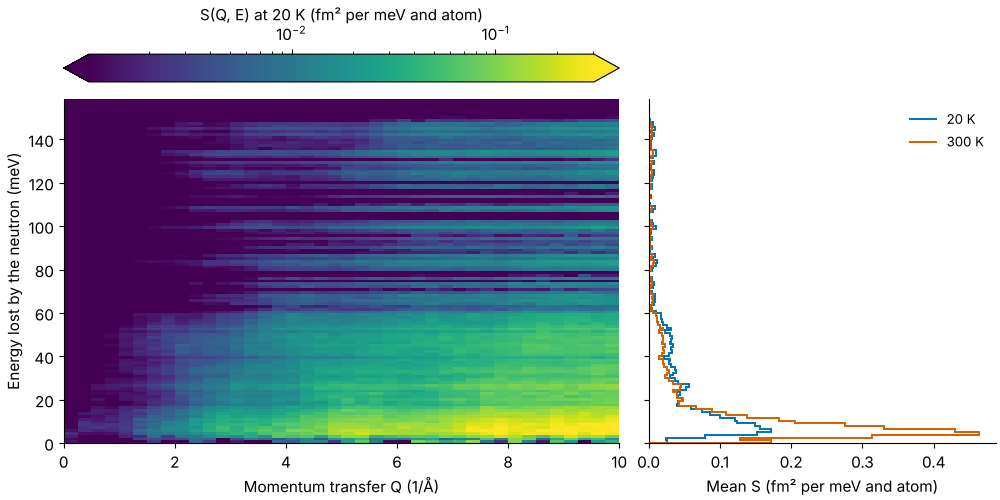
The coherent one-phonon scattering by a powder of ordering F2-19 at 20 K (left, on a logarithmic scale), and its mean over Q from 2 to 10 1/Å at two temperatures (right). The speckle comes from sampling 100 vectors in each shell of Q.

These are the peaks of the mean spectrum at 20 K. A peak is a bin, 1.30 meV wide, that stands over three combined standard errors above the dip between it and any higher one. The search starts after the first bin that lies wholly above 0.1 THz, and at most the ten highest are listed.

| Energy (meV) | THz | S (fm² per meV and atom) | Standard error of S over ten batches of directions |
| --- | --- | --- | --- |
| 5.8 | 1.41 | 0.1719 | ±0.0032 |
| 20.1 | 4.87 | 0.0474 | ±0.0008 |
| 26.6 | 6.44 | 0.0562 | ±0.0005 |
| 33.1 | 8.02 | 0.0389 | ±0.0007 |
| 44.8 | 10.84 | 0.0347 | ±0.0007 |
| 52.6 | 12.73 | 0.0320 | ±0.0004 |
| 68.2 | 16.50 | 0.0093 | ±0.0002 |
| 83.8 | 20.27 | 0.0112 | ±0.0003 |
| 99.4 | 24.05 | 0.0104 | ±0.0002 |
| 134.5 | 32.53 | 0.0104 | ±0.0002 |

### Ordering F2-123

The phonons are the learned potential's, from a supercell of 2800 atoms. In each of 40 shells of Q, 0.25 1/Å thick, 100 vectors were drawn at random. The table gives S(Q, E) in thousandths of fm² per meV and atom, averaged over ranges of Q in 1/Å. Empty rows are skipped. Below the optical modes the scattering comes from few of the vectors, and is the least sure. Warming fills the low modes, but its thermal factor also weakens every one-phonon line, so the warm spectrum can lie under the cold one at high energies.

| Energy (meV) | 20 K, Q 0 to 2 | 20 K, Q 2 to 4 | 20 K, Q 4 to 6 | 20 K, Q 6 to 8 | 20 K, Q 8 to 10 | 300 K, Q 2 to 10 |
| --- | --- | --- | --- | --- | --- | --- |
| 0.0 to 2.6 | 0.8 | 6.0 | 18.9 | 40.1 | 33.8 | 161.3 |
| 2.6 to 5.2 | 2.8 | 26.9 | 84.0 | 130.0 | 185.5 | 364.3 |
| 5.2 to 7.7 | 4.7 | 40.5 | 123.9 | 199.1 | 296.0 | 390.2 |
| 7.7 to 10.3 | 4.0 | 36.1 | 105.4 | 173.9 | 263.8 | 257.4 |
| 10.3 to 12.9 | 3.2 | 29.4 | 84.5 | 134.7 | 198.6 | 165.3 |
| 12.9 to 15.5 | 2.4 | 20.1 | 59.3 | 93.5 | 140.3 | 99.7 |
| 15.5 to 18.1 | 1.7 | 13.9 | 40.7 | 64.3 | 99.1 | 62.4 |
| 18.1 to 20.7 | 1.2 | 11.1 | 33.5 | 52.5 | 82.0 | 47.3 |
| 20.7 to 23.2 | 1.2 | 10.0 | 31.3 | 47.0 | 71.4 | 38.5 |
| 23.2 to 25.8 | 1.2 | 10.3 | 30.1 | 47.4 | 74.4 | 35.6 |
| 25.8 to 28.4 | 1.6 | 12.9 | 36.8 | 59.5 | 90.8 | 41.5 |
| 28.4 to 31.0 | 1.2 | 10.2 | 29.3 | 44.4 | 69.3 | 30.1 |
| 31.0 to 33.6 | 1.1 | 8.9 | 25.5 | 42.3 | 62.0 | 25.9 |
| 33.6 to 36.2 | 1.1 | 8.1 | 24.8 | 38.6 | 56.9 | 23.5 |
| 36.2 to 38.7 | 1.1 | 8.4 | 24.0 | 38.3 | 57.4 | 22.6 |
| 38.7 to 41.3 | 1.1 | 7.9 | 22.4 | 37.1 | 55.7 | 20.9 |
| 41.3 to 43.9 | 1.1 | 7.4 | 21.1 | 34.8 | 52.6 | 19.5 |
| 43.9 to 46.5 | 1.1 | 7.0 | 20.1 | 33.3 | 51.8 | 18.5 |
| 46.5 to 49.1 | 1.3 | 7.6 | 21.1 | 34.3 | 54.9 | 19.2 |
| 49.1 to 51.7 | 1.1 | 6.7 | 18.0 | 29.5 | 46.9 | 16.0 |
| 51.7 to 54.2 | 1.3 | 7.3 | 20.1 | 34.7 | 54.2 | 18.2 |
| 54.2 to 56.8 | 1.2 | 6.3 | 18.2 | 29.5 | 47.5 | 15.8 |
| 56.8 to 59.4 | 0.6 | 3.4 | 10.2 | 16.4 | 25.5 | 8.8 |
| 59.4 to 62.0 | 0.5 | 3.1 | 9.0 | 15.0 | 23.0 | 8.0 |
| 62.0 to 64.6 | 0.2 | 1.1 | 3.1 | 5.2 | 8.7 | 2.9 |
| 64.6 to 67.1 | 0.4 | 2.1 | 5.5 | 10.0 | 15.4 | 5.2 |
| 67.1 to 69.7 | 0.4 | 2.6 | 7.2 | 11.2 | 19.3 | 6.3 |
| 69.7 to 72.3 | 0.2 | 1.6 | 4.0 | 6.5 | 10.6 | 3.6 |
| 72.3 to 74.9 | 0.3 | 1.5 | 3.8 | 6.7 | 11.1 | 3.6 |
| 74.9 to 77.5 | 0.1 | 0.8 | 2.1 | 3.6 | 6.3 | 2.0 |
| 77.5 to 80.1 | 0.0 | 0.2 | 0.5 | 0.8 | 1.4 | 0.5 |
| 80.1 to 82.6 | 0.3 | 1.6 | 4.1 | 7.5 | 11.4 | 3.8 |
| 82.6 to 85.2 | 0.3 | 1.9 | 4.6 | 8.5 | 13.5 | 4.5 |
| 85.2 to 87.8 | 0.2 | 0.9 | 2.3 | 4.2 | 7.0 | 2.2 |
| 87.8 to 90.4 | 0.2 | 1.0 | 2.2 | 4.4 | 6.7 | 2.3 |
| 90.4 to 93.0 | 0.2 | 0.7 | 1.7 | 3.5 | 4.9 | 1.7 |
| 93.0 to 95.6 | 0.2 | 0.9 | 2.3 | 4.6 | 6.4 | 2.3 |
| 95.6 to 98.1 | 0.3 | 1.7 | 4.0 | 7.8 | 10.6 | 3.9 |
| 98.1 to 100.7 | 0.3 | 2.4 | 4.9 | 10.5 | 13.9 | 5.1 |
| 100.7 to 103.3 | 0.2 | 1.5 | 2.9 | 6.7 | 8.2 | 3.1 |
| 105.9 to 108.5 | 0.1 | 0.8 | 1.9 | 3.6 | 5.0 | 1.7 |
| 111.0 to 113.6 | 0.1 | 0.8 | 1.7 | 3.6 | 5.3 | 1.6 |
| 113.6 to 116.2 | 0.2 | 1.6 | 3.2 | 6.7 | 8.8 | 3.3 |
| 116.2 to 118.8 | 0.1 | 0.7 | 1.3 | 3.2 | 3.8 | 1.5 |
| 121.4 to 124.0 | 0.1 | 0.7 | 1.3 | 3.1 | 3.9 | 1.4 |
| 124.0 to 126.5 | 0.2 | 2.1 | 4.0 | 8.8 | 11.3 | 4.0 |
| 126.5 to 129.1 | 0.3 | 2.2 | 4.1 | 9.3 | 11.2 | 4.0 |
| 129.1 to 131.7 | 0.3 | 2.8 | 5.0 | 11.3 | 14.6 | 5.1 |
| 131.7 to 134.3 | 0.3 | 2.1 | 4.1 | 9.5 | 11.4 | 4.2 |
| 134.3 to 136.9 | 0.2 | 1.5 | 3.0 | 6.7 | 8.3 | 3.0 |
| 136.9 to 139.5 | 0.3 | 1.3 | 2.5 | 5.6 | 7.4 | 2.5 |
| 139.5 to 142.0 | 0.3 | 1.6 | 3.2 | 7.1 | 9.8 | 3.4 |
| 142.0 to 144.6 | 0.5 | 2.5 | 4.8 | 11.0 | 14.7 | 5.1 |
| 144.6 to 147.2 | 0.3 | 1.7 | 3.0 | 7.1 | 9.0 | 3.3 |
| 147.2 to 149.8 | 0.1 | 0.8 | 1.3 | 3.2 | 4.2 | 1.5 |
| 149.8 to 152.4 | 0.0 | 0.0 | 0.1 | 0.2 | 0.2 | 0.1 |

These are the peaks of the mean spectrum at 20 K. A peak is a bin, 1.29 meV wide, that stands over three combined standard errors above the dip between it and any higher one. The search starts after the first bin that lies wholly above 0.1 THz, and at most the ten highest are listed.

| Energy (meV) | THz | S (fm² per meV and atom) | Standard error of S over ten batches of directions |
| --- | --- | --- | --- |
| 5.8 | 1.41 | 0.1741 | ±0.0031 |
| 23.9 | 5.78 | 0.0420 | ±0.0007 |
| 26.5 | 6.40 | 0.0525 | ±0.0006 |
| 30.3 | 7.34 | 0.0405 | ±0.0009 |
| 32.9 | 7.96 | 0.0377 | ±0.0004 |
| 43.3 | 10.46 | 0.0305 | ±0.0006 |
| 47.1 | 11.40 | 0.0311 | ±0.0006 |
| 54.9 | 13.27 | 0.0300 | ±0.0004 |
| 60.0 | 14.52 | 0.0168 | ±0.0002 |
| 66.5 | 16.08 | 0.0127 | ±0.0002 |

### Ordering F2-205

The phonons are the learned potential's, from a supercell of 3024 atoms. In each of 40 shells of Q, 0.25 1/Å thick, 100 vectors were drawn at random. The table gives S(Q, E) in thousandths of fm² per meV and atom, averaged over ranges of Q in 1/Å. Empty rows are skipped. Below the optical modes the scattering comes from few of the vectors, and is the least sure. Warming fills the low modes, but its thermal factor also weakens every one-phonon line, so the warm spectrum can lie under the cold one at high energies.

| Energy (meV) | 20 K, Q 0 to 2 | 20 K, Q 2 to 4 | 20 K, Q 4 to 6 | 20 K, Q 6 to 8 | 20 K, Q 8 to 10 | 300 K, Q 2 to 10 |
| --- | --- | --- | --- | --- | --- | --- |
| 0.0 to 2.6 | 1.2 | 5.0 | 8.6 | 36.3 | 30.7 | 116.1 |
| 2.6 to 5.2 | 2.7 | 26.8 | 87.0 | 119.7 | 167.5 | 353.5 |
| 5.2 to 7.8 | 4.4 | 39.3 | 119.0 | 189.7 | 276.0 | 379.1 |
| 7.8 to 10.4 | 4.1 | 35.1 | 103.1 | 173.9 | 262.2 | 260.1 |
| 10.4 to 13.0 | 3.1 | 28.3 | 82.2 | 133.2 | 194.3 | 164.4 |
| 13.0 to 15.6 | 2.5 | 21.1 | 60.8 | 97.3 | 145.4 | 103.9 |
| 15.6 to 18.2 | 1.7 | 13.7 | 40.4 | 64.3 | 101.3 | 62.9 |
| 18.2 to 20.8 | 1.4 | 12.1 | 38.4 | 57.6 | 90.7 | 52.2 |
| 20.8 to 23.3 | 1.2 | 10.8 | 32.9 | 50.9 | 80.7 | 42.1 |
| 23.3 to 25.9 | 1.5 | 12.7 | 35.2 | 57.2 | 87.0 | 42.6 |
| 25.9 to 28.5 | 1.6 | 12.5 | 35.1 | 57.7 | 89.7 | 40.6 |
| 28.5 to 31.1 | 1.1 | 9.5 | 28.3 | 45.1 | 66.0 | 29.6 |
| 31.1 to 33.7 | 0.9 | 7.3 | 21.6 | 34.5 | 51.0 | 21.6 |
| 33.7 to 36.3 | 1.2 | 8.5 | 24.8 | 40.7 | 58.6 | 24.2 |
| 36.3 to 38.9 | 1.2 | 8.4 | 24.4 | 38.0 | 56.8 | 22.5 |
| 38.9 to 41.5 | 0.9 | 6.0 | 18.3 | 29.6 | 45.2 | 16.9 |
| 41.5 to 44.1 | 1.2 | 7.8 | 21.9 | 35.7 | 55.8 | 20.5 |
| 44.1 to 46.7 | 1.2 | 8.0 | 22.2 | 36.0 | 56.8 | 20.7 |
| 46.7 to 49.3 | 1.1 | 6.8 | 18.8 | 32.5 | 47.5 | 17.5 |
| 49.3 to 51.9 | 1.0 | 6.0 | 16.0 | 27.1 | 41.2 | 14.9 |
| 51.9 to 54.5 | 1.4 | 8.0 | 22.4 | 36.8 | 60.0 | 20.4 |
| 54.5 to 57.1 | 1.0 | 5.5 | 16.7 | 27.4 | 45.3 | 15.2 |
| 57.1 to 59.7 | 0.7 | 4.3 | 13.6 | 21.0 | 34.1 | 11.9 |
| 59.7 to 62.3 | 0.4 | 2.6 | 6.9 | 12.4 | 18.7 | 6.6 |
| 62.3 to 64.8 | 0.2 | 0.9 | 2.6 | 4.1 | 6.8 | 2.3 |
| 64.8 to 67.4 | 0.2 | 1.0 | 2.5 | 4.9 | 6.5 | 2.4 |
| 67.4 to 70.0 | 0.6 | 3.3 | 8.6 | 14.6 | 23.8 | 8.0 |
| 70.0 to 72.6 | 0.3 | 1.8 | 4.7 | 7.6 | 13.2 | 4.3 |
| 72.6 to 75.2 | 0.3 | 1.7 | 4.5 | 7.6 | 12.4 | 4.0 |
| 75.2 to 77.8 | 0.1 | 0.8 | 2.0 | 3.5 | 5.7 | 1.9 |
| 77.8 to 80.4 | 0.1 | 0.9 | 2.3 | 3.6 | 6.7 | 2.1 |
| 80.4 to 83.0 | 0.3 | 1.8 | 4.6 | 8.0 | 13.5 | 4.5 |
| 83.0 to 85.6 | 0.3 | 1.6 | 4.1 | 7.5 | 11.4 | 4.0 |
| 85.6 to 88.2 | 0.3 | 1.9 | 4.7 | 9.0 | 13.5 | 4.6 |
| 88.2 to 90.8 | 0.1 | 0.5 | 1.5 | 2.7 | 4.0 | 1.4 |
| 90.8 to 93.4 | 0.1 | 0.6 | 1.5 | 2.6 | 4.4 | 1.5 |
| 93.4 to 96.0 | 0.1 | 0.8 | 2.1 | 4.3 | 5.7 | 2.1 |
| 96.0 to 98.6 | 0.1 | 0.7 | 1.5 | 3.3 | 4.6 | 1.7 |
| 98.6 to 101.2 | 0.2 | 1.8 | 3.5 | 7.6 | 10.1 | 3.8 |
| 101.2 to 103.8 | 0.1 | 0.6 | 1.0 | 2.5 | 3.0 | 1.2 |
| 106.3 to 108.9 | 0.1 | 0.8 | 1.8 | 3.7 | 5.1 | 1.6 |
| 108.9 to 111.5 | 0.1 | 0.9 | 1.9 | 3.4 | 5.0 | 1.5 |
| 111.5 to 114.1 | 0.1 | 1.1 | 2.2 | 4.5 | 6.0 | 2.2 |
| 114.1 to 116.7 | 0.1 | 1.2 | 2.2 | 4.9 | 6.0 | 2.3 |
| 116.7 to 119.3 | 0.2 | 1.4 | 2.6 | 6.5 | 7.7 | 3.1 |
| 119.3 to 121.9 | 0.1 | 0.8 | 1.4 | 3.4 | 3.9 | 1.5 |
| 121.9 to 124.5 | 0.2 | 1.2 | 2.4 | 5.2 | 7.0 | 2.4 |
| 124.5 to 127.1 | 0.3 | 2.3 | 4.5 | 9.7 | 13.3 | 4.6 |
| 127.1 to 129.7 | 0.3 | 2.0 | 4.0 | 8.8 | 11.3 | 4.0 |
| 129.7 to 132.3 | 0.3 | 2.5 | 4.5 | 10.7 | 12.8 | 4.7 |
| 132.3 to 134.9 | 0.3 | 2.5 | 4.5 | 10.2 | 12.4 | 4.7 |
| 134.9 to 137.5 | 0.2 | 1.1 | 2.2 | 5.0 | 6.5 | 2.3 |
| 137.5 to 140.1 | 0.3 | 1.4 | 2.8 | 6.1 | 8.5 | 3.0 |
| 140.1 to 142.7 | 0.2 | 1.1 | 2.1 | 4.4 | 5.9 | 2.1 |
| 142.7 to 145.3 | 0.6 | 3.0 | 5.7 | 12.9 | 17.4 | 6.2 |
| 145.3 to 147.9 | 0.2 | 1.3 | 2.2 | 5.4 | 6.9 | 2.5 |
| 147.9 to 150.4 | 0.0 | 0.2 | 0.4 | 1.2 | 1.4 | 0.5 |

These are the peaks of the mean spectrum at 20 K. A peak is a bin, 1.30 meV wide, that stands over three combined standard errors above the dip between it and any higher one. The search starts after the first bin that lies wholly above 0.1 THz, and at most the ten highest are listed.

| Energy (meV) | THz | S (fm² per meV and atom) | Standard error of S over ten batches of directions |
| --- | --- | --- | --- |
| 5.8 | 1.41 | 0.1713 | ±0.0042 |
| 20.1 | 4.86 | 0.0542 | ±0.0007 |
| 27.9 | 6.74 | 0.0492 | ±0.0009 |
| 35.7 | 8.62 | 0.0367 | ±0.0004 |
| 44.7 | 10.82 | 0.0334 | ±0.0006 |
| 53.8 | 13.01 | 0.0352 | ±0.0005 |
| 56.4 | 13.64 | 0.0246 | ±0.0003 |
| 69.4 | 16.78 | 0.0147 | ±0.0004 |
| 73.3 | 17.72 | 0.0100 | ±0.0003 |
| 143.3 | 34.65 | 0.0099 | ±0.0002 |

### Ordering F2-1

The phonons are the learned potential's, from a supercell of 2688 atoms. In each of 40 shells of Q, 0.25 1/Å thick, 100 vectors were drawn at random. The table gives S(Q, E) in thousandths of fm² per meV and atom, averaged over ranges of Q in 1/Å. Empty rows are skipped. Below the optical modes the scattering comes from few of the vectors, and is the least sure. Warming fills the low modes, but its thermal factor also weakens every one-phonon line, so the warm spectrum can lie under the cold one at high energies.

| Energy (meV) | 20 K, Q 0 to 2 | 20 K, Q 2 to 4 | 20 K, Q 4 to 6 | 20 K, Q 6 to 8 | 20 K, Q 8 to 10 | 300 K, Q 2 to 10 |
| --- | --- | --- | --- | --- | --- | --- |
| 0.0 to 2.6 | 0.9 | 4.4 | 19.5 | 27.9 | 58.4 | 155.3 |
| 2.6 to 5.2 | 3.4 | 28.5 | 89.2 | 126.0 | 180.4 | 357.2 |
| 5.2 to 7.8 | 5.1 | 42.0 | 130.2 | 205.8 | 300.7 | 403.6 |
| 7.8 to 10.4 | 3.6 | 33.0 | 99.1 | 157.1 | 239.6 | 235.7 |
| 10.4 to 13.0 | 3.1 | 26.8 | 80.5 | 130.7 | 193.4 | 157.7 |
| 13.0 to 15.6 | 2.6 | 21.7 | 61.1 | 97.1 | 154.1 | 103.5 |
| 15.6 to 18.2 | 1.4 | 11.2 | 32.0 | 56.2 | 78.6 | 50.8 |
| 18.2 to 20.8 | 1.3 | 10.6 | 29.8 | 56.3 | 79.9 | 45.8 |
| 20.8 to 23.4 | 1.3 | 10.8 | 32.5 | 48.8 | 80.9 | 41.1 |
| 23.4 to 26.1 | 1.5 | 12.0 | 35.7 | 54.6 | 85.1 | 41.0 |
| 26.1 to 28.7 | 1.5 | 12.7 | 37.5 | 57.6 | 88.8 | 40.9 |
| 28.7 to 31.3 | 1.1 | 10.4 | 27.3 | 41.7 | 62.5 | 27.9 |
| 31.3 to 33.9 | 1.1 | 8.5 | 24.4 | 37.7 | 53.4 | 23.0 |
| 33.9 to 36.5 | 1.2 | 9.1 | 24.2 | 42.5 | 61.8 | 24.3 |
| 36.5 to 39.1 | 0.9 | 7.4 | 20.5 | 33.7 | 51.1 | 19.6 |
| 39.1 to 41.7 | 0.9 | 7.0 | 17.8 | 29.6 | 50.0 | 17.7 |
| 41.7 to 44.3 | 1.6 | 9.5 | 27.3 | 44.0 | 62.9 | 24.1 |
| 44.3 to 46.9 | 1.4 | 8.3 | 22.7 | 38.4 | 55.3 | 20.3 |
| 46.9 to 49.5 | 1.4 | 8.6 | 24.1 | 37.1 | 61.9 | 21.4 |
| 49.5 to 52.1 | 1.1 | 6.9 | 17.4 | 29.2 | 46.9 | 16.2 |
| 52.1 to 54.7 | 1.3 | 6.9 | 20.7 | 33.8 | 55.5 | 18.6 |
| 54.7 to 57.3 | 0.7 | 3.8 | 12.0 | 20.3 | 31.0 | 10.8 |
| 57.3 to 59.9 | 0.8 | 4.4 | 14.0 | 22.8 | 38.5 | 12.9 |
| 59.9 to 62.5 | 0.3 | 1.6 | 5.5 | 9.1 | 13.6 | 4.7 |
| 62.5 to 65.1 | 0.1 | 0.4 | 0.7 | 1.7 | 2.8 | 0.9 |
| 65.1 to 67.7 | 0.5 | 3.0 | 8.4 | 15.8 | 20.5 | 7.7 |
| 67.7 to 70.3 | 0.3 | 1.4 | 4.4 | 8.2 | 11.1 | 4.0 |
| 70.3 to 72.9 | 0.2 | 1.5 | 3.2 | 5.3 | 8.1 | 2.9 |
| 72.9 to 75.5 | 0.2 | 1.2 | 3.8 | 6.1 | 10.2 | 3.3 |
| 75.5 to 78.2 | 0.0 | 0.2 | 0.4 | 1.1 | 1.6 | 0.5 |
| 78.2 to 80.8 | 0.0 | 0.1 | 0.2 | 0.5 | 1.0 | 0.3 |
| 80.8 to 83.4 | 0.5 | 2.9 | 7.8 | 13.5 | 21.9 | 7.2 |
| 83.4 to 86.0 | 0.5 | 2.6 | 6.3 | 11.7 | 17.9 | 6.1 |
| 86.0 to 88.6 | 0.0 | 0.2 | 0.5 | 0.8 | 1.6 | 0.4 |
| 88.6 to 91.2 | 0.3 | 1.7 | 4.5 | 7.5 | 12.1 | 4.0 |
| 91.2 to 93.8 | 0.1 | 0.5 | 1.4 | 2.6 | 3.9 | 1.3 |
| 93.8 to 96.4 | 0.2 | 1.0 | 2.2 | 5.0 | 6.1 | 2.4 |
| 96.4 to 99.0 | 0.1 | 0.7 | 1.7 | 3.7 | 4.9 | 1.8 |
| 99.0 to 101.6 | 0.2 | 1.4 | 2.9 | 6.5 | 8.9 | 3.3 |
| 101.6 to 104.2 | 0.1 | 0.6 | 1.0 | 2.1 | 3.2 | 1.1 |
| 104.2 to 106.8 | 0.0 | 0.0 | 0.0 | 0.1 | 0.1 | 0.0 |
| 106.8 to 109.4 | 0.5 | 3.3 | 7.4 | 13.7 | 19.9 | 6.2 |
| 109.4 to 112.0 | 0.0 | 0.1 | 0.1 | 0.5 | 0.6 | 0.2 |
| 112.0 to 114.6 | 0.1 | 1.2 | 2.1 | 5.1 | 5.8 | 2.5 |
| 114.6 to 117.2 | 0.0 | 0.3 | 0.5 | 1.2 | 1.5 | 0.6 |
| 117.2 to 119.8 | 0.1 | 0.3 | 0.7 | 1.4 | 1.7 | 0.7 |
| 119.8 to 122.4 | 0.3 | 2.0 | 3.9 | 9.4 | 12.1 | 4.4 |
| 122.4 to 125.0 | 0.3 | 2.8 | 5.0 | 10.7 | 13.9 | 5.0 |
| 125.0 to 127.7 | 0.2 | 1.5 | 3.0 | 6.1 | 8.0 | 2.9 |
| 127.7 to 130.3 | 0.0 | 0.4 | 0.8 | 1.5 | 2.0 | 0.7 |
| 130.3 to 132.9 | 0.2 | 0.6 | 1.1 | 2.3 | 3.3 | 1.1 |
| 132.9 to 135.5 | 0.6 | 4.8 | 9.2 | 20.1 | 25.6 | 9.3 |
| 135.5 to 138.1 | 0.1 | 0.5 | 0.8 | 2.1 | 2.4 | 0.9 |
| 138.1 to 140.7 | 0.0 | 0.2 | 0.4 | 1.3 | 1.5 | 0.5 |
| 140.7 to 143.3 | 0.2 | 1.7 | 2.9 | 6.4 | 8.4 | 3.0 |
| 143.3 to 145.9 | 0.7 | 2.8 | 6.0 | 13.3 | 18.3 | 6.3 |
| 145.9 to 148.5 | 0.4 | 2.3 | 4.0 | 9.3 | 12.3 | 4.4 |
| 148.5 to 151.1 | 0.0 | 0.2 | 0.3 | 1.2 | 1.1 | 0.4 |
| 151.1 to 153.7 | 0.0 | 0.1 | 0.1 | 0.1 | 0.1 | 0.1 |

These are the peaks of the mean spectrum at 20 K. A peak is a bin, 1.30 meV wide, that stands over three combined standard errors above the dip between it and any higher one. The search starts after the first bin that lies wholly above 0.1 THz, and at most the ten highest are listed.

| Energy (meV) | THz | S (fm² per meV and atom) | Standard error of S over ten batches of directions |
| --- | --- | --- | --- |
| 5.9 | 1.42 | 0.1894 | ±0.0072 |
| 20.2 | 4.88 | 0.0483 | ±0.0011 |
| 26.7 | 6.46 | 0.0575 | ±0.0012 |
| 34.5 | 8.35 | 0.0354 | ±0.0007 |
| 39.7 | 9.61 | 0.0281 | ±0.0008 |
| 43.6 | 10.55 | 0.0420 | ±0.0009 |
| 47.5 | 11.50 | 0.0345 | ±0.0011 |
| 52.8 | 12.76 | 0.0308 | ±0.0006 |
| 58.0 | 14.02 | 0.0229 | ±0.0007 |
| 134.8 | 32.60 | 0.0248 | ±0.0004 |

### Limits

The bars cover the sampling alone. Incoherent scattering, absorption, scattering by several phonons and the modes' widths are left out, as is which Q and E an instrument can reach. With the force constants interpolated between the supercell's own wave vectors, ordering F2-19 has imaginary modes down to 0.34i THz, which are left out of any sum that meets them. At q = (−1/17, 1/17, −4/17) in the conventional cell's reciprocal axes, interpolation gives 0.34i THz, and a supercell that holds that wave vector gives 0.48 THz. So that mode is an artefact of the interpolation. False softness tends to overstate the atoms' thermal motion, and makes other values that hang on the lowest modes less sure. With the force constants interpolated between the supercell's own wave vectors, ordering F2-123 has imaginary modes down to 0.30i THz, which are left out of any sum that meets them. At q = (−1/17, 1/17, −4/17) in the conventional cell's reciprocal axes, interpolation gives 0.30i THz, and a supercell that holds that wave vector gives 0.48 THz. So that mode is an artefact of the interpolation. With the force constants interpolated between the supercell's own wave vectors, ordering F2-205 has imaginary modes down to 0.07i THz, which are left out of any sum that meets them. At q = (0, 0, 1/8) in the conventional cell's reciprocal axes, interpolation gives 0.07i THz, and a supercell that holds that wave vector gives 0.31 THz. So that mode is an artefact of the interpolation. With the force constants interpolated between the supercell's own wave vectors, ordering F2-1 has imaginary modes down to 0.28i THz, which are left out of any sum that meets them. At q = (0, 1/8, 1/8) in the conventional cell's reciprocal axes, interpolation gives 0.28i THz, and a supercell that holds that wave vector gives 0.36 THz. So that mode is an artefact of the interpolation. No separate long-range electric term is added to the phonons, so the splitting of longitudinal from transverse optical modes is missing at Γ and rough near it.

## Powder patterns and thermal motion of polymorph F2

DFT here is VASP in r²SCAN+rVV10.

The phonons here are calculated in the learned interatomic potential that was used for the structure search.

A powder pattern is how a laboratory would recognise the phase. The lines' places follow from the cell by Bragg's law, λ = 2d sin θ, and their strengths from the structure factor F = Σ f·exp(−2π² g·U·g)·exp(2πi g·r), summed over the atoms. Here g is the reciprocal vector of length 1/d, r an atom's place, U its tensor of mean square displacements, and f its scattering strength. For X-rays f starts at the atomic number and falls with sin θ/λ, and for neutrons it's a fixed length, which doesn't grow with the atomic number. Both come from standard tables for neutral, natural atoms. The wavelength is set to λ = 1.5406 Å (copper Kα₁) throughout.

Polymorph F2 is an ensemble of orderings. Patterns were simulated for ordering F2-19 (P1, 56 atoms), ordering F2-123 (P1, 56 atoms), ordering F2-205 (P1, 56 atoms) and ordering F2-1 (P-1, 28 atoms), which stand for 51%, 25%, 18% and 6% of its weight at 300 K, each for itself and for any uncalculated orderings that are assigned to it. The drawn pattern is their sum with those weights. Each is a periodic ordering, so disorder within a crystal isn't included.

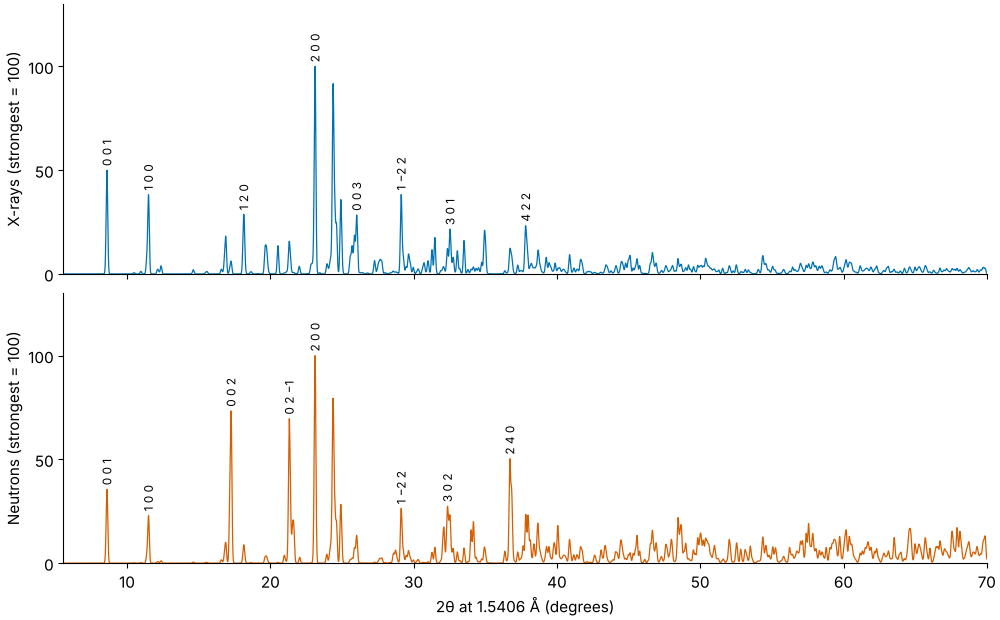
The calculated powder pattern of ordering F2-19, ordering F2-123, ordering F2-205 and ordering F2-1, added by their weights as separate crystallites, for X-rays (top) and neutrons (bottom). Lines are given a full width of 0.12°, and some strong peaks are labelled, in the conventional cell of ordering F2-19, by the reflection that adds the most at their top.

### Ordering F2-19

DFT's static cell, in P1, has a = 9.483, b = 9.751 and c = 11.117 Å, with α = 87.6°, β = 69.2° and γ = 61.0°. The thermal strain comes from the learned potential's phonons in twelve strained cells. To first order it is the elastic compliance times Σ E·γ/V, where E is a mode's energy with its zero-point part, γ its Grüneisen tensor and V the volume. At 300 K that gives 0.55%, 0.57% and 0.48% along a, b and c. The cell then has a = 9.536, b = 9.806 and c = 11.169 Å, with α = 87.8°, β = 68.8° and γ = 61.1°, which is 1.3% larger in volume. The fractional coordinates are left as DFT's.

#### Thermal motion

An atom of mass m has U = Σ E·e·e*/(m·ω²), averaged over the mesh's wave vectors and summed over the branches, where E is a mode's energy with its zero-point part and e the atom's part of its eigenvector. These come from the learned potential's harmonic phonons, on a mesh of 8×6×6. A finite mesh misses a little of the longest waves' motion. At 300 K the distinct sites have the following, in Å², with B = 8π²U for the mean.

| Element and Wyckoff letter | x | y | z | Least U | Middle | Greatest | Mean U | B |
| --- | --- | --- | --- | --- | --- | --- | --- | --- |
| O a | 0.5815 | 0.0431 | 0.9030 | 0.0072 | 0.0128 | 0.0249 | 0.0149 | 1.18 |
| O a | 0.3147 | 0.9699 | 0.8873 | 0.0097 | 0.0207 | 0.0393 | 0.0232 | 1.84 |
| O a | 0.8239 | 0.6992 | 0.4630 | 0.0078 | 0.0136 | 0.0252 | 0.0155 | 1.22 |
| O a | 0.1727 | 0.7972 | 0.5365 | 0.0079 | 0.0160 | 0.0233 | 0.0157 | 1.24 |
| O a | 0.2613 | 0.7837 | 0.7424 | 0.0092 | 0.0098 | 0.0215 | 0.0135 | 1.06 |
| O a | 0.7094 | 0.7014 | 0.7192 | 0.0072 | 0.0106 | 0.0215 | 0.0131 | 1.03 |
| O a | 0.7350 | 0.9436 | 0.6213 | 0.0077 | 0.0114 | 0.0414 | 0.0202 | 1.59 |
| O a | 0.1376 | 0.6053 | 0.7073 | 0.0088 | 0.0125 | 0.0325 | 0.0180 | 1.42 |
| O a | 0.2918 | 0.8021 | 0.2825 | 0.0072 | 0.0120 | 0.0261 | 0.0151 | 1.19 |
| O a | 0.7478 | 0.7039 | 0.2515 | 0.0085 | 0.0107 | 0.0238 | 0.0143 | 1.13 |
| O a | 0.2675 | 0.5577 | 0.3672 | 0.0079 | 0.0117 | 0.0385 | 0.0194 | 1.53 |
| O a | 0.8407 | 0.9003 | 0.2959 | 0.0077 | 0.0118 | 0.0258 | 0.0151 | 1.19 |
| O a | 0.4924 | 0.8902 | 0.6060 | 0.0104 | 0.0139 | 0.0468 | 0.0237 | 1.87 |
| O a | 0.9321 | 0.9139 | 0.7769 | 0.0086 | 0.0136 | 0.0260 | 0.0161 | 1.27 |
| O a | 0.5069 | 0.6084 | 0.3933 | 0.0112 | 0.0136 | 0.0402 | 0.0217 | 1.71 |
| O a | 0.0731 | 0.5931 | 0.2311 | 0.0080 | 0.0144 | 0.0252 | 0.0158 | 1.25 |
| O a | 0.4032 | 0.4659 | 0.1081 | 0.0069 | 0.0118 | 0.0205 | 0.0130 | 1.03 |
| O a | 0.6788 | 0.5274 | 0.1112 | 0.0093 | 0.0221 | 0.0356 | 0.0223 | 1.76 |
| O a | 0.5834 | 0.5438 | 0.8905 | 0.0068 | 0.0115 | 0.0176 | 0.0120 | 0.95 |
| O a | 0.3192 | 0.4653 | 0.8856 | 0.0092 | 0.0199 | 0.0322 | 0.0205 | 1.61 |
| O a | 0.8282 | 0.2061 | 0.4654 | 0.0081 | 0.0183 | 0.0233 | 0.0166 | 1.31 |
| O a | 0.1776 | 0.2967 | 0.5342 | 0.0075 | 0.0150 | 0.0226 | 0.0150 | 1.19 |
| O a | 0.2339 | 0.2944 | 0.7536 | 0.0081 | 0.0106 | 0.0235 | 0.0141 | 1.11 |
| O a | 0.7197 | 0.2115 | 0.7214 | 0.0080 | 0.0118 | 0.0311 | 0.0170 | 1.34 |
| O a | 0.7035 | 0.4635 | 0.6308 | 0.0083 | 0.0103 | 0.0319 | 0.0168 | 1.33 |
| O a | 0.1318 | 0.1057 | 0.7075 | 0.0078 | 0.0103 | 0.0253 | 0.0144 | 1.14 |
| O a | 0.2752 | 0.3105 | 0.2808 | 0.0074 | 0.0118 | 0.0222 | 0.0138 | 1.09 |
| O a | 0.7589 | 0.1903 | 0.2541 | 0.0078 | 0.0107 | 0.0210 | 0.0132 | 1.04 |
| O a | 0.2792 | 0.0550 | 0.3672 | 0.0076 | 0.0114 | 0.0314 | 0.0168 | 1.33 |
| O a | 0.8668 | 0.3848 | 0.2838 | 0.0082 | 0.0112 | 0.0299 | 0.0165 | 1.30 |
| O a | 0.4928 | 0.3678 | 0.6061 | 0.0116 | 0.0148 | 0.0377 | 0.0214 | 1.69 |
| O a | 0.9127 | 0.4137 | 0.7589 | 0.0074 | 0.0155 | 0.0242 | 0.0157 | 1.24 |
| O a | 0.5097 | 0.1277 | 0.3809 | 0.0100 | 0.0164 | 0.0297 | 0.0187 | 1.48 |
| O a | 0.0824 | 0.0784 | 0.2355 | 0.0072 | 0.0152 | 0.0235 | 0.0153 | 1.21 |
| O a | 0.4112 | 0.9610 | 0.1103 | 0.0068 | 0.0120 | 0.0205 | 0.0131 | 1.03 |
| O a | 0.6840 | 0.0279 | 0.1262 | 0.0088 | 0.0204 | 0.0300 | 0.0198 | 1.56 |
| Si a | 0.8709 | 0.7239 | 0.3121 | 0.0069 | 0.0084 | 0.0092 | 0.0082 | 0.65 |
| Si a | 0.3109 | 0.6914 | 0.3953 | 0.0074 | 0.0078 | 0.0109 | 0.0087 | 0.69 |
| Si a | 0.1267 | 0.7750 | 0.6880 | 0.0075 | 0.0088 | 0.0102 | 0.0088 | 0.69 |
| Si a | 0.6884 | 0.8081 | 0.6034 | 0.0071 | 0.0078 | 0.0102 | 0.0084 | 0.66 |
| Si a | 0.2578 | 0.4797 | 0.2468 | 0.0064 | 0.0084 | 0.0095 | 0.0081 | 0.64 |
| Si a | 0.8818 | 0.2149 | 0.3115 | 0.0068 | 0.0083 | 0.0097 | 0.0083 | 0.65 |
| Si a | 0.3127 | 0.1975 | 0.3907 | 0.0070 | 0.0076 | 0.0101 | 0.0082 | 0.65 |
| Si a | 0.1146 | 0.2779 | 0.6861 | 0.0069 | 0.0082 | 0.0087 | 0.0079 | 0.63 |
| Si a | 0.6840 | 0.3126 | 0.6046 | 0.0072 | 0.0085 | 0.0120 | 0.0092 | 0.73 |
| Si a | 0.7250 | 0.5318 | 0.7499 | 0.0063 | 0.0079 | 0.0095 | 0.0079 | 0.62 |
| Si a | 0.6981 | 0.0580 | 0.2599 | 0.0069 | 0.0086 | 0.0129 | 0.0095 | 0.75 |
| Si a | 0.2690 | 0.9727 | 0.2497 | 0.0064 | 0.0081 | 0.0086 | 0.0077 | 0.61 |
| Ge a | 0.2992 | 0.9447 | 0.7420 | 0.0074 | 0.0088 | 0.0137 | 0.0100 | 0.79 |
| Ge a | 0.7368 | 0.0297 | 0.7543 | 0.0065 | 0.0087 | 0.0100 | 0.0084 | 0.66 |
| Ge a | 0.6991 | 0.5504 | 0.2547 | 0.0075 | 0.0090 | 0.0137 | 0.0101 | 0.80 |
| Ge a | 0.2970 | 0.4389 | 0.7435 | 0.0072 | 0.0094 | 0.0139 | 0.0102 | 0.80 |
| Sn a | 0.2988 | 0.1490 | 0.9936 | 0.0102 | 0.0117 | 0.0145 | 0.0121 | 0.96 |
| Sn a | 0.6860 | 0.3525 | 0.0077 | 0.0102 | 0.0109 | 0.0144 | 0.0118 | 0.93 |
| Sn a | 0.3002 | 0.6514 | 0.9860 | 0.0099 | 0.0111 | 0.0144 | 0.0118 | 0.93 |
| Sn a | 0.6947 | 0.8541 | 0.0183 | 0.0099 | 0.0118 | 0.0137 | 0.0118 | 0.93 |

| T (K) | Mean U of O | Mean U of Si | Mean U of Ge | Mean U of Sn |
| --- | --- | --- | --- | --- |
| 0 | 0.0040 | 0.0019 | 0.0016 | 0.0017 |
| 100 | 0.0070 | 0.0035 | 0.0036 | 0.0042 |
| 200 | 0.0117 | 0.0059 | 0.0066 | 0.0080 |
| 300 | 0.0167 | 0.0084 | 0.0097 | 0.0119 |
| 400 | 0.0218 | 0.0110 | 0.0128 | 0.0158 |
| 600 | 0.0323 | 0.0162 | 0.0191 | 0.0236 |
| 900 | 0.0481 | 0.0241 | 0.0285 | 0.0354 |

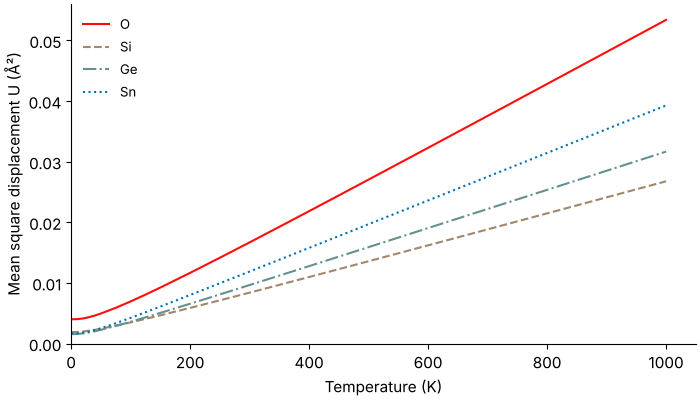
The harmonic mean square displacement along one direction in ordering F2-19, averaged over directions and over each element's atoms. What remains at 0 K is zero-point motion.

#### The strongest X-ray line, worked through

For 2 0 0, d = 3.8401 Å, so 2θ = 23.14° and sin θ/λ = 0.1302 per Å. Each element's sum is over its atoms in the calculated cell of 56, and holds their phases and thermal factors.

| Element | f (electrons) | Sum, real part | Imaginary part |
| --- | --- | --- | --- |
| O | 6.80 | −8.567 | 0.187 |
| Si | 11.28 | −6.305 | 0.602 |
| Ge | 28.31 | −3.386 | −0.369 |
| Sn | 44.52 | −3.041 | 0.193 |

Adding f times each sum gives |F| = 360.7 electrons. The line's strength is |F|² times the number of equivalent reflections, 2, times the Lorentz and polarisation factor (1 + cos²2θ)/(sin²θ·cos θ) = 46.8. Neutrons have the same form without the factor 1 + cos²2θ.

#### Lines

From 2θ = 3.1° to 70°, 291 distinct reflections reach 1% of the strongest for X-rays or for neutrons. These are the 150 strongest. Reflections that overlap are listed apart.

| h k l | d (Å) | 2θ (°) | Equivalents | X-ray F (electrons) | X-ray strength (strongest = 100) | Neutron F (fm) | Neutron strength (strongest = 100) |
| --- | --- | --- | --- | --- | --- | --- | --- |
| 0 0 1 | 10.2684 | 8.60 | 2 | 94.8 | 52.0 | 25.5 | 30.4 |
| 1 0 0 | 7.6803 | 11.51 | 2 | 106.0 | 36.1 | 28.7 | 21.5 |
| 1 0 −1 | 5.2435 | 16.90 | 2 | 124.7 | 22.9 | 32.2 | 12.8 |
| 0 0 2 | 5.1342 | 17.26 | 2 | 74.3 | 7.8 | 86.5 | 88.2 |
| 1 2 0 | 4.8920 | 18.12 | 2 | 143.0 | 26.1 | 27.8 | 8.3 |
| 1 2 1 | 4.5184 | 19.63 | 2 | 129.3 | 18.1 | 21.5 | 4.2 |
| 1 2 −1 | 4.3211 | 20.54 | 2 | 125.1 | 15.4 | 6.7 | 0.4 |
| 0 2 0 | 4.2325 | 20.97 | 2 | 28.1 | 0.7 | 25.9 | 5.4 |
| 2 0 1 | 4.1729 | 21.28 | 2 | 66.1 | 4.0 | 35.2 | 9.7 |
| 0 2 −1 | 4.1646 | 21.32 | 2 | 129.0 | 15.2 | 92.4 | 66.7 |
| 2 2 1 | 4.1198 | 21.55 | 2 | 26.8 | 0.6 | 56.9 | 24.7 |
| 2 0 2 | 3.8922 | 22.83 | 2 | 80.6 | 5.1 | 4.2 | 0.1 |
| 2 0 0 | 3.8401 | 23.14 | 2 | 360.7 | 100.0 | 122.5 | 100.0 |
| 1 0 3 | 3.7137 | 23.94 | 2 | 90.0 | 5.8 | 29.1 | 5.3 |
| 1 0 −2 | 3.6574 | 24.32 | 2 | 134.5 | 12.5 | 60.1 | 21.9 |
| 1 2 2 | 3.6479 | 24.38 | 2 | 245.7 | 41.6 | 67.9 | 27.8 |
| 2 2 2 | 3.6479 | 24.38 | 2 | 354.8 | 86.8 | 115.3 | 80.0 |
| 0 2 −2 | 3.5700 | 24.92 | 2 | 239.1 | 37.6 | 72.2 | 30.1 |
| 2 2 −1 | 3.4635 | 25.70 | 2 | 154.8 | 14.8 | 21.0 | 2.4 |
| 1 2 −2 | 3.4442 | 25.85 | 2 | 143.9 | 12.6 | 25.1 | 3.4 |
| 0 0 3 | 3.4228 | 26.01 | 2 | 244.8 | 36.1 | 57.7 | 17.7 |
| 2 0 3 | 3.2692 | 27.26 | 2 | 115.1 | 7.2 | 10.7 | 0.6 |
| 1 −2 1 | 3.2331 | 27.57 | 2 | 113.0 | 6.8 | 18.9 | 1.7 |
| 2 0 −1 | 3.2081 | 27.79 | 2 | 122.7 | 7.9 | 26.4 | 3.3 |
| 1 −2 0 | 3.1044 | 28.73 | 2 | 34.2 | 0.6 | 41.6 | 7.6 |
| 1 −2 2 | 3.0637 | 29.12 | 2 | 309.9 | 45.4 | 85.9 | 31.7 |
| 3 2 2 | 3.0281 | 29.47 | 2 | 94.0 | 4.1 | 33.0 | 4.6 |
| 2 2 3 | 3.0104 | 29.65 | 2 | 152.0 | 10.5 | 33.6 | 4.7 |
| 0 2 −3 | 2.9082 | 30.72 | 2 | 112.5 | 5.3 | 5.7 | 0.1 |
| 1 2 3 | 2.8834 | 30.99 | 2 | 142.4 | 8.4 | 14.9 | 0.8 |
| 2 2 −2 | 2.8394 | 31.48 | 2 | 256.9 | 26.4 | 54.8 | 11.1 |
| 1 0 4 | 2.7846 | 32.12 | 2 | 101.3 | 3.9 | 81.5 | 23.7 |
| −1 2 1 | 2.7647 | 32.36 | 2 | 158.7 | 9.5 | 24.2 | 2.1 |
| 3 0 2 | 2.7639 | 32.37 | 2 | 48.4 | 0.9 | 92.6 | 30.2 |
| 3 0 1 | 2.7497 | 32.54 | 2 | 179.2 | 12.0 | 59.3 | 12.3 |
| 1 2 −3 | 2.7317 | 32.76 | 2 | 163.3 | 9.8 | 55.9 | 10.7 |
| 1 −2 3 | 2.7079 | 33.05 | 2 | 169.4 | 10.3 | 38.3 | 5.0 |
| 2 0 4 | 2.6718 | 33.51 | 2 | 231.7 | 18.8 | 51.5 | 8.7 |
| 2 0 −2 | 2.6217 | 34.17 | 2 | 109.4 | 4.0 | 96.2 | 29.5 |
| 3 2 −1 | 2.6076 | 34.36 | 2 | 102.4 | 3.5 | 36.7 | 4.2 |
| 3 0 3 | 2.5948 | 34.54 | 2 | 115.5 | 4.4 | 17.1 | 0.9 |
| 0 0 4 | 2.5671 | 34.92 | 2 | 252.0 | 20.3 | 55.6 | 9.4 |
| 3 0 0 | 2.5601 | 35.02 | 2 | 209.7 | 14.0 | 36.0 | 3.9 |
| 0 2 3 | 2.4684 | 36.37 | 2 | 64.1 | 1.2 | 44.5 | 5.6 |
| 2 4 0 | 2.4460 | 36.71 | 2 | 215.3 | 13.3 | 160.2 | 71.6 |
| 2 −2 1 | 2.4428 | 36.76 | 2 | 139.8 | 5.6 | 32.7 | 3.0 |
| 2 4 1 | 2.4109 | 37.27 | 2 | 148.5 | 6.1 | 54.2 | 8.0 |
| −1 2 2 | 2.3778 | 37.80 | 2 | 191.5 | 9.8 | 24.1 | 1.5 |
| 4 2 2 | 2.3778 | 37.80 | 2 | 251.8 | 17.0 | 4.0 | 0.0 |
| 0 2 −4 | 2.3770 | 37.82 | 2 | 70.1 | 1.3 | 99.9 | 26.4 |
| 1 4 0 | 2.3685 | 37.96 | 2 | 173.8 | 8.0 | 21.0 | 1.2 |
| 3 2 4 | 2.3665 | 37.99 | 2 | 34.3 | 0.3 | 113.3 | 33.7 |
| 1 2 4 | 2.3288 | 38.63 | 2 | 44.7 | 0.5 | 63.5 | 10.3 |
| 3 4 1 | 2.3256 | 38.69 | 2 | 187.6 | 9.0 | 73.3 | 13.6 |
| 3 0 4 | 2.3243 | 38.71 | 2 | 154.0 | 6.1 | 30.7 | 2.4 |
| 3 4 0 | 2.2946 | 39.23 | 2 | 159.1 | 6.3 | 36.9 | 3.4 |
| 3 0 −1 | 2.2830 | 39.44 | 2 | 144.0 | 5.1 | 65.6 | 10.5 |
| 2 4 2 | 2.2592 | 39.87 | 2 | 173.2 | 7.2 | 54.3 | 7.1 |
| 3 2 −2 | 2.2491 | 40.06 | 2 | 47.5 | 0.5 | 101.3 | 24.5 |
| 1 4 −2 | 2.2061 | 40.87 | 2 | 114.8 | 3.0 | 67.0 | 10.3 |
| 2 0 5 | 2.2056 | 40.88 | 2 | 161.7 | 5.9 | 12.7 | 0.4 |
| 1 0 −4 | 2.1904 | 41.18 | 2 | 78.8 | 1.4 | 48.6 | 5.4 |
| 2 0 −3 | 2.1679 | 41.63 | 2 | 173.9 | 6.6 | 60.7 | 8.2 |
| 2 4 −2 | 2.1605 | 41.77 | 2 | 138.2 | 4.1 | 50.4 | 5.6 |
| 2 −2 4 | 2.0975 | 43.09 | 2 | 32.5 | 0.2 | 49.1 | 5.0 |
| 4 0 2 | 2.0865 | 43.33 | 2 | 74.9 | 1.1 | 58.4 | 7.1 |
| −1 2 3 | 2.0334 | 44.52 | 2 | 150.8 | 4.2 | 70.8 | 9.9 |
| 4 2 −1 | 2.0216 | 44.80 | 2 | 197.8 | 7.2 | 41.1 | 3.3 |
| 4 4 0 | 2.0136 | 44.98 | 2 | 170.8 | 5.3 | 45.4 | 4.0 |
| 3 0 −2 | 1.9995 | 45.32 | 2 | 141.4 | 3.6 | 60.0 | 6.9 |
| 1 −2 5 | 1.9883 | 45.59 | 2 | 244.6 | 10.6 | 102.5 | 19.9 |
| 0 4 −3 | 1.9508 | 46.51 | 2 | 169.3 | 4.8 | 68.8 | 8.7 |
| 4 0 4 | 1.9461 | 46.63 | 2 | 169.7 | 4.8 | 58.9 | 6.3 |
| 3 −2 2 | 1.9448 | 46.67 | 2 | 251.5 | 10.6 | 96.1 | 16.8 |
| 1 2 5 | 1.9336 | 46.95 | 2 | 146.9 | 3.6 | 60.9 | 6.7 |
| 3 −2 3 | 1.9091 | 47.59 | 2 | 185.5 | 5.5 | 88.4 | 13.8 |
| −2 2 2 | 1.8946 | 47.98 | 2 | 104.4 | 1.7 | 63.2 | 7.0 |
| 3 4 4 | 1.8777 | 48.44 | 2 | 247.3 | 9.4 | 110.2 | 20.8 |
| 5 2 3 | 1.8765 | 48.47 | 2 | 105.1 | 1.7 | 92.2 | 14.5 |
| 2 −2 5 | 1.8727 | 48.58 | 2 | 74.3 | 0.8 | 68.2 | 7.9 |
| 1 −4 1 | 1.8684 | 48.70 | 2 | 129.2 | 2.5 | 94.2 | 15.0 |
| 0 4 2 | 1.8512 | 49.18 | 2 | 197.8 | 5.8 | 32.6 | 1.8 |
| 2 0 −4 | 1.8287 | 49.82 | 2 | 212.5 | 6.5 | 103.7 | 17.5 |
| 4 4 4 | 1.8239 | 49.96 | 2 | 107.1 | 1.6 | 61.5 | 6.1 |
| 3 −2 0 | 1.8216 | 50.03 | 2 | 36.8 | 0.2 | 71.8 | 8.4 |
| 3 −2 4 | 1.8157 | 50.20 | 2 | 18.3 | 0.0 | 67.6 | 7.4 |
| 1 0 −5 | 1.8145 | 50.24 | 2 | 157.3 | 3.5 | 64.5 | 6.7 |
| 4 2 −2 | 1.8100 | 50.37 | 2 | 256.8 | 9.3 | 95.7 | 14.7 |
| 5 4 2 | 1.8066 | 50.48 | 2 | 180.6 | 4.6 | 79.1 | 10.0 |
| 1 −4 3 | 1.7906 | 50.96 | 2 | 35.5 | 0.2 | 51.9 | 4.2 |
| 5 4 1 | 1.7893 | 51.00 | 2 | 140.4 | 2.7 | 63.7 | 6.4 |
| 3 2 6 | 1.7570 | 52.01 | 2 | 163.3 | 3.5 | 100.5 | 15.3 |
| 2 2 6 | 1.7414 | 52.51 | 2 | 183.2 | 4.3 | 59.9 | 5.4 |
| 4 4 −2 | 1.7318 | 52.82 | 2 | 74.5 | 0.7 | 77.9 | 9.0 |
| −1 4 1 | 1.7228 | 53.12 | 2 | 39.7 | 0.2 | 61.3 | 5.5 |
| 0 0 6 | 1.7114 | 53.50 | 2 | 43.9 | 0.2 | 92.1 | 12.3 |
| 5 2 5 | 1.6863 | 54.36 | 2 | 19.0 | 0.0 | 56.4 | 4.5 |
| 4 2 6 | 1.6855 | 54.39 | 2 | 207.3 | 5.1 | 77.9 | 8.6 |
| 3 4 5 | 1.6796 | 54.60 | 2 | 153.8 | 2.8 | 63.4 | 5.6 |
| 2 2 −5 | 1.6670 | 55.04 | 2 | 174.2 | 3.5 | 66.5 | 6.1 |
| 5 0 3 | 1.6663 | 55.07 | 2 | 146.7 | 2.5 | 68.1 | 6.4 |
| 5 0 2 | 1.6611 | 55.26 | 2 | 22.8 | 0.1 | 69.1 | 6.6 |
| 1 2 6 | 1.6451 | 55.84 | 2 | 162.6 | 2.9 | 57.2 | 4.4 |
| 4 0 6 | 1.6346 | 56.23 | 2 | 78.8 | 0.7 | 81.6 | 8.9 |
| 5 0 4 | 1.6289 | 56.44 | 2 | 208.9 | 4.7 | 59.2 | 4.7 |
| 5 4 −1 | 1.6199 | 56.79 | 2 | 51.7 | 0.3 | 59.8 | 4.7 |
| 0 4 −5 | 1.6139 | 57.02 | 2 | 86.4 | 0.8 | 70.3 | 6.5 |
| 1 4 −5 | 1.6042 | 57.39 | 2 | 165.5 | 2.9 | 65.0 | 5.5 |
| 4 0 −2 | 1.6040 | 57.40 | 2 | 106.6 | 1.2 | 101.6 | 13.4 |
| 2 6 −1 | 1.5999 | 57.56 | 2 | 243.2 | 6.2 | 143.4 | 26.6 |
| 4 −2 3 | 1.5927 | 57.85 | 2 | 130.8 | 1.8 | 61.7 | 4.9 |
| 4 6 1 | 1.5922 | 57.87 | 2 | 136.0 | 1.9 | 76.0 | 7.4 |
| 5 4 5 | 1.5763 | 58.51 | 2 | 164.3 | 2.7 | 61.6 | 4.8 |
| 4 6 2 | 1.5692 | 58.80 | 2 | 30.9 | 0.1 | 86.8 | 9.4 |
| 6 4 2 | 1.5598 | 59.19 | 2 | 70.7 | 0.5 | 71.4 | 6.3 |
| −3 2 2 | 1.5538 | 59.44 | 2 | 195.5 | 3.7 | 68.7 | 5.8 |
| 1 0 −6 | 1.5467 | 59.74 | 2 | 56.9 | 0.3 | 93.5 | 10.7 |
| 1 6 −1 | 1.5378 | 60.12 | 2 | 136.1 | 1.7 | 72.0 | 6.3 |
| 5 0 0 | 1.5361 | 60.20 | 2 | 286.0 | 7.7 | 133.8 | 21.6 |
| 1 6 0 | 1.5315 | 60.40 | 2 | 152.3 | 2.2 | 90.2 | 9.8 |
| −1 2 5 | 1.5272 | 60.58 | 2 | 200.7 | 3.7 | 91.9 | 10.1 |
| 6 4 4 | 1.5141 | 61.16 | 2 | 201.6 | 3.7 | 66.9 | 5.3 |
| 1 6 −2 | 1.5105 | 61.32 | 2 | 129.2 | 1.5 | 81.3 | 7.8 |
| 0 2 6 | 1.5022 | 61.70 | 2 | 106.1 | 1.0 | 93.7 | 10.2 |
| 5 6 2 | 1.4976 | 61.91 | 2 | 200.1 | 3.5 | 72.8 | 6.1 |
| 4 −2 5 | 1.4887 | 62.32 | 2 | 147.4 | 1.9 | 81.5 | 7.6 |
| 0 2 −7 | 1.4633 | 63.53 | 2 | 161.5 | 2.2 | 97.0 | 10.5 |
| 5 0 6 | 1.4630 | 63.54 | 2 | 32.4 | 0.1 | 85.7 | 8.2 |
| 4 6 −2 | 1.4535 | 64.00 | 2 | 38.6 | 0.1 | 63.6 | 4.5 |
| 2 4 6 | 1.4417 | 64.59 | 2 | 146.8 | 1.7 | 84.1 | 7.7 |
| 3 6 −3 | 1.4404 | 64.66 | 2 | 158.8 | 2.0 | 116.2 | 14.7 |
| 5 0 −1 | 1.4389 | 64.73 | 2 | 6.8 | 0.0 | 73.0 | 5.8 |
| 4 6 4 | 1.4339 | 64.98 | 2 | 235.4 | 4.4 | 106.8 | 12.3 |
| 0 6 −1 | 1.4301 | 65.18 | 2 | 162.0 | 2.1 | 71.2 | 5.4 |
| 4 4 −4 | 1.4197 | 65.72 | 2 | 194.8 | 2.9 | 105.1 | 11.7 |
| 3 6 4 | 1.4137 | 66.03 | 2 | 126.8 | 1.2 | 102.5 | 11.1 |
| 5 6 4 | 1.4055 | 66.47 | 2 | 52.4 | 0.2 | 94.2 | 9.3 |
| −4 2 1 | 1.4032 | 66.59 | 2 | 12.0 | 0.0 | 83.9 | 7.3 |
| 3 −4 2 | 1.4009 | 66.71 | 2 | 124.2 | 1.2 | 69.5 | 5.0 |
| 6 2 6 | 1.4005 | 66.74 | 2 | 168.6 | 2.1 | 87.3 | 7.9 |
| 2 0 8 | 1.3923 | 67.18 | 2 | 210.7 | 3.3 | 75.1 | 5.8 |
| 3 0 8 | 1.3852 | 67.57 | 2 | 176.0 | 2.3 | 130.7 | 17.5 |
| 6 0 4 | 1.3819 | 67.75 | 2 | 78.2 | 0.4 | 71.8 | 5.3 |
| 1 6 −4 | 1.3787 | 67.93 | 2 | 174.0 | 2.2 | 117.1 | 13.9 |
| 2 0 −6 | 1.3756 | 68.11 | 2 | 72.6 | 0.4 | 80.3 | 6.5 |
| 6 6 3 | 1.3733 | 68.24 | 2 | 107.1 | 0.8 | 90.8 | 8.3 |
| 2 4 −6 | 1.3659 | 68.66 | 2 | 119.3 | 1.0 | 81.9 | 6.7 |
| 6 4 6 | 1.3643 | 68.75 | 2 | 104.7 | 0.8 | 89.1 | 7.9 |
| −1 2 6 | 1.3476 | 69.73 | 2 | 148.9 | 1.5 | 72.1 | 5.1 |
| 5 6 −2 | 1.3450 | 69.88 | 2 | 139.0 | 1.3 | 84.1 | 6.9 |

### Ordering F2-123

DFT's static cell, in P1, has a = 9.475, b = 9.728 and c = 11.141 Å, with α = 88.0°, β = 69.6° and γ = 61.0°. The thermal strain comes from the learned potential's phonons in twelve strained cells. To first order it is the elastic compliance times Σ E·γ/V, where E is a mode's energy with its zero-point part, γ its Grüneisen tensor and V the volume. At 300 K that gives 0.48%, 0.48% and 0.42% along a, b and c. The cell then has a = 9.520, b = 9.775 and c = 11.187 Å, with α = 88.2°, β = 69.4° and γ = 61.1°, which is 1.2% larger in volume. The fractional coordinates are left as DFT's.

#### Thermal motion

An atom of mass m has U = Σ E·e·e*/(m·ω²), averaged over the mesh's wave vectors and summed over the branches, where E is a mode's energy with its zero-point part and e the atom's part of its eigenvector. These come from the learned potential's harmonic phonons, on a mesh of 8×6×6. A finite mesh misses a little of the longest waves' motion. At 300 K the distinct sites have the following, in Å², with B = 8π²U for the mean.

| Element and Wyckoff letter | x | y | z | Least U | Middle | Greatest | Mean U | B |
| --- | --- | --- | --- | --- | --- | --- | --- | --- |
| Sn a | 0.3046 | 0.1444 | 0.9900 | 0.0101 | 0.0108 | 0.0135 | 0.0115 | 0.90 |
| Sn a | 0.6926 | 0.3442 | 0.0037 | 0.0105 | 0.0111 | 0.0143 | 0.0119 | 0.94 |
| Ge a | 0.8536 | 0.7301 | 0.3145 | 0.0075 | 0.0083 | 0.0101 | 0.0086 | 0.68 |
| Si a | 0.2932 | 0.6967 | 0.3974 | 0.0071 | 0.0080 | 0.0100 | 0.0084 | 0.66 |
| Si a | 0.1360 | 0.7782 | 0.6879 | 0.0071 | 0.0081 | 0.0102 | 0.0085 | 0.67 |
| Si a | 0.6925 | 0.8009 | 0.6097 | 0.0071 | 0.0076 | 0.0099 | 0.0082 | 0.65 |
| Si a | 0.3106 | 0.9439 | 0.7391 | 0.0070 | 0.0086 | 0.0131 | 0.0096 | 0.76 |
| Ge a | 0.7432 | 0.0240 | 0.7567 | 0.0064 | 0.0082 | 0.0095 | 0.0080 | 0.63 |
| Ge a | 0.6833 | 0.5529 | 0.2561 | 0.0073 | 0.0088 | 0.0134 | 0.0098 | 0.78 |
| Ge a | 0.2457 | 0.4782 | 0.2424 | 0.0065 | 0.0087 | 0.0097 | 0.0083 | 0.65 |
| O a | 0.5864 | 0.0425 | 0.9053 | 0.0072 | 0.0120 | 0.0221 | 0.0138 | 1.09 |
| O a | 0.3284 | 0.9715 | 0.8716 | 0.0085 | 0.0231 | 0.0336 | 0.0218 | 1.72 |
| O a | 0.8266 | 0.6866 | 0.4708 | 0.0079 | 0.0122 | 0.0230 | 0.0144 | 1.14 |
| O a | 0.1699 | 0.8067 | 0.5388 | 0.0078 | 0.0140 | 0.0235 | 0.0151 | 1.19 |
| O a | 0.2623 | 0.8031 | 0.7415 | 0.0080 | 0.0101 | 0.0213 | 0.0132 | 1.04 |
| O a | 0.7200 | 0.6942 | 0.7240 | 0.0072 | 0.0101 | 0.0209 | 0.0127 | 1.01 |
| O a | 0.7368 | 0.9391 | 0.6250 | 0.0073 | 0.0112 | 0.0363 | 0.0183 | 1.44 |
| O a | 0.1706 | 0.5999 | 0.6999 | 0.0078 | 0.0143 | 0.0323 | 0.0181 | 1.43 |
| O a | 0.2808 | 0.8042 | 0.2825 | 0.0071 | 0.0109 | 0.0213 | 0.0131 | 1.03 |
| O a | 0.7017 | 0.7257 | 0.2613 | 0.0091 | 0.0093 | 0.0232 | 0.0138 | 1.09 |
| O a | 0.2254 | 0.5771 | 0.3805 | 0.0076 | 0.0115 | 0.0317 | 0.0169 | 1.34 |
| O a | 0.8316 | 0.9177 | 0.3053 | 0.0087 | 0.0130 | 0.0342 | 0.0186 | 1.47 |
| O a | 0.4949 | 0.8825 | 0.6159 | 0.0100 | 0.0150 | 0.0389 | 0.0213 | 1.68 |
| O a | 0.9370 | 0.9038 | 0.7806 | 0.0089 | 0.0130 | 0.0287 | 0.0169 | 1.33 |
| O a | 0.4925 | 0.5944 | 0.3887 | 0.0102 | 0.0133 | 0.0430 | 0.0222 | 1.75 |
| O a | 0.0601 | 0.5898 | 0.2047 | 0.0095 | 0.0107 | 0.0262 | 0.0155 | 1.22 |
| O a | 0.4094 | 0.4619 | 0.0993 | 0.0071 | 0.0129 | 0.0245 | 0.0149 | 1.17 |
| O a | 0.6828 | 0.5217 | 0.1065 | 0.0096 | 0.0209 | 0.0420 | 0.0241 | 1.91 |
| Sn a | 0.3054 | 0.6482 | 0.9799 | 0.0098 | 0.0114 | 0.0140 | 0.0117 | 0.93 |
| Sn a | 0.6940 | 0.8541 | 0.0238 | 0.0096 | 0.0108 | 0.0134 | 0.0113 | 0.89 |
| Si a | 0.8791 | 0.2235 | 0.3133 | 0.0065 | 0.0076 | 0.0090 | 0.0077 | 0.61 |
| Si a | 0.3087 | 0.1949 | 0.3928 | 0.0071 | 0.0080 | 0.0117 | 0.0089 | 0.70 |
| Si a | 0.1229 | 0.2780 | 0.6871 | 0.0065 | 0.0077 | 0.0090 | 0.0077 | 0.61 |
| Si a | 0.6890 | 0.3077 | 0.6073 | 0.0069 | 0.0080 | 0.0114 | 0.0088 | 0.69 |
| Si a | 0.3059 | 0.4403 | 0.7383 | 0.0066 | 0.0098 | 0.0129 | 0.0098 | 0.77 |
| Si a | 0.7324 | 0.5248 | 0.7519 | 0.0063 | 0.0077 | 0.0085 | 0.0075 | 0.59 |
| Si a | 0.6904 | 0.0708 | 0.2641 | 0.0066 | 0.0096 | 0.0131 | 0.0098 | 0.77 |
| Si a | 0.2686 | 0.9722 | 0.2496 | 0.0063 | 0.0076 | 0.0084 | 0.0074 | 0.59 |
| O a | 0.5890 | 0.5367 | 0.8896 | 0.0067 | 0.0110 | 0.0176 | 0.0118 | 0.93 |
| O a | 0.3221 | 0.4706 | 0.8711 | 0.0084 | 0.0213 | 0.0296 | 0.0198 | 1.56 |
| O a | 0.8256 | 0.2075 | 0.4650 | 0.0077 | 0.0160 | 0.0214 | 0.0150 | 1.19 |
| O a | 0.1705 | 0.2934 | 0.5353 | 0.0078 | 0.0161 | 0.0224 | 0.0154 | 1.22 |
| O a | 0.2370 | 0.3142 | 0.7469 | 0.0073 | 0.0120 | 0.0228 | 0.0140 | 1.11 |
| O a | 0.7368 | 0.2013 | 0.7184 | 0.0076 | 0.0114 | 0.0286 | 0.0159 | 1.25 |
| O a | 0.7097 | 0.4590 | 0.6321 | 0.0078 | 0.0098 | 0.0286 | 0.0154 | 1.21 |
| O a | 0.1600 | 0.1005 | 0.7094 | 0.0070 | 0.0116 | 0.0263 | 0.0150 | 1.18 |
| O a | 0.2602 | 0.2985 | 0.2806 | 0.0081 | 0.0123 | 0.0328 | 0.0177 | 1.40 |
| O a | 0.7577 | 0.1994 | 0.2523 | 0.0073 | 0.0111 | 0.0204 | 0.0129 | 1.02 |
| O a | 0.2933 | 0.0408 | 0.3668 | 0.0078 | 0.0104 | 0.0269 | 0.0151 | 1.19 |
| O a | 0.8553 | 0.3980 | 0.2907 | 0.0075 | 0.0095 | 0.0257 | 0.0142 | 1.12 |
| O a | 0.4946 | 0.3626 | 0.6179 | 0.0109 | 0.0163 | 0.0335 | 0.0202 | 1.60 |
| O a | 0.9181 | 0.4038 | 0.7635 | 0.0070 | 0.0146 | 0.0235 | 0.0150 | 1.19 |
| O a | 0.5012 | 0.1463 | 0.3842 | 0.0104 | 0.0163 | 0.0360 | 0.0209 | 1.65 |
| O a | 0.0815 | 0.0901 | 0.2386 | 0.0068 | 0.0149 | 0.0211 | 0.0143 | 1.13 |
| O a | 0.4101 | 0.9563 | 0.1089 | 0.0067 | 0.0110 | 0.0169 | 0.0116 | 0.91 |
| O a | 0.6749 | 0.0341 | 0.1327 | 0.0084 | 0.0198 | 0.0299 | 0.0194 | 1.53 |

| T (K) | Mean U of Sn | Mean U of Ge | Mean U of Si | Mean U of O |
| --- | --- | --- | --- | --- |
| 0 | 0.0017 | 0.0015 | 0.0019 | 0.0040 |
| 100 | 0.0042 | 0.0033 | 0.0035 | 0.0068 |
| 200 | 0.0078 | 0.0059 | 0.0060 | 0.0114 |
| 300 | 0.0116 | 0.0087 | 0.0085 | 0.0163 |
| 400 | 0.0154 | 0.0115 | 0.0111 | 0.0214 |
| 600 | 0.0230 | 0.0171 | 0.0164 | 0.0316 |
| 900 | 0.0345 | 0.0256 | 0.0244 | 0.0470 |

#### The strongest X-ray line, worked through

For 2 0 0, d = 3.8460 Å, so 2θ = 23.11° and sin θ/λ = 0.1300 per Å. Each element's sum is over its atoms in the calculated cell of 56, and holds their phases and thermal factors.

| Element | f (electrons) | Sum, real part | Imaginary part |
| --- | --- | --- | --- |
| Sn | 44.54 | −3.010 | 0.032 |
| Ge | 28.32 | −2.893 | −0.082 |
| Si | 11.29 | −7.199 | 0.483 |
| O | 6.80 | −9.028 | 0.556 |

Adding f times each sum gives |F| = 358.7 electrons. The line's strength is |F|² times the number of equivalent reflections, 2, times the Lorentz and polarisation factor (1 + cos²2θ)/(sin²θ·cos θ) = 47.0. Neutrons have the same form without the factor 1 + cos²2θ.

#### Lines

From 2θ = 3.1° to 70°, 322 distinct reflections reach 1% of the strongest for X-rays or for neutrons. These are the 150 strongest. Reflections that overlap are listed apart.

| h k l | d (Å) | 2θ (°) | Equivalents | X-ray F (electrons) | X-ray strength (strongest = 100) | Neutron F (fm) | Neutron strength (strongest = 100) |
| --- | --- | --- | --- | --- | --- | --- | --- |
| 0 0 1 | 10.3181 | 8.56 | 2 | 89.2 | 46.8 | 27.0 | 33.1 |
| 1 0 1 | 7.7648 | 11.39 | 2 | 70.0 | 16.2 | 17.3 | 7.7 |
| 1 0 0 | 7.6921 | 11.49 | 2 | 93.5 | 28.4 | 26.1 | 17.2 |
| 0 1 −1 | 7.1490 | 12.37 | 2 | 55.8 | 8.7 | 10.7 | 2.5 |
| 1 0 2 | 5.3409 | 16.58 | 2 | 53.4 | 4.4 | 13.8 | 2.3 |
| 1 0 −1 | 5.2703 | 16.81 | 2 | 99.1 | 14.7 | 27.9 | 9.3 |
| 0 0 2 | 5.1591 | 17.17 | 2 | 73.0 | 7.7 | 86.3 | 85.3 |
| 1 2 0 | 4.8785 | 18.17 | 2 | 158.9 | 32.3 | 31.4 | 10.1 |
| 1 2 1 | 4.4965 | 19.73 | 2 | 184.3 | 36.7 | 32.6 | 9.3 |
| 1 2 −1 | 4.3291 | 20.50 | 2 | 62.9 | 3.9 | 4.3 | 0.2 |
| 2 0 1 | 4.1674 | 21.30 | 2 | 42.3 | 1.6 | 34.2 | 8.8 |
| 0 2 −1 | 4.1578 | 21.35 | 2 | 115.1 | 12.1 | 91.8 | 63.1 |
| 2 2 1 | 4.1045 | 21.63 | 2 | 36.6 | 1.2 | 64.9 | 30.8 |
| 2 0 2 | 3.8824 | 22.89 | 2 | 96.0 | 7.3 | 4.4 | 0.1 |
| 2 0 0 | 3.8460 | 23.11 | 2 | 358.7 | 100.0 | 124.8 | 100.0 |
| 1 0 −2 | 3.6788 | 24.17 | 2 | 136.2 | 13.1 | 52.8 | 16.4 |
| 1 2 2 | 3.6348 | 24.47 | 2 | 226.2 | 35.3 | 65.6 | 24.7 |
| 2 2 2 | 3.6302 | 24.50 | 2 | 330.1 | 74.9 | 106.8 | 65.5 |
| 0 2 −2 | 3.5745 | 24.89 | 2 | 225.5 | 33.8 | 68.0 | 25.7 |
| 2 2 −1 | 3.4779 | 25.59 | 2 | 176.2 | 19.5 | 26.6 | 3.7 |
| 1 2 −2 | 3.4609 | 25.72 | 2 | 130.2 | 10.5 | 20.8 | 2.3 |
| 0 0 3 | 3.4394 | 25.88 | 2 | 250.9 | 38.5 | 60.0 | 18.6 |
| 2 0 3 | 3.2635 | 27.30 | 2 | 128.7 | 9.1 | 10.9 | 0.6 |
| 2 0 −1 | 3.2206 | 27.68 | 2 | 119.0 | 7.5 | 13.4 | 0.8 |
| 1 −2 0 | 3.0977 | 28.80 | 2 | 44.0 | 0.9 | 36.6 | 5.7 |
| 1 −2 2 | 3.0593 | 29.17 | 2 | 296.6 | 41.8 | 82.9 | 28.3 |
| 3 2 2 | 3.0169 | 29.59 | 2 | 94.1 | 4.1 | 31.2 | 3.9 |
| 2 2 3 | 2.9990 | 29.77 | 2 | 185.3 | 15.6 | 44.5 | 7.8 |
| 3 2 0 | 2.9484 | 30.29 | 2 | 92.2 | 3.7 | 27.7 | 2.9 |
| 0 2 −3 | 2.9177 | 30.62 | 2 | 127.1 | 6.9 | 13.9 | 0.7 |
| 1 2 3 | 2.8783 | 31.05 | 2 | 110.5 | 5.1 | 12.2 | 0.5 |
| 2 2 −2 | 2.8570 | 31.28 | 2 | 233.1 | 22.2 | 51.8 | 9.7 |
| 1 0 4 | 2.7912 | 32.04 | 2 | 132.4 | 6.8 | 86.7 | 25.9 |
| −1 2 1 | 2.7622 | 32.39 | 2 | 200.7 | 15.3 | 29.0 | 2.8 |
| 3 0 2 | 2.7584 | 32.43 | 2 | 16.5 | 0.1 | 79.0 | 21.0 |
| 3 0 1 | 2.7485 | 32.55 | 2 | 241.4 | 21.9 | 78.0 | 20.4 |
| 1 2 −3 | 2.7483 | 32.55 | 2 | 203.8 | 15.6 | 60.9 | 12.4 |
| 1 −2 3 | 2.7082 | 33.05 | 2 | 204.4 | 15.2 | 48.3 | 7.6 |
| 2 0 4 | 2.6705 | 33.53 | 2 | 199.9 | 14.1 | 43.5 | 6.0 |
| 2 0 −2 | 2.6352 | 33.99 | 2 | 118.5 | 4.8 | 99.8 | 30.8 |
| 0 0 4 | 2.5795 | 34.75 | 2 | 223.6 | 16.3 | 44.4 | 5.8 |
| 3 0 0 | 2.5640 | 34.97 | 2 | 162.6 | 8.5 | 20.6 | 1.2 |
| 0 2 3 | 2.4691 | 36.36 | 2 | 91.9 | 2.5 | 52.6 | 7.6 |
| 2 4 0 | 2.4393 | 36.82 | 2 | 220.7 | 14.0 | 158.2 | 66.8 |
| 2 −2 1 | 2.4381 | 36.84 | 2 | 117.0 | 3.9 | 13.7 | 0.5 |
| 2 4 1 | 2.4003 | 37.44 | 2 | 123.4 | 4.2 | 45.0 | 5.2 |
| 0 2 −4 | 2.3873 | 37.65 | 2 | 86.5 | 2.0 | 103.8 | 27.6 |
| −1 2 2 | 2.3788 | 37.79 | 2 | 172.6 | 8.1 | 25.7 | 1.7 |
| 4 2 2 | 2.3724 | 37.89 | 2 | 253.7 | 17.3 | 10.2 | 0.3 |
| 1 4 0 | 2.3599 | 38.10 | 2 | 152.6 | 6.2 | 36.0 | 3.3 |
| 3 2 4 | 2.3580 | 38.13 | 2 | 43.2 | 0.5 | 109.8 | 30.2 |
| 1 4 −1 | 2.3367 | 38.49 | 2 | 131.0 | 4.5 | 41.2 | 4.2 |
| 1 2 4 | 2.3281 | 38.64 | 2 | 63.0 | 1.0 | 62.5 | 9.5 |
| 3 0 4 | 2.3193 | 38.80 | 2 | 124.2 | 3.9 | 23.8 | 1.4 |
| 3 4 1 | 2.3177 | 38.82 | 2 | 133.9 | 4.6 | 48.9 | 5.8 |
| 3 4 0 | 2.2919 | 39.28 | 2 | 157.6 | 6.2 | 44.6 | 4.7 |
| 3 0 −1 | 2.2904 | 39.31 | 2 | 116.0 | 3.3 | 63.4 | 9.5 |
| 3 2 −2 | 2.2626 | 39.81 | 2 | 27.3 | 0.2 | 90.6 | 19.0 |
| 2 4 2 | 2.2482 | 40.07 | 2 | 170.9 | 6.9 | 53.7 | 6.6 |
| 2 0 5 | 2.2068 | 40.86 | 2 | 157.7 | 5.7 | 11.6 | 0.3 |
| 1 4 −2 | 2.2059 | 40.88 | 2 | 145.4 | 4.8 | 72.0 | 11.5 |
| 2 0 −3 | 2.1802 | 41.38 | 2 | 163.8 | 5.9 | 69.9 | 10.6 |
| 2 4 −2 | 2.1646 | 41.69 | 2 | 142.5 | 4.4 | 54.2 | 6.3 |
| 0 4 −1 | 2.1382 | 42.23 | 2 | 135.4 | 3.9 | 10.6 | 0.2 |
| 2 −2 4 | 2.0961 | 43.12 | 2 | 43.3 | 0.4 | 48.8 | 4.8 |
| 4 0 2 | 2.0837 | 43.39 | 2 | 88.9 | 1.6 | 48.6 | 4.7 |
| 3 4 3 | 2.0668 | 43.76 | 2 | 153.2 | 4.6 | 16.9 | 0.6 |
| 4 4 2 | 2.0522 | 44.09 | 2 | 34.9 | 0.2 | 43.8 | 3.7 |
| 4 0 3 | 2.0478 | 44.19 | 2 | 26.7 | 0.1 | 50.8 | 5.0 |
| 2 4 3 | 2.0374 | 44.43 | 2 | 56.5 | 0.6 | 46.2 | 4.1 |
| 4 0 1 | 2.0371 | 44.44 | 2 | 15.9 | 0.0 | 48.3 | 4.5 |
| −1 2 3 | 2.0364 | 44.45 | 2 | 102.1 | 2.0 | 60.4 | 6.9 |
| 4 2 −1 | 2.0298 | 44.60 | 2 | 216.6 | 8.8 | 53.5 | 5.4 |
| 4 4 0 | 2.0142 | 44.97 | 2 | 153.5 | 4.3 | 41.5 | 3.2 |
| 3 0 −2 | 2.0083 | 45.11 | 2 | 174.7 | 5.6 | 62.6 | 7.3 |
| 1 −2 5 | 1.9933 | 45.47 | 2 | 218.0 | 8.5 | 99.2 | 18.0 |
| 0 4 −3 | 1.9506 | 46.52 | 2 | 116.5 | 2.3 | 53.1 | 5.0 |
| 4 0 4 | 1.9412 | 46.76 | 2 | 150.0 | 3.8 | 51.8 | 4.7 |
| 3 −2 2 | 1.9411 | 46.76 | 2 | 211.4 | 7.5 | 76.1 | 10.1 |
| 1 2 5 | 1.9349 | 46.92 | 2 | 174.0 | 5.1 | 73.8 | 9.4 |
| 3 −2 3 | 1.9052 | 47.70 | 2 | 215.9 | 7.5 | 109.9 | 20.4 |
| −2 2 2 | 1.8968 | 47.92 | 2 | 116.1 | 2.1 | 60.8 | 6.2 |
| 5 2 2 | 1.8923 | 48.04 | 2 | 28.7 | 0.1 | 63.9 | 6.8 |
| 2 −2 5 | 1.8733 | 48.56 | 2 | 33.4 | 0.2 | 49.2 | 4.0 |
| 5 2 3 | 1.8717 | 48.60 | 2 | 126.9 | 2.5 | 88.4 | 12.8 |
| 3 4 4 | 1.8691 | 48.68 | 2 | 226.3 | 7.9 | 97.2 | 15.4 |
| 1 −4 1 | 1.8630 | 48.85 | 2 | 141.1 | 3.0 | 95.8 | 14.9 |
| 0 4 2 | 1.8460 | 49.33 | 2 | 223.1 | 7.4 | 44.2 | 3.1 |
| 2 0 −4 | 1.8394 | 49.51 | 2 | 206.8 | 6.3 | 106.2 | 17.9 |
| 3 −2 0 | 1.8209 | 50.05 | 2 | 5.2 | 0.0 | 59.0 | 5.4 |
| 4 2 −2 | 1.8198 | 50.08 | 2 | 238.4 | 8.2 | 91.6 | 13.0 |
| 5 4 2 | 1.8021 | 50.61 | 2 | 189.0 | 5.0 | 90.5 | 12.5 |
| 4 0 5 | 1.7929 | 50.89 | 2 | 177.6 | 4.4 | 57.2 | 5.0 |
| 1 −4 3 | 1.7880 | 51.04 | 2 | 53.7 | 0.4 | 69.8 | 7.3 |
| 3 2 6 | 1.7542 | 52.10 | 2 | 187.8 | 4.6 | 109.9 | 17.6 |
| 4 4 −2 | 1.7390 | 52.59 | 2 | 54.9 | 0.4 | 70.9 | 7.2 |
| 0 0 6 | 1.7197 | 53.22 | 2 | 21.7 | 0.1 | 68.8 | 6.7 |
| −1 4 1 | 1.7186 | 53.26 | 2 | 24.9 | 0.1 | 61.7 | 5.3 |
| 4 2 6 | 1.6809 | 54.55 | 2 | 187.3 | 4.2 | 77.8 | 8.2 |
| 5 2 5 | 1.6803 | 54.57 | 2 | 66.4 | 0.5 | 67.4 | 6.1 |
| 5 0 2 | 1.6597 | 55.31 | 2 | 27.0 | 0.1 | 54.7 | 4.0 |
| 1 2 6 | 1.6474 | 55.76 | 2 | 156.9 | 2.8 | 58.3 | 4.4 |
| 4 0 6 | 1.6318 | 56.34 | 2 | 73.8 | 0.6 | 75.6 | 7.4 |
| 0 4 −5 | 1.6178 | 56.87 | 2 | 107.1 | 1.2 | 81.6 | 8.4 |
| 5 0 1 | 1.6151 | 56.97 | 2 | 222.8 | 5.3 | 90.8 | 10.4 |
| 1 4 −5 | 1.6110 | 57.13 | 2 | 198.6 | 4.2 | 77.0 | 7.5 |
| 4 0 −2 | 1.6103 | 57.16 | 2 | 111.8 | 1.3 | 103.1 | 13.4 |
| 2 6 −1 | 1.5962 | 57.71 | 2 | 201.4 | 4.2 | 125.0 | 19.4 |
| 4 −2 3 | 1.5896 | 57.97 | 2 | 159.9 | 2.6 | 68.9 | 5.8 |
| 4 6 1 | 1.5871 | 58.07 | 2 | 183.8 | 3.5 | 92.5 | 10.5 |
| 1 0 7 | 1.5633 | 59.04 | 2 | 130.6 | 1.7 | 68.4 | 5.6 |
| 4 6 2 | 1.5624 | 59.08 | 2 | 36.9 | 0.1 | 86.7 | 9.0 |
| 6 4 2 | 1.5575 | 59.28 | 2 | 102.5 | 1.0 | 75.0 | 6.7 |
| −3 2 2 | 1.5561 | 59.34 | 2 | 180.8 | 3.2 | 64.9 | 5.0 |
| 1 0 −6 | 1.5555 | 59.37 | 2 | 63.8 | 0.4 | 103.9 | 12.8 |
| 5 0 5 | 1.5530 | 59.47 | 2 | 194.5 | 3.7 | 84.9 | 8.5 |
| 5 0 0 | 1.5384 | 60.09 | 2 | 234.6 | 5.2 | 99.1 | 11.4 |
| 1 6 −1 | 1.5333 | 60.31 | 2 | 141.5 | 1.9 | 66.2 | 5.1 |
| −1 2 5 | 1.5315 | 60.39 | 2 | 220.8 | 4.6 | 101.8 | 12.0 |
| 1 6 0 | 1.5258 | 60.64 | 2 | 128.2 | 1.5 | 77.5 | 6.9 |
| 1 6 −2 | 1.5076 | 61.45 | 2 | 121.3 | 1.3 | 76.0 | 6.5 |
| 0 2 6 | 1.5060 | 61.53 | 2 | 91.7 | 0.8 | 85.3 | 8.2 |
| 5 6 1 | 1.4972 | 61.93 | 2 | 13.2 | 0.0 | 61.4 | 4.2 |
| 5 6 2 | 1.4923 | 62.15 | 2 | 189.5 | 3.2 | 69.9 | 5.4 |
| 0 2 −7 | 1.4710 | 63.16 | 2 | 156.5 | 2.1 | 86.8 | 8.1 |
| 5 0 6 | 1.4595 | 63.71 | 2 | 14.9 | 0.0 | 67.8 | 4.9 |
| 4 6 −2 | 1.4558 | 63.89 | 2 | 42.6 | 0.2 | 75.4 | 6.0 |
| 3 6 −3 | 1.4430 | 64.53 | 2 | 181.8 | 2.7 | 106.8 | 12.0 |
| 5 0 −1 | 1.4427 | 64.54 | 2 | 51.1 | 0.2 | 102.1 | 10.9 |
| 2 4 6 | 1.4391 | 64.72 | 2 | 125.0 | 1.3 | 66.8 | 4.7 |
| 2 6 3 | 1.4388 | 64.74 | 2 | 19.1 | 0.0 | 68.9 | 4.9 |
| 4 4 −4 | 1.4285 | 65.26 | 2 | 200.7 | 3.2 | 102.1 | 10.7 |
| 4 6 4 | 1.4268 | 65.35 | 2 | 244.9 | 4.7 | 115.8 | 13.8 |
| 5 2 7 | 1.4170 | 65.86 | 2 | 56.7 | 0.3 | 64.6 | 4.2 |
| 3 6 4 | 1.4071 | 66.38 | 2 | 118.2 | 1.1 | 102.5 | 10.6 |
| 5 6 4 | 1.3986 | 66.84 | 2 | 58.2 | 0.3 | 96.7 | 9.3 |
| 2 0 8 | 1.3956 | 67.00 | 2 | 203.7 | 3.1 | 85.1 | 7.2 |
| 3 −4 3 | 1.3946 | 67.05 | 2 | 137.3 | 1.4 | 67.9 | 4.6 |
| 3 0 8 | 1.3864 | 67.51 | 2 | 149.7 | 1.7 | 117.6 | 13.6 |
| 2 0 −6 | 1.3838 | 67.65 | 2 | 81.4 | 0.5 | 75.7 | 5.6 |
| 1 6 −4 | 1.3794 | 67.89 | 2 | 168.4 | 2.1 | 130.3 | 16.6 |
| 3 −4 1 | 1.3758 | 68.10 | 2 | 63.2 | 0.3 | 65.7 | 4.2 |
| 6 6 3 | 1.3682 | 68.53 | 2 | 70.8 | 0.4 | 68.4 | 4.5 |
| 6 4 6 | 1.3585 | 69.09 | 2 | 88.6 | 0.6 | 73.3 | 5.1 |
| 1 0 −7 | 1.3544 | 69.32 | 2 | 173.7 | 2.1 | 80.9 | 6.2 |
| 2 −4 6 | 1.3541 | 69.34 | 2 | 148.2 | 1.5 | 64.7 | 4.0 |
| −1 2 6 | 1.3519 | 69.47 | 2 | 114.9 | 0.9 | 63.6 | 3.8 |
| 5 6 −2 | 1.3483 | 69.68 | 2 | 114.9 | 0.9 | 68.0 | 4.4 |
| 3 6 −4 | 1.3462 | 69.81 | 2 | 55.1 | 0.2 | 88.0 | 7.3 |
| 2 6 4 | 1.3451 | 69.87 | 2 | 176.4 | 2.1 | 76.1 | 5.4 |

### Ordering F2-205

DFT's static cell, in P1, has a = 9.471, b = 9.701 and c = 11.044 Å, with α = 88.1°, β = 70.0° and γ = 60.9°. The thermal strain comes from the learned potential's phonons in twelve strained cells. To first order it is the elastic compliance times Σ E·γ/V, where E is a mode's energy with its zero-point part, γ its Grüneisen tensor and V the volume. At 300 K that gives 0.63%, 0.59% and 0.46% along a, b and c. The cell then has a = 9.531, b = 9.758 and c = 11.094 Å, with α = 88.3°, β = 69.6° and γ = 61.0°, which is 1.4% larger in volume. The fractional coordinates are left as DFT's.

#### Thermal motion

An atom of mass m has U = Σ E·e·e*/(m·ω²), averaged over the mesh's wave vectors and summed over the branches, where E is a mode's energy with its zero-point part and e the atom's part of its eigenvector. These come from the learned potential's harmonic phonons, on a mesh of 8×6×6. A finite mesh misses a little of the longest waves' motion. At 300 K the distinct sites have the following, in Å², with B = 8π²U for the mean.

| Element and Wyckoff letter | x | y | z | Least U | Middle | Greatest | Mean U | B |
| --- | --- | --- | --- | --- | --- | --- | --- | --- |
| Sn a | 0.3025 | 0.1528 | 0.9834 | 0.0093 | 0.0099 | 0.0134 | 0.0109 | 0.86 |
| Sn a | 0.6960 | 0.3502 | 0.0169 | 0.0093 | 0.0104 | 0.0138 | 0.0112 | 0.88 |
| Ge a | 0.8780 | 0.7160 | 0.3148 | 0.0071 | 0.0085 | 0.0089 | 0.0081 | 0.64 |
| Ge a | 0.3033 | 0.6942 | 0.3896 | 0.0063 | 0.0074 | 0.0103 | 0.0080 | 0.63 |
| Si a | 0.1175 | 0.7860 | 0.6884 | 0.0066 | 0.0080 | 0.0084 | 0.0077 | 0.60 |
| Si a | 0.6869 | 0.8008 | 0.6141 | 0.0066 | 0.0071 | 0.0105 | 0.0081 | 0.64 |
| Si a | 0.3042 | 0.9450 | 0.7363 | 0.0068 | 0.0085 | 0.0129 | 0.0094 | 0.74 |
| Si a | 0.7315 | 0.0260 | 0.7561 | 0.0054 | 0.0080 | 0.0085 | 0.0073 | 0.58 |
| Si a | 0.6884 | 0.5638 | 0.2637 | 0.0072 | 0.0081 | 0.0128 | 0.0094 | 0.74 |
| Si a | 0.2697 | 0.4613 | 0.2368 | 0.0058 | 0.0080 | 0.0098 | 0.0079 | 0.62 |
| O a | 0.5857 | 0.0435 | 0.8950 | 0.0061 | 0.0110 | 0.0184 | 0.0119 | 0.94 |
| O a | 0.3191 | 0.9772 | 0.8704 | 0.0086 | 0.0224 | 0.0294 | 0.0201 | 1.59 |
| O a | 0.8317 | 0.6864 | 0.4764 | 0.0074 | 0.0141 | 0.0229 | 0.0148 | 1.17 |
| O a | 0.1480 | 0.8137 | 0.5382 | 0.0074 | 0.0139 | 0.0238 | 0.0150 | 1.19 |
| O a | 0.2412 | 0.8142 | 0.7434 | 0.0075 | 0.0115 | 0.0218 | 0.0136 | 1.07 |
| O a | 0.7156 | 0.6954 | 0.7301 | 0.0067 | 0.0104 | 0.0225 | 0.0132 | 1.04 |
| O a | 0.7184 | 0.9458 | 0.6370 | 0.0073 | 0.0104 | 0.0300 | 0.0159 | 1.26 |
| O a | 0.1565 | 0.6063 | 0.7038 | 0.0071 | 0.0126 | 0.0287 | 0.0161 | 1.27 |
| O a | 0.2698 | 0.8027 | 0.2622 | 0.0070 | 0.0098 | 0.0210 | 0.0126 | 1.00 |
| O a | 0.7346 | 0.7080 | 0.2527 | 0.0080 | 0.0094 | 0.0223 | 0.0132 | 1.04 |
| O a | 0.2727 | 0.5352 | 0.3653 | 0.0077 | 0.0098 | 0.0388 | 0.0188 | 1.48 |
| O a | 0.8724 | 0.8974 | 0.2943 | 0.0088 | 0.0115 | 0.0314 | 0.0172 | 1.36 |
| O a | 0.4928 | 0.8709 | 0.6154 | 0.0105 | 0.0154 | 0.0287 | 0.0182 | 1.44 |
| O a | 0.9152 | 0.9119 | 0.7744 | 0.0074 | 0.0118 | 0.0235 | 0.0142 | 1.12 |
| O a | 0.5096 | 0.6221 | 0.3923 | 0.0105 | 0.0143 | 0.0341 | 0.0196 | 1.55 |
| O a | 0.0874 | 0.5706 | 0.2155 | 0.0080 | 0.0140 | 0.0296 | 0.0172 | 1.36 |
| O a | 0.4143 | 0.4542 | 0.1021 | 0.0062 | 0.0123 | 0.0208 | 0.0131 | 1.03 |
| O a | 0.6667 | 0.5311 | 0.1331 | 0.0087 | 0.0196 | 0.0318 | 0.0201 | 1.58 |
| Sn a | 0.3054 | 0.6473 | 0.9865 | 0.0094 | 0.0107 | 0.0136 | 0.0112 | 0.89 |
| Sn a | 0.6870 | 0.8512 | 0.0138 | 0.0093 | 0.0101 | 0.0132 | 0.0109 | 0.86 |
| Si a | 0.8728 | 0.2346 | 0.3146 | 0.0065 | 0.0078 | 0.0086 | 0.0076 | 0.60 |
| Ge a | 0.3131 | 0.1867 | 0.3935 | 0.0066 | 0.0081 | 0.0122 | 0.0090 | 0.71 |
| Si a | 0.1196 | 0.2845 | 0.6875 | 0.0066 | 0.0083 | 0.0087 | 0.0079 | 0.62 |
| Si a | 0.6829 | 0.3088 | 0.6102 | 0.0063 | 0.0070 | 0.0103 | 0.0079 | 0.62 |
| Si a | 0.3019 | 0.4475 | 0.7374 | 0.0069 | 0.0084 | 0.0122 | 0.0092 | 0.72 |
| Si a | 0.7310 | 0.5255 | 0.7608 | 0.0056 | 0.0081 | 0.0087 | 0.0074 | 0.59 |
| Ge a | 0.7018 | 0.0587 | 0.2617 | 0.0076 | 0.0088 | 0.0139 | 0.0101 | 0.80 |
| Si a | 0.2616 | 0.9726 | 0.2408 | 0.0058 | 0.0078 | 0.0100 | 0.0079 | 0.62 |
| O a | 0.5884 | 0.5405 | 0.9000 | 0.0061 | 0.0112 | 0.0192 | 0.0122 | 0.96 |
| O a | 0.3213 | 0.4747 | 0.8706 | 0.0086 | 0.0220 | 0.0288 | 0.0198 | 1.56 |
| O a | 0.8215 | 0.2121 | 0.4660 | 0.0070 | 0.0139 | 0.0209 | 0.0140 | 1.10 |
| O a | 0.1490 | 0.3127 | 0.5374 | 0.0080 | 0.0143 | 0.0260 | 0.0161 | 1.27 |
| O a | 0.2420 | 0.3143 | 0.7430 | 0.0076 | 0.0116 | 0.0222 | 0.0138 | 1.09 |
| O a | 0.7189 | 0.1932 | 0.7190 | 0.0063 | 0.0114 | 0.0219 | 0.0132 | 1.04 |
| O a | 0.7118 | 0.4528 | 0.6415 | 0.0072 | 0.0104 | 0.0307 | 0.0161 | 1.27 |
| O a | 0.1628 | 0.1032 | 0.6991 | 0.0071 | 0.0130 | 0.0303 | 0.0168 | 1.33 |
| O a | 0.2906 | 0.2880 | 0.2613 | 0.0070 | 0.0103 | 0.0310 | 0.0161 | 1.27 |
| O a | 0.7515 | 0.2130 | 0.2510 | 0.0080 | 0.0103 | 0.0260 | 0.0148 | 1.17 |
| O a | 0.2894 | 0.0244 | 0.3656 | 0.0084 | 0.0091 | 0.0371 | 0.0182 | 1.44 |
| O a | 0.8435 | 0.4115 | 0.2956 | 0.0071 | 0.0107 | 0.0228 | 0.0135 | 1.07 |
| O a | 0.4877 | 0.3787 | 0.6145 | 0.0103 | 0.0150 | 0.0280 | 0.0178 | 1.40 |
| O a | 0.9172 | 0.4083 | 0.7742 | 0.0076 | 0.0132 | 0.0246 | 0.0151 | 1.20 |
| O a | 0.5145 | 0.1193 | 0.4052 | 0.0118 | 0.0130 | 0.0404 | 0.0217 | 1.71 |
| O a | 0.0748 | 0.1038 | 0.2350 | 0.0074 | 0.0134 | 0.0292 | 0.0166 | 1.31 |
| O a | 0.4034 | 0.9619 | 0.1022 | 0.0064 | 0.0112 | 0.0171 | 0.0115 | 0.91 |
| O a | 0.6716 | 0.0310 | 0.1224 | 0.0090 | 0.0209 | 0.0320 | 0.0206 | 1.63 |

| T (K) | Mean U of Sn | Mean U of Ge | Mean U of Si | Mean U of O |
| --- | --- | --- | --- | --- |
| 0 | 0.0016 | 0.0015 | 0.0019 | 0.0040 |
| 100 | 0.0040 | 0.0033 | 0.0034 | 0.0067 |
| 200 | 0.0074 | 0.0060 | 0.0057 | 0.0111 |
| 300 | 0.0110 | 0.0088 | 0.0081 | 0.0159 |
| 400 | 0.0146 | 0.0116 | 0.0106 | 0.0208 |
| 600 | 0.0219 | 0.0174 | 0.0157 | 0.0307 |
| 900 | 0.0328 | 0.0260 | 0.0233 | 0.0458 |

#### The strongest X-ray line, worked through

For 2 0 0, d = 3.8506 Å, so 2θ = 23.08° and sin θ/λ = 0.1299 per Å. Each element's sum is over its atoms in the calculated cell of 56, and holds their phases and thermal factors.

| Element | f (electrons) | Sum, real part | Imaginary part |
| --- | --- | --- | --- |
| Sn | 44.55 | −2.997 | 0.083 |
| Ge | 28.32 | −2.235 | −1.743 |
| Si | 11.29 | −7.331 | 1.972 |
| O | 6.80 | −8.445 | 0.813 |

Adding f times each sum gives |F| = 337.5 electrons. The line's strength is |F|² times the number of equivalent reflections, 2, times the Lorentz and polarisation factor (1 + cos²2θ)/(sin²θ·cos θ) = 47.1. Neutrons have the same form without the factor 1 + cos²2θ.

#### Lines

From 2θ = 3.1° to 70°, 298 distinct reflections reach 1% of the strongest for X-rays or for neutrons. These are the 150 strongest. Reflections that overlap are listed apart.

| h k l | d (Å) | 2θ (°) | Equivalents | X-ray F (electrons) | X-ray strength (strongest = 100) | Neutron F (fm) | Neutron strength (strongest = 100) |
| --- | --- | --- | --- | --- | --- | --- | --- |
| 0 0 1 | 10.2471 | 8.62 | 2 | 79.3 | 41.2 | 32.5 | 54.4 |
| 1 0 1 | 7.7385 | 11.43 | 2 | 53.3 | 10.5 | 14.8 | 6.4 |
| 1 0 0 | 7.7012 | 11.48 | 2 | 98.6 | 35.7 | 27.9 | 22.7 |
| 1 0 −1 | 5.2653 | 16.82 | 2 | 102.2 | 17.6 | 27.1 | 10.0 |
| 0 0 2 | 5.1236 | 17.29 | 2 | 54.5 | 4.7 | 80.2 | 83.3 |
| 1 2 0 | 4.8721 | 18.19 | 2 | 173.9 | 43.4 | 32.7 | 12.6 |
| 1 2 1 | 4.4780 | 19.81 | 2 | 126.9 | 19.4 | 21.7 | 4.7 |
| 1 2 −1 | 4.3260 | 20.51 | 2 | 106.6 | 12.8 | 6.6 | 0.4 |
| 2 0 1 | 4.1668 | 21.31 | 2 | 4.7 | 0.0 | 43.0 | 15.9 |
| 0 2 −1 | 4.1453 | 21.42 | 2 | 148.8 | 22.7 | 95.9 | 78.4 |
| 2 2 1 | 4.1010 | 21.65 | 2 | 36.7 | 1.4 | 64.2 | 34.4 |
| 2 2 0 | 4.0356 | 22.01 | 2 | 119.1 | 13.8 | 5.3 | 0.2 |
| 2 0 2 | 3.8692 | 22.97 | 2 | 157.1 | 21.9 | 15.4 | 1.8 |
| 2 0 0 | 3.8506 | 23.08 | 2 | 337.5 | 100.0 | 116.4 | 100.0 |
| 1 0 3 | 3.6882 | 24.11 | 2 | 92.0 | 6.8 | 31.7 | 6.8 |
| 1 0 −2 | 3.6680 | 24.25 | 2 | 170.5 | 23.0 | 58.3 | 22.8 |
| 2 2 2 | 3.6141 | 24.61 | 2 | 314.4 | 75.8 | 103.9 | 70.4 |
| 1 2 2 | 3.6118 | 24.63 | 2 | 252.6 | 48.9 | 70.0 | 31.9 |
| 0 2 −2 | 3.5609 | 24.99 | 2 | 233.9 | 40.7 | 71.2 | 32.1 |
| 2 2 −1 | 3.4838 | 25.55 | 2 | 146.9 | 15.3 | 22.3 | 3.0 |
| 1 2 −2 | 3.4547 | 25.77 | 2 | 94.6 | 6.2 | 13.0 | 1.0 |
| 0 0 3 | 3.4157 | 26.07 | 2 | 264.7 | 47.6 | 58.4 | 20.0 |
| 2 0 3 | 3.2437 | 27.48 | 2 | 129.4 | 10.2 | 12.9 | 0.9 |
| 2 0 −1 | 3.2218 | 27.67 | 2 | 151.0 | 13.7 | 31.8 | 5.3 |
| 1 −2 1 | 3.2161 | 27.72 | 2 | 106.4 | 6.8 | 13.9 | 1.0 |
| 3 2 1 | 3.1194 | 28.59 | 2 | 54.9 | 1.7 | 36.3 | 6.5 |
| 1 −2 0 | 3.0898 | 28.87 | 2 | 69.2 | 2.6 | 36.5 | 6.4 |
| 1 −2 2 | 3.0477 | 29.28 | 2 | 281.4 | 42.1 | 81.2 | 30.9 |
| 3 2 2 | 3.0125 | 29.63 | 2 | 133.3 | 9.2 | 47.3 | 10.2 |
| 2 2 3 | 2.9786 | 29.98 | 2 | 177.3 | 15.9 | 36.7 | 6.0 |
| 0 2 −3 | 2.9040 | 30.76 | 2 | 129.6 | 8.0 | 11.2 | 0.5 |
| 2 2 −2 | 2.8579 | 31.27 | 2 | 215.2 | 21.4 | 50.1 | 10.4 |
| 1 2 3 | 2.8572 | 31.28 | 2 | 123.5 | 7.0 | 16.2 | 1.1 |
| 1 0 4 | 2.7682 | 32.31 | 2 | 159.9 | 11.0 | 94.1 | 34.4 |
| 3 0 2 | 2.7552 | 32.47 | 2 | 37.4 | 0.6 | 88.2 | 30.0 |
| −1 2 1 | 2.7539 | 32.49 | 2 | 139.5 | 8.3 | 19.7 | 1.5 |
| 3 0 1 | 2.7502 | 32.53 | 2 | 192.3 | 15.7 | 64.1 | 15.8 |
| 1 2 −3 | 2.7401 | 32.65 | 2 | 205.7 | 17.8 | 65.6 | 16.4 |
| 1 −2 3 | 2.6949 | 33.22 | 2 | 186.5 | 14.1 | 41.8 | 6.5 |
| 2 0 4 | 2.6506 | 33.79 | 2 | 163.2 | 10.4 | 31.2 | 3.5 |
| 2 0 −2 | 2.6327 | 34.03 | 2 | 119.2 | 5.5 | 109.0 | 42.0 |
| 3 0 3 | 2.5795 | 34.75 | 2 | 119.9 | 5.3 | 18.9 | 1.2 |
| 3 0 0 | 2.5671 | 34.92 | 2 | 205.5 | 15.3 | 35.9 | 4.3 |
| 0 0 4 | 2.5618 | 35.00 | 2 | 168.6 | 10.3 | 35.5 | 4.2 |
| 0 2 3 | 2.4544 | 36.58 | 2 | 103.2 | 3.5 | 51.0 | 8.1 |
| 2 4 0 | 2.4360 | 36.87 | 2 | 222.3 | 15.9 | 162.8 | 80.9 |
| 2 −2 1 | 2.4333 | 36.91 | 2 | 133.7 | 5.7 | 19.2 | 1.1 |
| 2 4 1 | 2.3941 | 37.54 | 2 | 157.5 | 7.7 | 60.9 | 10.9 |
| 0 2 −4 | 2.3746 | 37.86 | 2 | 101.7 | 3.1 | 109.6 | 34.9 |
| 4 2 2 | 2.3733 | 37.88 | 2 | 246.9 | 18.5 | 5.7 | 0.1 |
| −1 2 2 | 2.3701 | 37.93 | 2 | 186.5 | 10.5 | 26.3 | 2.0 |
| 1 4 0 | 2.3534 | 38.21 | 2 | 167.1 | 8.3 | 25.0 | 1.8 |
| 2 2 −3 | 2.3471 | 38.32 | 2 | 138.6 | 5.7 | 10.7 | 0.3 |
| 3 2 4 | 2.3430 | 38.39 | 2 | 26.7 | 0.2 | 112.5 | 35.9 |
| 3 4 1 | 2.3157 | 38.86 | 2 | 128.0 | 4.7 | 47.1 | 6.1 |
| 1 2 4 | 2.3102 | 38.96 | 2 | 77.9 | 1.7 | 49.9 | 6.9 |
| 3 4 0 | 2.2929 | 39.26 | 2 | 157.9 | 7.0 | 44.6 | 5.4 |
| 3 0 −1 | 2.2922 | 39.27 | 2 | 108.1 | 3.3 | 55.5 | 8.4 |
| 3 2 −2 | 2.2657 | 39.75 | 2 | 21.2 | 0.1 | 82.6 | 18.2 |
| 2 4 2 | 2.2390 | 40.25 | 2 | 162.0 | 7.0 | 51.8 | 7.0 |
| 4 2 0 | 2.2298 | 40.42 | 2 | 119.9 | 3.8 | 46.1 | 5.5 |
| 1 2 −4 | 2.2270 | 40.47 | 2 | 44.8 | 0.5 | 49.7 | 6.4 |
| 3 4 2 | 2.2261 | 40.49 | 2 | 161.1 | 6.8 | 47.5 | 5.8 |
| 1 4 −2 | 2.2011 | 40.97 | 2 | 162.7 | 6.8 | 74.3 | 13.9 |
| 1 0 −4 | 2.1928 | 41.13 | 2 | 116.0 | 3.4 | 45.8 | 5.2 |
| 2 0 5 | 2.1891 | 41.20 | 2 | 187.6 | 8.9 | 6.1 | 0.1 |
| 2 0 −3 | 2.1756 | 41.47 | 2 | 173.1 | 7.4 | 66.3 | 10.9 |
| −2 2 1 | 2.1156 | 42.71 | 2 | 64.9 | 1.0 | 49.2 | 5.7 |
| 2 −2 4 | 2.0855 | 43.35 | 2 | 26.9 | 0.2 | 55.5 | 7.0 |
| 4 0 2 | 2.0834 | 43.40 | 2 | 131.1 | 3.9 | 66.4 | 10.1 |
| 1 4 2 | 2.0812 | 43.45 | 2 | 98.2 | 2.2 | 59.4 | 8.0 |
| 4 4 2 | 2.0505 | 44.13 | 2 | 79.1 | 1.4 | 51.8 | 5.9 |
| 4 0 1 | 2.0389 | 44.40 | 2 | 31.9 | 0.2 | 55.8 | 6.8 |
| 4 2 −1 | 2.0350 | 44.49 | 2 | 193.7 | 8.0 | 49.9 | 5.4 |
| −1 2 3 | 2.0277 | 44.65 | 2 | 145.8 | 4.5 | 72.8 | 11.5 |
| 1 4 −3 | 2.0085 | 45.10 | 2 | 189.6 | 7.4 | 29.3 | 1.8 |
| 3 0 −2 | 2.0082 | 45.11 | 2 | 194.2 | 7.8 | 69.1 | 10.2 |
| 1 −2 5 | 1.9807 | 45.77 | 2 | 273.3 | 14.9 | 114.8 | 27.4 |
| 0 4 −3 | 1.9441 | 46.69 | 2 | 154.0 | 4.5 | 66.4 | 8.9 |
| 3 −2 2 | 1.9374 | 46.86 | 2 | 225.2 | 9.6 | 92.8 | 17.2 |
| 4 0 4 | 1.9346 | 46.93 | 2 | 175.2 | 5.8 | 63.4 | 8.0 |
| 1 2 5 | 1.9199 | 47.31 | 2 | 164.2 | 5.0 | 58.6 | 6.7 |
| 3 −2 3 | 1.8997 | 47.84 | 2 | 181.7 | 5.9 | 89.5 | 15.4 |
| 5 2 2 | 1.8945 | 47.98 | 2 | 29.2 | 0.2 | 58.1 | 6.5 |
| −2 2 2 | 1.8923 | 48.04 | 2 | 158.1 | 4.5 | 70.9 | 9.6 |
| 4 2 5 | 1.8731 | 48.56 | 2 | 190.2 | 6.3 | 28.0 | 1.5 |
| 5 2 3 | 1.8709 | 48.63 | 2 | 133.3 | 3.1 | 96.3 | 17.4 |
| 3 4 4 | 1.8583 | 48.98 | 2 | 225.7 | 8.7 | 99.0 | 18.2 |
| 1 −4 1 | 1.8576 | 49.00 | 2 | 105.2 | 1.9 | 89.1 | 14.7 |
| 0 4 2 | 1.8380 | 49.55 | 2 | 232.6 | 9.0 | 54.3 | 5.3 |
| 2 0 −4 | 1.8340 | 49.67 | 2 | 160.9 | 4.3 | 100.8 | 18.4 |
| 4 2 −2 | 1.8230 | 49.99 | 2 | 210.0 | 7.2 | 85.7 | 13.1 |
| 1 0 6 | 1.8209 | 50.05 | 2 | 53.6 | 0.5 | 55.1 | 5.4 |
| 1 0 −5 | 1.8156 | 50.21 | 2 | 182.2 | 5.3 | 63.0 | 7.1 |
| 2 4 4 | 1.8059 | 50.50 | 2 | 149.4 | 3.5 | 57.0 | 5.7 |
| 3 −2 4 | 1.8054 | 50.51 | 2 | 35.0 | 0.2 | 62.6 | 6.9 |
| 5 4 2 | 1.8031 | 50.58 | 2 | 223.1 | 7.9 | 102.8 | 18.5 |
| 4 0 5 | 1.7841 | 51.16 | 2 | 181.4 | 5.1 | 63.3 | 6.9 |
| 3 4 −3 | 1.7799 | 51.29 | 2 | 189.9 | 5.5 | 16.5 | 0.5 |
| 4 4 −2 | 1.7419 | 52.49 | 2 | 19.6 | 0.1 | 62.2 | 6.4 |
| 3 2 6 | 1.7399 | 52.56 | 2 | 191.8 | 5.3 | 117.5 | 22.8 |
| 0 0 6 | 1.7079 | 53.62 | 2 | 13.7 | 0.0 | 65.1 | 6.8 |
| 3 −2 5 | 1.6771 | 54.68 | 2 | 182.6 | 4.4 | 68.3 | 7.2 |
| 2 2 −5 | 1.6741 | 54.79 | 2 | 178.4 | 4.2 | 58.7 | 5.3 |
| 5 0 3 | 1.6622 | 55.22 | 2 | 160.6 | 3.3 | 59.0 | 5.3 |
| 3 4 5 | 1.6620 | 55.22 | 2 | 149.7 | 2.9 | 60.2 | 5.5 |
| 1 2 6 | 1.6346 | 56.23 | 2 | 146.6 | 2.7 | 69.0 | 7.0 |
| 4 0 6 | 1.6219 | 56.71 | 2 | 95.6 | 1.1 | 102.8 | 15.4 |
| 4 0 −2 | 1.6109 | 57.13 | 2 | 115.1 | 1.6 | 109.5 | 17.3 |
| 0 4 −5 | 1.6109 | 57.13 | 2 | 71.4 | 0.6 | 62.4 | 5.6 |
| 1 4 −5 | 1.6053 | 57.35 | 2 | 202.8 | 4.9 | 80.8 | 9.4 |
| 2 6 −1 | 1.5932 | 57.83 | 2 | 242.7 | 6.9 | 136.9 | 26.5 |
| 4 −2 3 | 1.5864 | 58.10 | 2 | 178.6 | 3.7 | 73.1 | 7.5 |
| 4 6 1 | 1.5856 | 58.13 | 2 | 150.0 | 2.6 | 74.6 | 7.8 |
| 6 4 2 | 1.5597 | 59.19 | 2 | 128.6 | 1.8 | 89.3 | 10.9 |
| 4 6 2 | 1.5593 | 59.21 | 2 | 1.4 | 0.0 | 79.1 | 8.5 |
| −3 2 2 | 1.5537 | 59.44 | 2 | 170.9 | 3.2 | 62.7 | 5.3 |
| 1 0 7 | 1.5510 | 59.56 | 2 | 131.6 | 1.9 | 63.6 | 5.5 |
| 5 0 5 | 1.5477 | 59.70 | 2 | 168.9 | 3.1 | 73.4 | 7.3 |
| 1 0 −6 | 1.5471 | 59.72 | 2 | 90.2 | 0.9 | 121.0 | 19.7 |
| 2 −4 0 | 1.5449 | 59.82 | 2 | 199.4 | 4.3 | 64.4 | 5.6 |
| 5 0 0 | 1.5402 | 60.02 | 2 | 293.8 | 9.3 | 138.2 | 25.5 |
| 1 6 −1 | 1.5292 | 60.49 | 2 | 143.0 | 2.2 | 75.3 | 7.5 |
| −1 2 5 | 1.5236 | 60.74 | 2 | 222.3 | 5.2 | 91.3 | 10.9 |
| 1 6 0 | 1.5212 | 60.84 | 2 | 97.0 | 1.0 | 71.2 | 6.6 |
| 1 6 −2 | 1.5039 | 61.62 | 2 | 137.3 | 1.9 | 88.6 | 10.1 |
| 5 6 2 | 1.4911 | 62.21 | 2 | 219.7 | 4.8 | 81.3 | 8.4 |
| 4 −2 5 | 1.4802 | 62.72 | 2 | 122.8 | 1.5 | 66.0 | 5.5 |
| 0 2 −7 | 1.4619 | 63.59 | 2 | 164.1 | 2.5 | 79.5 | 7.8 |
| 4 6 −2 | 1.4565 | 63.86 | 2 | 47.9 | 0.2 | 77.5 | 7.3 |
| 5 0 6 | 1.4528 | 64.04 | 2 | 7.9 | 0.0 | 70.8 | 6.1 |
| 5 0 −1 | 1.4442 | 64.47 | 2 | 45.2 | 0.2 | 87.0 | 9.1 |
| 3 6 −3 | 1.4420 | 64.58 | 2 | 202.1 | 3.7 | 119.2 | 17.1 |
| 2 6 3 | 1.4322 | 65.07 | 2 | 23.2 | 0.0 | 76.1 | 6.9 |
| 4 4 −4 | 1.4290 | 65.24 | 2 | 166.2 | 2.5 | 97.2 | 11.2 |
| 4 6 4 | 1.4206 | 65.67 | 2 | 233.2 | 4.8 | 96.2 | 10.8 |
| −4 2 1 | 1.4034 | 66.58 | 2 | 9.2 | 0.0 | 74.5 | 6.4 |
| 3 6 4 | 1.4001 | 66.76 | 2 | 117.6 | 1.2 | 105.3 | 12.7 |
| 5 6 4 | 1.3940 | 67.09 | 2 | 63.1 | 0.3 | 113.8 | 14.7 |
| 6 2 6 | 1.3904 | 67.29 | 2 | 124.2 | 1.3 | 71.2 | 5.7 |
| 2 0 8 | 1.3841 | 67.63 | 2 | 210.9 | 3.7 | 102.4 | 11.8 |
| 6 0 4 | 1.3776 | 67.99 | 2 | 104.9 | 0.9 | 75.6 | 6.4 |
| 1 6 −4 | 1.3757 | 68.10 | 2 | 161.2 | 2.1 | 127.7 | 18.2 |
| 3 0 8 | 1.3752 | 68.13 | 2 | 159.9 | 2.1 | 122.3 | 16.7 |
| 3 0 −5 | 1.3670 | 68.59 | 2 | 197.4 | 3.1 | 74.4 | 6.1 |
| 6 6 3 | 1.3670 | 68.60 | 2 | 93.0 | 0.7 | 74.4 | 6.1 |
| 6 4 6 | 1.3526 | 69.43 | 2 | 107.7 | 0.9 | 94.0 | 9.6 |
| 2 −4 6 | 1.3475 | 69.73 | 2 | 161.3 | 2.0 | 81.0 | 7.1 |
| 1 0 −7 | 1.3468 | 69.77 | 2 | 179.1 | 2.5 | 84.9 | 7.8 |
| 3 6 −4 | 1.3448 | 69.89 | 2 | 59.9 | 0.3 | 92.9 | 9.3 |

### Ordering F2-1

DFT's static cell, in P-1, has a = 4.878, b = 8.320 and c = 11.036 Å, with α = 68.3°, β = 86.1° and γ = 88.1°. The thermal strain comes from the learned potential's phonons in twelve strained cells. To first order it is the elastic compliance times Σ E·γ/V, where E is a mode's energy with its zero-point part, γ its Grüneisen tensor and V the volume. At 300 K that gives 0.56%, 0.64% and −0.20% along a, b and c. The cell then has a = 4.905, b = 8.373 and c = 11.014 Å, with α = 68.7°, β = 86.2° and γ = 88.0°, which is 1.3% larger in volume. The fractional coordinates are left as DFT's.

#### Thermal motion

An atom of mass m has U = Σ E·e·e*/(m·ω²), averaged over the mesh's wave vectors and summed over the branches, where E is a mode's energy with its zero-point part and e the atom's part of its eigenvector. These come from the learned potential's harmonic phonons, on a mesh of 12×8×6. A finite mesh misses a little of the longest waves' motion. At 300 K the distinct sites have the following, in Å², with B = 8π²U for the mean.

| Element and Wyckoff letter | x | y | z | Least U | Middle | Greatest | Mean U | B |
| --- | --- | --- | --- | --- | --- | --- | --- | --- |
| O i | 0.1648 | 0.0195 | 0.8924 | 0.0061 | 0.0117 | 0.0205 | 0.0128 | 1.01 |
| O i | 0.7602 | 0.2985 | 0.8871 | 0.0096 | 0.0197 | 0.0337 | 0.0210 | 1.66 |
| O i | 0.7273 | 0.2087 | 0.4653 | 0.0077 | 0.0153 | 0.0232 | 0.0154 | 1.22 |
| O i | 0.3329 | 0.5090 | 0.7507 | 0.0084 | 0.0098 | 0.0222 | 0.0135 | 1.06 |
| O i | 0.6016 | 0.0718 | 0.7200 | 0.0066 | 0.0119 | 0.0239 | 0.0141 | 1.11 |
| O i | 0.1114 | 0.1469 | 0.6336 | 0.0080 | 0.0108 | 0.0352 | 0.0180 | 1.42 |
| O i | 0.8519 | 0.6594 | 0.7074 | 0.0079 | 0.0109 | 0.0275 | 0.0154 | 1.22 |
| O i | 0.7502 | 0.4025 | 0.6063 | 0.0107 | 0.0137 | 0.0355 | 0.0200 | 1.58 |
| O i | 0.2508 | 0.8182 | 0.7648 | 0.0074 | 0.0147 | 0.0230 | 0.0150 | 1.19 |
| Si i | 0.8209 | 0.3045 | 0.3127 | 0.0068 | 0.0083 | 0.0090 | 0.0080 | 0.63 |
| Si i | 0.2036 | 0.7908 | 0.3938 | 0.0066 | 0.0079 | 0.0104 | 0.0083 | 0.66 |
| Si i | 0.2826 | 0.0172 | 0.7522 | 0.0055 | 0.0084 | 0.0092 | 0.0077 | 0.61 |
| Ge i | 0.6879 | 0.4610 | 0.7434 | 0.0074 | 0.0082 | 0.0134 | 0.0097 | 0.76 |
| Sn i | 0.1067 | 0.2048 | 0.9897 | 0.0096 | 0.0108 | 0.0143 | 0.0116 | 0.91 |

| T (K) | Mean U of O | Mean U of Si | Mean U of Ge | Mean U of Sn |
| --- | --- | --- | --- | --- |
| 0 | 0.0040 | 0.0019 | 0.0016 | 0.0017 |
| 100 | 0.0068 | 0.0034 | 0.0036 | 0.0041 |
| 200 | 0.0113 | 0.0056 | 0.0066 | 0.0078 |
| 300 | 0.0161 | 0.0080 | 0.0097 | 0.0116 |
| 400 | 0.0211 | 0.0105 | 0.0128 | 0.0153 |
| 600 | 0.0312 | 0.0154 | 0.0190 | 0.0229 |
| 900 | 0.0464 | 0.0230 | 0.0285 | 0.0344 |

#### The strongest X-ray line, worked through

For 0 2 2, d = 3.8458 Å, so 2θ = 23.11° and sin θ/λ = 0.1300 per Å. Each element's sum is over its atoms in the calculated cell of 28, and holds their phases and thermal factors.

| Element | f (electrons) | Sum, real part | Imaginary part |
| --- | --- | --- | --- |
| O | 6.80 | −4.206 | 0.000 |
| Si | 11.29 | −3.070 | 0.000 |
| Ge | 28.32 | −1.657 | 0.000 |
| Sn | 44.54 | −1.510 | 0.000 |

Adding f times each sum gives |F| = 177.5 electrons. The line's strength is |F|² times the number of equivalent reflections, 2, times the Lorentz and polarisation factor (1 + cos²2θ)/(sin²θ·cos θ) = 47.0. Neutrons have the same form without the factor 1 + cos²2θ.

#### Lines

From 2θ = 3.1° to 70°, 285 distinct reflections reach 1% of the strongest for X-rays or for neutrons. These are the 150 strongest. Reflections that overlap are listed apart.

| h k l | d (Å) | 2θ (°) | Equivalents | X-ray F (electrons) | X-ray strength (strongest = 100) | Neutron F (fm) | Neutron strength (strongest = 100) |
| --- | --- | --- | --- | --- | --- | --- | --- |
| 0 0 1 | 10.2442 | 8.62 | 2 | 44.5 | 47.0 | 12.3 | 29.1 |
| 0 1 1 | 7.6916 | 11.50 | 2 | 54.2 | 39.0 | 14.3 | 22.4 |
| 0 1 2 | 5.2394 | 16.91 | 2 | 77.7 | 36.6 | 18.9 | 18.2 |
| 0 0 2 | 5.1221 | 17.30 | 2 | 36.7 | 7.8 | 43.2 | 90.6 |
| 1 0 0 | 4.8943 | 18.11 | 2 | 68.7 | 24.9 | 13.3 | 7.9 |
| 1 0 1 | 4.5178 | 19.63 | 2 | 48.6 | 10.5 | 8.2 | 2.6 |
| 1 0 −1 | 4.3210 | 20.54 | 2 | 77.3 | 24.3 | 6.4 | 1.4 |
| 1 1 1 | 4.2351 | 20.96 | 2 | 11.5 | 0.5 | 12.9 | 5.6 |
| 0 2 1 | 4.1830 | 21.22 | 2 | 30.4 | 3.5 | 17.7 | 10.3 |
| 1 1 0 | 4.1678 | 21.30 | 2 | 69.7 | 18.3 | 47.8 | 74.0 |
| 1 −1 0 | 4.1240 | 21.53 | 2 | 8.7 | 0.3 | 26.6 | 22.5 |
| 0 2 0 | 3.9000 | 22.78 | 2 | 40.8 | 5.4 | 2.6 | 0.2 |
| 0 2 2 | 3.8458 | 23.11 | 2 | 177.5 | 100.0 | 60.1 | 100.0 |
| 0 1 −2 | 3.7094 | 23.97 | 2 | 60.6 | 10.8 | 15.9 | 6.5 |
| 0 1 3 | 3.6512 | 24.36 | 2 | 66.8 | 12.7 | 30.8 | 23.7 |
| 1 −1 1 | 3.6489 | 24.37 | 2 | 183.9 | 96.0 | 59.8 | 89.4 |
| 1 0 2 | 3.6442 | 24.41 | 2 | 121.3 | 41.7 | 33.8 | 28.5 |
| 1 1 −1 | 3.5705 | 24.92 | 2 | 121.5 | 40.0 | 37.1 | 33.0 |
| −1 1 2 | 3.4637 | 25.70 | 2 | 73.4 | 13.7 | 9.2 | 1.9 |
| 1 0 −2 | 3.4416 | 25.87 | 2 | 69.3 | 12.0 | 11.2 | 2.8 |
| 0 0 3 | 3.4147 | 26.07 | 2 | 123.9 | 37.9 | 29.4 | 18.9 |
| 0 2 −1 | 3.2721 | 27.23 | 2 | 52.6 | 6.2 | 4.3 | 0.4 |
| 1 2 1 | 3.2378 | 27.53 | 2 | 70.6 | 11.0 | 5.9 | 0.7 |
| 0 2 3 | 3.2086 | 27.78 | 2 | 62.7 | 8.5 | 16.9 | 5.6 |
| −1 2 1 | 3.1249 | 28.54 | 2 | 34.7 | 2.4 | 16.9 | 5.3 |
| 1 2 2 | 3.1073 | 28.71 | 2 | 12.2 | 0.3 | 21.3 | 8.3 |
| 1 2 0 | 3.0677 | 29.09 | 2 | 156.3 | 47.7 | 42.9 | 32.8 |
| 1 −1 2 | 3.0086 | 29.67 | 2 | 69.6 | 9.1 | 13.4 | 3.1 |
| 1 1 −2 | 2.9065 | 30.74 | 2 | 61.3 | 6.5 | 3.3 | 0.2 |
| 1 0 3 | 2.8788 | 31.04 | 2 | 80.9 | 11.1 | 8.2 | 1.1 |
| −1 1 3 | 2.8373 | 31.51 | 2 | 129.6 | 27.6 | 28.0 | 12.1 |
| 0 1 −3 | 2.7801 | 32.17 | 2 | 45.8 | 3.3 | 39.3 | 22.7 |
| 0 3 1 | 2.7706 | 32.28 | 2 | 26.8 | 1.1 | 48.4 | 34.3 |
| 1 2 3 | 2.7649 | 32.35 | 2 | 66.0 | 6.8 | 9.7 | 1.4 |
| 0 3 2 | 2.7558 | 32.46 | 2 | 73.8 | 8.4 | 24.9 | 9.0 |
| 1 0 −3 | 2.7282 | 32.80 | 2 | 70.0 | 7.4 | 28.1 | 11.2 |
| 1 2 −1 | 2.7097 | 33.03 | 2 | 72.3 | 7.8 | 17.7 | 4.4 |
| 0 2 −2 | 2.6716 | 33.52 | 2 | 114.6 | 18.9 | 24.6 | 8.3 |
| 0 2 4 | 2.6197 | 34.20 | 2 | 53.7 | 4.0 | 48.3 | 30.7 |
| −1 2 3 | 2.6086 | 34.35 | 2 | 63.2 | 5.5 | 19.7 | 5.1 |
| 0 3 0 | 2.6000 | 34.47 | 2 | 79.4 | 8.5 | 15.9 | 3.3 |
| 0 3 3 | 2.5639 | 34.97 | 2 | 110.8 | 16.1 | 19.6 | 4.9 |
| 0 0 4 | 2.5611 | 35.01 | 2 | 127.5 | 21.3 | 28.5 | 10.3 |
| 2 0 0 | 2.4471 | 36.69 | 2 | 111.6 | 14.7 | 79.5 | 73.0 |
| 1 3 2 | 2.4470 | 36.70 | 2 | 81.3 | 7.8 | 22.0 | 5.6 |
| 2 0 1 | 2.4115 | 37.26 | 2 | 80.7 | 7.4 | 29.1 | 9.5 |
| −1 3 1 | 2.3827 | 37.72 | 2 | 126.4 | 17.7 | 0.4 | 0.0 |
| 1 2 4 | 2.3762 | 37.83 | 2 | 99.3 | 10.9 | 11.3 | 1.4 |
| 1 1 −3 | 2.3745 | 37.86 | 2 | 33.7 | 1.3 | 49.3 | 26.6 |
| 2 1 1 | 2.3696 | 37.94 | 2 | 88.2 | 8.5 | 11.6 | 1.5 |
| 1 −2 2 | 2.3668 | 37.99 | 2 | 21.8 | 0.5 | 58.2 | 36.8 |
| 0 3 −1 | 2.3272 | 38.66 | 2 | 84.4 | 7.5 | 17.0 | 3.0 |
| 2 −1 0 | 2.3271 | 38.66 | 2 | 110.2 | 12.8 | 44.4 | 20.8 |
| 1 0 4 | 2.3244 | 38.71 | 2 | 20.5 | 0.4 | 32.3 | 10.9 |
| −2 1 1 | 2.2961 | 39.20 | 2 | 78.2 | 6.2 | 18.3 | 3.4 |
| 0 3 4 | 2.2843 | 39.41 | 2 | 85.7 | 7.4 | 35.9 | 13.1 |
| 2 1 2 | 2.2759 | 39.57 | 2 | 72.6 | 5.3 | 18.4 | 3.4 |
| 2 0 2 | 2.2589 | 39.88 | 2 | 78.2 | 6.0 | 24.2 | 5.8 |
| −1 2 4 | 2.2484 | 40.07 | 2 | 19.6 | 0.4 | 49.8 | 24.5 |
| 2 1 −1 | 2.2067 | 40.86 | 2 | 58.6 | 3.2 | 34.6 | 11.4 |
| 0 2 −3 | 2.2039 | 40.92 | 2 | 82.7 | 6.3 | 0.2 | 0.0 |
| 0 1 5 | 2.1856 | 41.27 | 2 | 37.4 | 1.3 | 26.0 | 6.3 |
| 0 2 5 | 2.1650 | 41.68 | 2 | 88.1 | 6.9 | 28.6 | 7.5 |
| 2 0 −2 | 2.1605 | 41.77 | 2 | 65.6 | 3.8 | 24.0 | 5.3 |
| 1 3 4 | 2.1204 | 42.60 | 2 | 37.6 | 1.2 | 25.6 | 5.8 |
| 0 4 2 | 2.0915 | 43.22 | 2 | 36.4 | 1.1 | 32.0 | 8.8 |
| 1 2 5 | 2.0309 | 44.58 | 2 | 87.5 | 5.9 | 38.6 | 12.2 |
| −1 3 4 | 2.0229 | 44.76 | 2 | 96.7 | 7.1 | 19.5 | 3.1 |
| −2 2 2 | 2.0154 | 44.94 | 2 | 89.2 | 6.0 | 21.4 | 3.7 |
| 2 1 −2 | 2.0098 | 45.07 | 2 | 85.1 | 5.4 | 5.8 | 0.3 |
| 0 3 5 | 1.9991 | 45.33 | 2 | 67.8 | 3.4 | 30.2 | 7.3 |
| 1 2 −3 | 1.9872 | 45.62 | 2 | 137.0 | 13.7 | 55.5 | 24.2 |
| 2 2 −1 | 1.9518 | 46.49 | 2 | 97.0 | 6.6 | 40.6 | 12.5 |
| 0 4 0 | 1.9500 | 46.53 | 2 | 82.8 | 4.8 | 27.7 | 5.8 |
| 1 4 2 | 1.9487 | 46.57 | 2 | 130.6 | 11.8 | 51.2 | 19.9 |
| 1 4 1 | 1.9129 | 47.49 | 2 | 80.6 | 4.3 | 39.1 | 11.2 |
| 1 3 5 | 1.8942 | 47.99 | 2 | 51.9 | 1.7 | 32.5 | 7.6 |
| −1 4 1 | 1.8806 | 48.36 | 2 | 45.6 | 1.3 | 45.2 | 14.5 |
| 2 −1 3 | 1.8768 | 48.46 | 2 | 129.1 | 10.6 | 59.4 | 25.0 |
| 1 3 −2 | 1.8736 | 48.55 | 2 | 43.5 | 1.2 | 35.8 | 9.0 |
| 2 3 2 | 1.8704 | 48.64 | 2 | 59.5 | 2.2 | 45.1 | 14.3 |
| 2 2 4 | 1.8506 | 49.19 | 2 | 94.1 | 5.4 | 14.1 | 1.4 |
| 0 2 6 | 1.8256 | 49.91 | 2 | 107.7 | 6.9 | 52.6 | 18.7 |
| 2 −2 2 | 1.8244 | 49.95 | 2 | 63.6 | 2.4 | 33.2 | 7.4 |
| 1 4 4 | 1.8239 | 49.97 | 2 | 15.9 | 0.1 | 37.9 | 9.7 |
| 1 4 0 | 1.8189 | 50.11 | 2 | 10.1 | 0.1 | 37.3 | 9.3 |
| 0 1 6 | 1.8104 | 50.36 | 2 | 93.0 | 5.0 | 38.0 | 9.6 |
| −1 3 5 | 1.8101 | 50.37 | 2 | 129.4 | 9.7 | 48.8 | 15.8 |
| −2 3 1 | 1.8092 | 50.40 | 2 | 84.3 | 4.1 | 33.5 | 7.4 |
| −2 3 2 | 1.7918 | 50.92 | 2 | 84.6 | 4.0 | 38.9 | 9.9 |
| −2 1 4 | 1.7702 | 51.59 | 2 | 96.4 | 5.1 | 4.5 | 0.1 |
| 1 −2 4 | 1.7553 | 52.06 | 2 | 77.2 | 3.2 | 48.9 | 15.0 |
| 1 −1 5 | 1.7384 | 52.61 | 2 | 97.8 | 5.0 | 32.6 | 6.6 |
| −2 2 4 | 1.7318 | 52.82 | 2 | 34.4 | 0.6 | 37.5 | 8.7 |
| 2 3 4 | 1.7234 | 53.10 | 2 | 23.6 | 0.3 | 32.6 | 6.5 |
| 2 0 −4 | 1.7208 | 53.18 | 2 | 60.3 | 1.9 | 28.5 | 4.9 |
| 0 0 6 | 1.7074 | 53.64 | 2 | 19.3 | 0.2 | 46.3 | 12.8 |
| 1 4 −1 | 1.6895 | 54.25 | 2 | 85.2 | 3.6 | 35.3 | 7.3 |
| 1 −3 3 | 1.6855 | 54.39 | 2 | 105.6 | 5.4 | 37.7 | 8.3 |
| 2 −1 4 | 1.6781 | 54.65 | 2 | 87.5 | 3.7 | 33.9 | 6.7 |
| 0 5 2 | 1.6704 | 54.92 | 2 | 92.1 | 4.0 | 43.7 | 11.0 |
| 0 5 3 | 1.6650 | 55.12 | 2 | 9.3 | 0.0 | 37.6 | 8.1 |
| −1 1 6 | 1.6640 | 55.15 | 2 | 89.5 | 3.8 | 39.4 | 8.9 |
| 1 0 6 | 1.6416 | 55.97 | 2 | 82.5 | 3.1 | 29.7 | 4.9 |
| 0 4 −2 | 1.6361 | 56.18 | 2 | 43.5 | 0.9 | 42.5 | 10.0 |
| 0 5 1 | 1.6327 | 56.30 | 2 | 111.3 | 5.6 | 32.1 | 5.7 |
| −2 3 4 | 1.6210 | 56.75 | 2 | 6.5 | 0.0 | 40.3 | 8.9 |
| 2 2 −3 | 1.6135 | 57.03 | 2 | 30.4 | 0.4 | 30.5 | 5.0 |
| 0 4 6 | 1.6043 | 57.39 | 2 | 50.4 | 1.1 | 48.5 | 12.7 |
| 2 1 −4 | 1.6030 | 57.44 | 2 | 74.7 | 2.4 | 31.4 | 5.3 |
| 3 1 0 | 1.6006 | 57.53 | 2 | 137.6 | 8.1 | 78.9 | 33.3 |
| 3 −1 0 | 1.5931 | 57.83 | 2 | 52.2 | 1.2 | 32.4 | 5.6 |
| 2 −3 2 | 1.5773 | 58.47 | 2 | 92.0 | 3.5 | 34.7 | 6.3 |
| 3 −1 1 | 1.5699 | 58.77 | 2 | 22.0 | 0.2 | 46.4 | 11.2 |
| 0 3 −4 | 1.5634 | 59.04 | 2 | 72.3 | 2.1 | 36.4 | 6.8 |
| −2 4 2 | 1.5624 | 59.08 | 2 | 38.6 | 0.6 | 38.2 | 7.5 |
| 1 4 6 | 1.5539 | 59.43 | 2 | 101.1 | 4.1 | 34.4 | 6.0 |
| 0 1 7 | 1.5432 | 59.89 | 2 | 29.6 | 0.3 | 46.2 | 10.8 |
| 3 2 1 | 1.5388 | 60.08 | 2 | 58.5 | 1.3 | 33.9 | 5.8 |
| 0 5 5 | 1.5383 | 60.10 | 2 | 152.4 | 9.0 | 73.2 | 26.8 |
| 3 2 2 | 1.5322 | 60.36 | 2 | 71.9 | 2.0 | 43.8 | 9.5 |
| 1 2 7 | 1.5244 | 60.70 | 2 | 91.6 | 3.2 | 41.9 | 8.6 |
| 2 −4 0 | 1.5164 | 61.06 | 2 | 112.0 | 4.7 | 37.0 | 6.7 |
| 3 2 0 | 1.5114 | 61.28 | 2 | 68.2 | 1.7 | 40.4 | 7.9 |
| 1 1 7 | 1.4989 | 61.85 | 2 | 56.9 | 1.2 | 48.5 | 11.3 |
| 3 −2 0 | 1.4988 | 61.85 | 2 | 104.7 | 4.0 | 36.6 | 6.4 |
| 1 5 0 | 1.4914 | 62.19 | 2 | 85.2 | 2.6 | 42.0 | 8.4 |
| 0 5 −1 | 1.4653 | 63.43 | 2 | 15.0 | 0.1 | 43.8 | 8.9 |
| 1 1 −6 | 1.4607 | 63.65 | 2 | 82.2 | 2.3 | 49.1 | 11.1 |
| 3 0 −3 | 1.4403 | 64.66 | 2 | 81.6 | 2.2 | 64.4 | 18.7 |
| 2 0 6 | 1.4394 | 64.71 | 2 | 70.6 | 1.6 | 43.5 | 8.5 |
| 3 −1 3 | 1.4338 | 64.99 | 2 | 115.6 | 4.4 | 53.8 | 12.9 |
| 3 3 2 | 1.4312 | 65.12 | 2 | 98.7 | 3.2 | 42.7 | 8.1 |
| −2 2 6 | 1.4187 | 65.77 | 2 | 101.6 | 3.3 | 56.1 | 13.8 |
| 3 0 4 | 1.4131 | 66.07 | 2 | 53.8 | 0.9 | 47.0 | 9.6 |
| 3 −2 2 | 1.4060 | 66.44 | 2 | 17.6 | 0.1 | 44.6 | 8.6 |
| 1 5 6 | 1.4043 | 66.53 | 2 | 9.1 | 0.0 | 48.2 | 10.1 |
| 2 5 3 | 1.4032 | 66.59 | 2 | 66.3 | 1.4 | 37.3 | 6.0 |
| 1 −5 1 | 1.4026 | 66.62 | 2 | 89.8 | 2.5 | 49.3 | 10.5 |
| 0 2 −6 | 1.3901 | 67.30 | 2 | 108.1 | 3.5 | 38.4 | 6.3 |
| 0 6 2 | 1.3853 | 67.57 | 2 | 34.4 | 0.4 | 36.5 | 5.6 |
| 0 3 −5 | 1.3840 | 67.64 | 2 | 93.7 | 2.6 | 66.1 | 18.5 |
| 3 2 −2 | 1.3790 | 67.92 | 2 | 86.0 | 2.2 | 58.5 | 14.4 |
| 3 −3 0 | 1.3747 | 68.16 | 2 | 61.5 | 1.1 | 53.1 | 11.8 |
| 0 2 8 | 1.3728 | 68.26 | 2 | 32.8 | 0.3 | 39.6 | 6.6 |
| 2 −4 2 | 1.3654 | 68.69 | 2 | 48.0 | 0.7 | 45.9 | 8.7 |
| 2 0 −6 | 1.3641 | 68.76 | 2 | 60.7 | 1.1 | 44.5 | 8.2 |
| 3 1 5 | 1.3496 | 69.61 | 2 | 83.9 | 2.0 | 35.2 | 5.0 |
| −3 2 4 | 1.3453 | 69.86 | 2 | 69.3 | 1.4 | 40.1 | 6.5 |
| 1 2 8 | 1.3449 | 69.89 | 2 | 79.6 | 1.8 | 38.7 | 6.1 |

### Limits

Texture, absorption, anomalous scattering and diffuse scattering are left out. Each ordering is periodic, so lines that come only from its order would be weaker, broader or absent in a disordered sample. With the force constants interpolated between the supercell's own wave vectors, ordering F2-19 has imaginary modes down to 0.34i THz, which are left out of any sum that meets them. At q = (−1/17, 1/17, −4/17) in the conventional cell's reciprocal axes, interpolation gives 0.34i THz, and a supercell that holds that wave vector gives 0.48 THz. So that mode is an artefact of the interpolation. False softness tends to overstate the atoms' thermal motion, and makes other values that hang on the lowest modes less sure. With the force constants interpolated between the supercell's own wave vectors, ordering F2-123 has imaginary modes down to 0.30i THz, which are left out of any sum that meets them. At q = (−1/17, 1/17, −4/17) in the conventional cell's reciprocal axes, interpolation gives 0.30i THz, and a supercell that holds that wave vector gives 0.48 THz. So that mode is an artefact of the interpolation. With the force constants interpolated between the supercell's own wave vectors, ordering F2-205 has imaginary modes down to 0.07i THz, which are left out of any sum that meets them. At q = (0, 0, 1/8) in the conventional cell's reciprocal axes, interpolation gives 0.07i THz, and a supercell that holds that wave vector gives 0.31 THz. So that mode is an artefact of the interpolation. With the force constants interpolated between the supercell's own wave vectors, ordering F2-1 has imaginary modes down to 0.28i THz, which are left out of any sum that meets them. At q = (0, 1/8, 1/8) in the conventional cell's reciprocal axes, interpolation gives 0.28i THz, and a supercell that holds that wave vector gives 0.36 THz. So that mode is an artefact of the interpolation. No separate long-range electric term is added to the phonons, so the splitting of longitudinal from transverse optical modes is missing at Γ and rough near it.

## Local structure and the atoms' vibrations of polymorph F2

The phonons here are calculated in the learned interatomic potential that was used for the structure search.

Total scattering and X-ray absorption fine structure see distances between atoms, blurred by vibration. Neighbours tend to move together, so the blur is less than their separate motions would give. For two atoms joined by the unit vector d, the mean square relative displacement is σ² = d·U₁·d + d·U₂·d − 2⟨(d·u₁)(d·u₂)⟩, where U is an atom's own mean square displacement and the last term is summed over all the phonons with their phases.

Polymorph F2 is an ensemble of orderings. This covers ordering F2-19 (P1, 56 atoms), ordering F2-123 (P1, 56 atoms), ordering F2-205 (P1, 56 atoms) and ordering F2-1 (P-1, 28 atoms), which stand for 51%, 25%, 18% and 6% of its weight at 300 K, each for itself and for any uncalculated orderings that are assigned to it.

### Ordering F2-19

The phonons are the learned potential's, from a supercell of 2800 atoms and a mesh of 8×6×6 wave vectors. Distances are those of its static structure, with no thermal expansion.

#### Near contacts

Each row is a set of contacts that symmetry makes equal, in the first shell of its two elements. Two elements are listed if their shortest distance is within 1.25 times the larger of their nearest-neighbour distances. A shell ends at the widest gap in their distances that begins within 1.35 times the shortest. σ² is in Å². The last column is the share of the two atoms' separate motion at 300 K that their moving together removes.

| Pair | Length (Å) | In the primitive cell | σ² at 20 K | σ² at 100 K | σ² at 200 K | σ² at 300 K | σ² at 450 K | σ² at 600 K | Correlation |
| --- | --- | --- | --- | --- | --- | --- | --- | --- | --- |
| Si–O | 1.586 | 1 | 0.0016 | 0.0016 | 0.0016 | 0.0017 | 0.0018 | 0.0020 | 91% |
| Si–O | 1.605 | 1 | 0.0016 | 0.0017 | 0.0017 | 0.0017 | 0.0019 | 0.0021 | 90% |
| Si–O | 1.606 | 1 | 0.0016 | 0.0017 | 0.0017 | 0.0017 | 0.0019 | 0.0021 | 88% |
| Si–O | 1.606 | 1 | 0.0017 | 0.0017 | 0.0017 | 0.0018 | 0.0019 | 0.0022 | 91% |
| Si–O | 1.607 | 1 | 0.0017 | 0.0017 | 0.0017 | 0.0017 | 0.0019 | 0.0022 | 89% |
| Si–O | 1.608 | 1 | 0.0017 | 0.0017 | 0.0017 | 0.0018 | 0.0019 | 0.0022 | 89% |
| Si–O | 1.608 | 1 | 0.0017 | 0.0017 | 0.0017 | 0.0018 | 0.0019 | 0.0022 | 89% |
| Si–O | 1.608 | 1 | 0.0017 | 0.0017 | 0.0017 | 0.0018 | 0.0019 | 0.0022 | 91% |
| Si–O | 1.608 | 1 | 0.0017 | 0.0017 | 0.0017 | 0.0018 | 0.0019 | 0.0022 | 90% |
| Si–O | 1.609 | 1 | 0.0017 | 0.0017 | 0.0017 | 0.0018 | 0.0019 | 0.0022 | 89% |
| Si–O | 1.609 | 1 | 0.0017 | 0.0017 | 0.0017 | 0.0018 | 0.0019 | 0.0022 | 88% |
| Si–O | 1.610 | 1 | 0.0017 | 0.0017 | 0.0017 | 0.0018 | 0.0019 | 0.0022 | 90% |
| Si–O | 1.610 | 1 | 0.0017 | 0.0017 | 0.0017 | 0.0018 | 0.0019 | 0.0022 | 91% |
| Si–O | 1.610 | 1 | 0.0017 | 0.0017 | 0.0017 | 0.0018 | 0.0019 | 0.0022 | 89% |
| Si–O | 1.610 | 1 | 0.0017 | 0.0017 | 0.0017 | 0.0018 | 0.0019 | 0.0022 | 88% |
| Si–O | 1.610 | 1 | 0.0017 | 0.0017 | 0.0017 | 0.0018 | 0.0020 | 0.0022 | 92% |
| Si–O | 1.610 | 1 | 0.0017 | 0.0017 | 0.0017 | 0.0018 | 0.0020 | 0.0022 | 88% |
| Si–O | 1.611 | 1 | 0.0017 | 0.0017 | 0.0017 | 0.0018 | 0.0020 | 0.0022 | 90% |
| Si–O | 1.611 | 1 | 0.0017 | 0.0017 | 0.0017 | 0.0018 | 0.0020 | 0.0022 | 91% |
| Si–O | 1.611 | 1 | 0.0017 | 0.0017 | 0.0017 | 0.0018 | 0.0019 | 0.0022 | 89% |
| Si–O | 1.612 | 1 | 0.0017 | 0.0017 | 0.0017 | 0.0018 | 0.0020 | 0.0022 | 90% |
| Si–O | 1.612 | 1 | 0.0017 | 0.0017 | 0.0017 | 0.0018 | 0.0020 | 0.0022 | 89% |
| Si–O | 1.612 | 1 | 0.0017 | 0.0017 | 0.0017 | 0.0018 | 0.0020 | 0.0022 | 89% |
| Si–O | 1.612 | 1 | 0.0017 | 0.0017 | 0.0017 | 0.0018 | 0.0020 | 0.0022 | 88% |
| Si–O | 1.613 | 1 | 0.0017 | 0.0017 | 0.0017 | 0.0018 | 0.0020 | 0.0022 | 88% |
| Si–O | 1.613 | 1 | 0.0017 | 0.0017 | 0.0018 | 0.0018 | 0.0020 | 0.0022 | 92% |
| Si–O | 1.613 | 1 | 0.0017 | 0.0017 | 0.0017 | 0.0018 | 0.0020 | 0.0022 | 89% |
| Si–O | 1.614 | 1 | 0.0017 | 0.0017 | 0.0017 | 0.0018 | 0.0020 | 0.0022 | 89% |
| Si–O | 1.614 | 1 | 0.0017 | 0.0017 | 0.0017 | 0.0018 | 0.0020 | 0.0022 | 89% |
| Si–O | 1.615 | 1 | 0.0017 | 0.0017 | 0.0017 | 0.0018 | 0.0020 | 0.0022 | 90% |
| Si–O | 1.615 | 1 | 0.0017 | 0.0017 | 0.0018 | 0.0018 | 0.0020 | 0.0022 | 88% |
| Si–O | 1.615 | 1 | 0.0017 | 0.0017 | 0.0018 | 0.0018 | 0.0020 | 0.0023 | 89% |
| Si–O | 1.615 | 1 | 0.0017 | 0.0017 | 0.0017 | 0.0018 | 0.0020 | 0.0023 | 90% |
| Si–O | 1.615 | 1 | 0.0017 | 0.0017 | 0.0017 | 0.0018 | 0.0020 | 0.0023 | 90% |
| Si–O | 1.616 | 1 | 0.0017 | 0.0017 | 0.0018 | 0.0018 | 0.0020 | 0.0023 | 89% |
| Si–O | 1.618 | 1 | 0.0018 | 0.0018 | 0.0018 | 0.0019 | 0.0020 | 0.0023 | 89% |
| Si–O | 1.618 | 1 | 0.0017 | 0.0017 | 0.0018 | 0.0018 | 0.0020 | 0.0023 | 90% |
| Si–O | 1.618 | 1 | 0.0018 | 0.0018 | 0.0018 | 0.0018 | 0.0020 | 0.0023 | 87% |
| Si–O | 1.619 | 1 | 0.0017 | 0.0017 | 0.0018 | 0.0018 | 0.0020 | 0.0023 | 88% |
| Si–O | 1.619 | 1 | 0.0017 | 0.0018 | 0.0018 | 0.0018 | 0.0020 | 0.0023 | 90% |
| Si–O | 1.619 | 1 | 0.0017 | 0.0017 | 0.0018 | 0.0018 | 0.0020 | 0.0023 | 89% |
| Si–O | 1.620 | 1 | 0.0018 | 0.0018 | 0.0018 | 0.0019 | 0.0020 | 0.0023 | 87% |
| Si–O | 1.621 | 1 | 0.0018 | 0.0018 | 0.0018 | 0.0019 | 0.0020 | 0.0023 | 86% |
| Si–O | 1.621 | 1 | 0.0018 | 0.0018 | 0.0018 | 0.0019 | 0.0021 | 0.0023 | 89% |
| Si–O | 1.623 | 1 | 0.0018 | 0.0018 | 0.0018 | 0.0019 | 0.0021 | 0.0023 | 90% |
| Si–O | 1.625 | 1 | 0.0017 | 0.0018 | 0.0018 | 0.0018 | 0.0020 | 0.0023 | 89% |
| Si–O | 1.625 | 1 | 0.0018 | 0.0018 | 0.0018 | 0.0019 | 0.0021 | 0.0023 | 92% |
| Si–O | 1.632 | 1 | 0.0018 | 0.0018 | 0.0018 | 0.0019 | 0.0021 | 0.0024 | 88% |
| Ge–O | 1.700 | 1 | 0.0015 | 0.0015 | 0.0016 | 0.0016 | 0.0018 | 0.0021 | 93% |
| Ge–O | 1.700 | 1 | 0.0015 | 0.0015 | 0.0016 | 0.0016 | 0.0018 | 0.0021 | 92% |
| Ge–O | 1.701 | 1 | 0.0015 | 0.0015 | 0.0016 | 0.0016 | 0.0018 | 0.0021 | 92% |
| Ge–O | 1.720 | 1 | 0.0015 | 0.0016 | 0.0016 | 0.0017 | 0.0019 | 0.0023 | 89% |
| Ge–O | 1.727 | 1 | 0.0016 | 0.0016 | 0.0016 | 0.0017 | 0.0020 | 0.0023 | 90% |
| Ge–O | 1.729 | 1 | 0.0016 | 0.0016 | 0.0016 | 0.0018 | 0.0020 | 0.0024 | 91% |
| Ge–O | 1.731 | 1 | 0.0016 | 0.0016 | 0.0017 | 0.0018 | 0.0020 | 0.0024 | 88% |
| Ge–O | 1.737 | 1 | 0.0016 | 0.0016 | 0.0017 | 0.0018 | 0.0021 | 0.0024 | 91% |
| Ge–O | 1.738 | 1 | 0.0016 | 0.0016 | 0.0017 | 0.0018 | 0.0021 | 0.0024 | 90% |
| Ge–O | 1.741 | 1 | 0.0016 | 0.0016 | 0.0017 | 0.0018 | 0.0021 | 0.0025 | 93% |
| Ge–O | 1.743 | 1 | 0.0016 | 0.0017 | 0.0017 | 0.0018 | 0.0021 | 0.0025 | 89% |
| Ge–O | 1.743 | 1 | 0.0017 | 0.0017 | 0.0017 | 0.0018 | 0.0021 | 0.0025 | 93% |
| Ge–O | 1.745 | 1 | 0.0017 | 0.0017 | 0.0017 | 0.0018 | 0.0021 | 0.0025 | 93% |
| Ge–O | 1.746 | 1 | 0.0017 | 0.0017 | 0.0017 | 0.0019 | 0.0022 | 0.0026 | 89% |
| Ge–O | 1.747 | 1 | 0.0017 | 0.0017 | 0.0017 | 0.0019 | 0.0022 | 0.0026 | 89% |
| Ge–O | 1.754 | 1 | 0.0017 | 0.0017 | 0.0018 | 0.0019 | 0.0022 | 0.0027 | 89% |
| Sn–O | 2.038 | 1 | 0.0021 | 0.0022 | 0.0024 | 0.0029 | 0.0037 | 0.0046 | 89% |
| Sn–O | 2.040 | 1 | 0.0021 | 0.0022 | 0.0025 | 0.0029 | 0.0038 | 0.0047 | 89% |
| Sn–O | 2.043 | 1 | 0.0022 | 0.0022 | 0.0025 | 0.0030 | 0.0038 | 0.0048 | 89% |
| Sn–O | 2.047 | 1 | 0.0022 | 0.0023 | 0.0026 | 0.0030 | 0.0039 | 0.0049 | 89% |
| Sn–O | 2.177 | 1 | 0.0027 | 0.0030 | 0.0039 | 0.0050 | 0.0068 | 0.0087 | 76% |
| Sn–O | 2.177 | 1 | 0.0027 | 0.0030 | 0.0039 | 0.0050 | 0.0068 | 0.0087 | 76% |
| Sn–O | 2.178 | 1 | 0.0027 | 0.0030 | 0.0039 | 0.0049 | 0.0067 | 0.0086 | 78% |
| Sn–O | 2.180 | 1 | 0.0027 | 0.0030 | 0.0039 | 0.0050 | 0.0068 | 0.0087 | 75% |
| Sn–O | 2.219 | 1 | 0.0033 | 0.0036 | 0.0046 | 0.0059 | 0.0081 | 0.0105 | 73% |
| Sn–O | 2.219 | 1 | 0.0033 | 0.0036 | 0.0046 | 0.0059 | 0.0081 | 0.0105 | 75% |
| Sn–O | 2.221 | 1 | 0.0033 | 0.0036 | 0.0045 | 0.0058 | 0.0080 | 0.0104 | 76% |
| Sn–O | 2.225 | 1 | 0.0033 | 0.0037 | 0.0047 | 0.0061 | 0.0085 | 0.0109 | 73% |

Where a shell is narrow, a measurement sees its thermal σ² and the static variance of its lengths added together. By kind, and split at any gap of over 0.2 Å, these are:

| Pair | Contacts in the primitive cell | Mean length (Å) | Static variance (Å²) | Thermal σ² at 20 K (Å²) | At 300 K | Range of lengths (Å) | Range of σ² at 300 K |
| --- | --- | --- | --- | --- | --- | --- | --- |
| Si–O | 48 | 1.613 | 0.0000 | 0.0017 | 0.0018 | 1.586 to 1.632 | 0.0017 to 0.0019 |
| Ge–O | 16 | 1.731 | 0.0003 | 0.0016 | 0.0018 | 1.700 to 1.754 | 0.0016 to 0.0019 |
| Sn–O | 12 | 2.147 | 0.0058 | 0.0027 | 0.0046 | 2.038 to 2.225 | 0.0029 to 0.0061 |

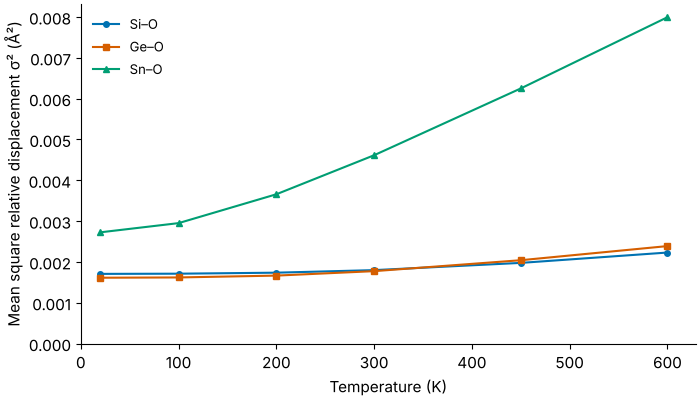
The mean σ² of each kind of near contact in ordering F2-19. A stiff bond has a small value that rises slowly.

#### Pair distribution

Every pair within 13.5 Å adds a Gaussian of variance σ² at its distance. With ρᵢⱼ(r) the pairs of two elements per Å and per atom, each counted from both of its atoms, ρ the atoms per Å³ and w an element's weight, G(r) = Σ wᵢ·wⱼ·ρᵢⱼ(r)/(⟨w⟩²·r) − 4πr·ρ. Here ρ = 1/15.166. For X-rays w is taken as the atomic number, and for neutrons it is the natural element's scattering length in pymatgen's table. At 300 K, in 1/Å²:

| r (Å) | X-rays | neutrons |
| --- | --- | --- |
| 1.20 | −0.99 | −0.99 |
| 1.30 | −1.08 | −1.08 |
| 1.40 | −1.16 | −1.16 |
| 1.50 | −1.06 | −1.00 |
| 1.60 | 4.16 | 5.91 |
| 1.70 | 2.32 | 2.97 |
| 1.80 | −0.32 | −0.16 |
| 1.90 | −1.53 | −1.55 |
| 2.00 | −0.82 | −1.19 |
| 2.10 | −0.53 | −1.07 |
| 2.20 | −0.43 | −1.05 |
| 2.30 | −1.36 | −1.60 |
| 2.40 | −1.92 | −1.90 |
| 2.50 | −1.67 | −0.78 |
| 2.60 | −0.59 | 2.91 |
| 2.70 | −0.87 | 2.15 |
| 2.80 | −1.63 | −0.24 |
| 2.90 | −1.63 | −0.93 |
| 3.00 | 0.08 | −0.67 |
| 3.10 | 0.64 | −0.65 |
| 3.20 | −0.87 | −1.35 |
| 3.30 | −0.43 | −0.94 |
| 3.40 | 0.91 | −0.28 |
| 3.50 | 2.12 | 0.18 |
| 3.60 | 0.49 | −0.04 |
| 3.70 | −0.68 | −0.34 |
| 3.80 | −0.66 | −0.30 |
| 3.90 | 0.00 | −0.01 |
| 4.00 | 0.52 | 0.14 |
| 4.10 | 0.88 | 0.37 |
| 4.20 | 1.08 | 0.70 |
| 4.30 | 0.54 | 0.32 |
| 4.40 | −0.38 | −0.57 |
| 4.50 | −0.29 | −0.71 |
| 4.60 | 0.18 | −0.41 |
| 4.70 | 0.29 | −0.15 |
| 4.80 | 0.82 | 0.43 |
| 4.90 | 1.54 | 1.20 |
| 5.00 | 1.70 | 1.66 |
| 5.10 | 1.25 | 1.56 |
| 5.20 | 0.67 | 0.98 |
| 5.30 | 0.24 | 0.38 |
| 5.40 | −0.13 | 0.01 |
| 5.50 | −0.41 | −0.24 |
| 5.60 | −0.75 | −0.50 |
| 5.70 | −1.15 | −0.72 |
| 5.80 | −1.13 | −0.53 |
| 5.90 | −0.53 | 0.17 |
| 6.00 | 0.08 | 0.88 |
| 6.10 | 0.34 | 1.00 |
| 6.20 | 0.23 | 0.50 |
| 6.30 | −0.18 | −0.14 |
| 6.40 | −0.41 | −0.46 |
| 6.50 | −0.23 | −0.54 |
| 6.60 | −0.26 | −0.68 |
| 6.70 | −0.74 | −0.88 |
| 6.80 | −1.27 | −1.05 |
| 6.90 | −1.55 | −1.11 |
| 7.00 | −1.41 | −0.89 |
| 7.10 | −0.96 | −0.47 |
| 7.20 | −0.53 | −0.13 |
| 7.30 | −0.22 | 0.13 |
| 7.40 | 0.04 | 0.38 |
| 7.50 | 0.18 | 0.45 |
| 7.60 | 0.20 | 0.22 |
| 7.70 | 0.23 | −0.09 |
| 7.80 | 0.27 | −0.24 |
| 7.90 | 0.39 | −0.23 |
| 8.00 | 0.73 | −0.03 |

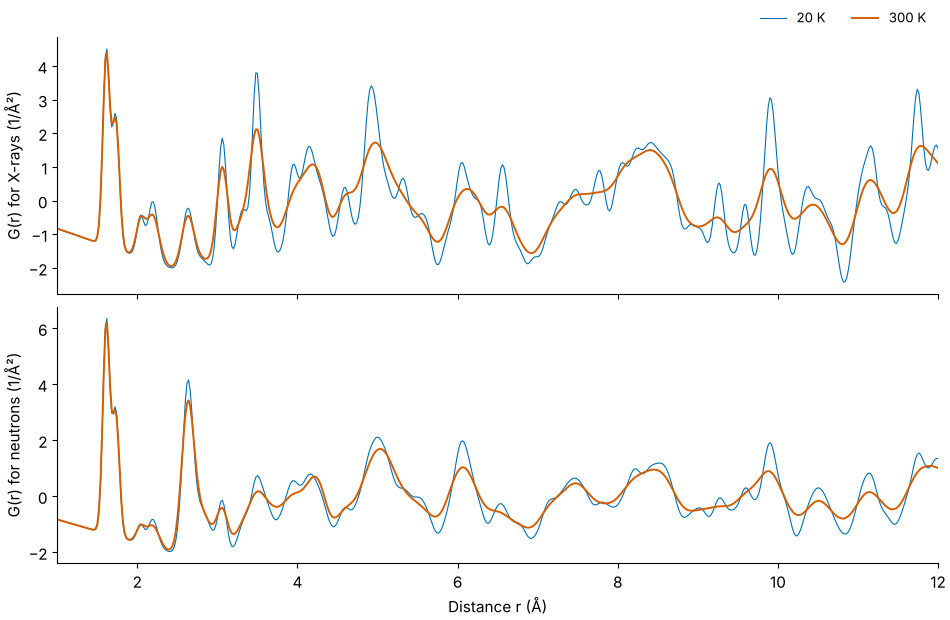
The reduced pair distribution function of ordering F2-19 at 20 and 300 K, weighted for X-rays and for neutrons. The peaks' widths come from harmonic vibration alone, with no instrument's blur.

#### Kinetic energies and isotopes

An atom's kinetic energy K is half of its share of every mode's energy, and its mean force constant is its mass times its mean square angular frequency. K exceeds the classical 3kT/2 by an amount that, when hot, goes as the force constant over the mass, so among one element's sites the stiffest draws the heavy isotopes most. Modes too soft to count elsewhere are given their classical energy here. For a nominal isotope one unit heavier than the element's mean mass m, whether or not it has one, ln β = (K/kT − 3/2)/(m + 1), to first order in the mass. For the first site below at 300 K that is (55.922/25.852 − 1.5)/(16.00 + 1) = 39.01×10⁻³. Between two phases at equilibrium the difference of their 1000 ln β is the vibrational part of the fractionation, per thousand. In the heaviest elements the nucleus's size matters more.

| Element | Atoms | Nearest neighbour (Å) | K at 20 K (meV) | K at 300 K | K at 600 K | Force constant (N/m) | 1000 ln β at 300 K | At 600 K |
| --- | --- | --- | --- | --- | --- | --- | --- | --- |
| O | 1 | 1.731 | 42.340 | 55.922 | 87.183 | 256 | 39.01 | 10.95 |
| O | 1 | 1.700 | 40.584 | 56.216 | 87.583 | 270 | 39.68 | 11.41 |
| O | 1 | 1.608 | 51.706 | 64.299 | 92.987 | 428 | 58.07 | 17.56 |
| O | 1 | 1.609 | 51.330 | 64.104 | 92.884 | 426 | 57.63 | 17.44 |
| O | 1 | 1.623 | 49.759 | 61.818 | 91.017 | 366 | 52.43 | 15.31 |
| O | 1 | 1.613 | 50.888 | 63.655 | 92.542 | 415 | 56.61 | 17.05 |
| O | 1 | 1.616 | 48.987 | 62.250 | 91.489 | 382 | 53.41 | 15.85 |
| O | 1 | 1.611 | 49.534 | 62.387 | 91.519 | 382 | 53.72 | 15.89 |
| O | 1 | 1.606 | 50.670 | 63.867 | 92.811 | 425 | 57.09 | 17.36 |
| O | 1 | 1.618 | 49.609 | 62.027 | 91.247 | 374 | 52.90 | 15.58 |
| O | 1 | 1.610 | 50.788 | 64.033 | 92.844 | 424 | 57.47 | 17.39 |
| O | 1 | 1.608 | 51.150 | 63.861 | 92.640 | 417 | 57.08 | 17.16 |
| O | 1 | 1.611 | 48.987 | 62.235 | 91.417 | 379 | 53.38 | 15.77 |
| O | 1 | 1.612 | 49.618 | 62.466 | 91.660 | 388 | 53.90 | 16.05 |
| O | 1 | 1.613 | 49.263 | 62.162 | 91.307 | 375 | 53.21 | 15.65 |
| O | 1 | 1.612 | 50.785 | 63.678 | 92.617 | 418 | 56.66 | 17.14 |
| O | 1 | 1.620 | 44.504 | 57.553 | 88.284 | 288 | 42.72 | 12.21 |
| O | 1 | 1.700 | 40.873 | 56.378 | 87.680 | 273 | 40.05 | 11.52 |
| O | 1 | 1.621 | 44.737 | 57.601 | 88.297 | 288 | 42.83 | 12.22 |
| O | 1 | 1.701 | 40.860 | 56.256 | 87.591 | 270 | 39.77 | 11.42 |
| O | 1 | 1.605 | 51.058 | 64.138 | 92.987 | 430 | 57.71 | 17.56 |
| O | 1 | 1.607 | 51.083 | 64.097 | 92.944 | 429 | 57.62 | 17.51 |
| O | 1 | 1.621 | 49.616 | 61.957 | 91.169 | 371 | 52.74 | 15.49 |
| O | 1 | 1.619 | 49.124 | 62.357 | 91.603 | 386 | 53.65 | 15.98 |
| O | 1 | 1.614 | 51.198 | 64.027 | 92.736 | 420 | 57.45 | 17.27 |
| O | 1 | 1.615 | 49.704 | 62.215 | 91.348 | 376 | 53.33 | 15.69 |
| O | 1 | 1.610 | 50.646 | 63.615 | 92.566 | 416 | 56.52 | 17.08 |
| O | 1 | 1.615 | 51.283 | 63.507 | 92.332 | 407 | 56.27 | 16.81 |
| O | 1 | 1.611 | 50.903 | 64.047 | 92.838 | 424 | 57.50 | 17.39 |
| O | 1 | 1.613 | 49.559 | 62.355 | 91.501 | 382 | 53.65 | 15.87 |
| O | 1 | 1.610 | 49.293 | 62.314 | 91.443 | 379 | 53.56 | 15.80 |
| O | 1 | 1.610 | 50.041 | 63.449 | 92.575 | 419 | 56.14 | 17.09 |
| O | 1 | 1.606 | 50.898 | 63.951 | 92.687 | 418 | 57.28 | 17.22 |
| O | 1 | 1.609 | 50.776 | 63.798 | 92.748 | 423 | 56.93 | 17.29 |
| O | 1 | 1.618 | 44.817 | 57.797 | 88.441 | 293 | 43.28 | 12.39 |
| O | 1 | 1.586 | 43.147 | 58.260 | 89.030 | 313 | 44.33 | 13.05 |
| Si | 1 | 1.608 | 57.045 | 67.075 | 94.219 | 798 | 37.63 | 11.08 |
| Si | 1 | 1.609 | 56.872 | 67.056 | 94.216 | 798 | 37.61 | 11.08 |
| Si | 1 | 1.610 | 56.758 | 66.838 | 94.062 | 790 | 37.32 | 10.98 |
| Si | 1 | 1.608 | 56.607 | 66.815 | 94.055 | 790 | 37.29 | 10.97 |
| Si | 1 | 1.610 | 56.526 | 66.630 | 93.914 | 782 | 37.04 | 10.88 |
| Si | 1 | 1.608 | 57.081 | 67.101 | 94.235 | 799 | 37.67 | 11.09 |
| Si | 1 | 1.606 | 56.918 | 67.099 | 94.247 | 800 | 37.67 | 11.10 |
| Si | 1 | 1.608 | 56.812 | 66.822 | 94.039 | 789 | 37.30 | 10.96 |
| Si | 1 | 1.605 | 56.763 | 66.959 | 94.154 | 795 | 37.48 | 11.04 |
| Si | 1 | 1.613 | 56.389 | 66.511 | 93.834 | 778 | 36.88 | 10.82 |
| Si | 1 | 1.586 | 56.041 | 66.528 | 93.877 | 781 | 36.91 | 10.85 |
| Si | 1 | 1.606 | 56.836 | 66.893 | 94.097 | 792 | 37.39 | 11.00 |
| Ge | 1 | 1.700 | 28.621 | 48.627 | 83.015 | 656 | 5.17 | 1.43 |
| Ge | 1 | 1.720 | 29.356 | 48.859 | 83.147 | 672 | 5.30 | 1.47 |
| Ge | 1 | 1.700 | 28.740 | 48.705 | 83.062 | 662 | 5.21 | 1.45 |
| Ge | 1 | 1.701 | 28.731 | 48.717 | 83.071 | 663 | 5.22 | 1.45 |
| Sn | 1 | 2.043 | 11.824 | 40.566 | 78.482 | 177 | 0.58 | 0.15 |
| Sn | 1 | 2.040 | 11.859 | 40.589 | 78.495 | 179 | 0.59 | 0.15 |
| Sn | 1 | 2.047 | 11.802 | 40.561 | 78.480 | 176 | 0.58 | 0.15 |
| Sn | 1 | 2.038 | 11.916 | 40.603 | 78.502 | 181 | 0.59 | 0.15 |

### Ordering F2-123

The phonons are the learned potential's, from a supercell of 2800 atoms and a mesh of 8×6×6 wave vectors. Distances are those of its static structure, with no thermal expansion.

#### Near contacts

Each row is a set of contacts that symmetry makes equal, in the first shell of its two elements. Two elements are listed if their shortest distance is within 1.25 times the larger of their nearest-neighbour distances. A shell ends at the widest gap in their distances that begins within 1.35 times the shortest. σ² is in Å². The last column is the share of the two atoms' separate motion at 300 K that their moving together removes.

| Pair | Length (Å) | In the primitive cell | σ² at 20 K | σ² at 100 K | σ² at 200 K | σ² at 300 K | σ² at 450 K | σ² at 600 K | Correlation |
| --- | --- | --- | --- | --- | --- | --- | --- | --- | --- |
| Si–O | 1.587 | 1 | 0.0016 | 0.0016 | 0.0016 | 0.0017 | 0.0018 | 0.0020 | 92% |
| Si–O | 1.587 | 1 | 0.0016 | 0.0016 | 0.0016 | 0.0017 | 0.0018 | 0.0020 | 91% |
| Si–O | 1.587 | 1 | 0.0016 | 0.0016 | 0.0016 | 0.0017 | 0.0018 | 0.0020 | 91% |
| Si–O | 1.604 | 1 | 0.0017 | 0.0017 | 0.0017 | 0.0017 | 0.0019 | 0.0021 | 89% |
| Si–O | 1.604 | 1 | 0.0017 | 0.0017 | 0.0017 | 0.0017 | 0.0019 | 0.0021 | 92% |
| Si–O | 1.605 | 1 | 0.0017 | 0.0017 | 0.0017 | 0.0017 | 0.0019 | 0.0021 | 89% |
| Si–O | 1.605 | 1 | 0.0017 | 0.0017 | 0.0017 | 0.0017 | 0.0019 | 0.0021 | 89% |
| Si–O | 1.606 | 1 | 0.0017 | 0.0017 | 0.0017 | 0.0018 | 0.0019 | 0.0022 | 92% |
| Si–O | 1.608 | 1 | 0.0017 | 0.0017 | 0.0017 | 0.0018 | 0.0019 | 0.0022 | 90% |
| Si–O | 1.609 | 1 | 0.0017 | 0.0017 | 0.0017 | 0.0018 | 0.0020 | 0.0022 | 91% |
| Si–O | 1.609 | 1 | 0.0017 | 0.0017 | 0.0017 | 0.0018 | 0.0019 | 0.0022 | 90% |
| Si–O | 1.609 | 1 | 0.0017 | 0.0017 | 0.0017 | 0.0018 | 0.0019 | 0.0022 | 88% |
| Si–O | 1.610 | 1 | 0.0017 | 0.0017 | 0.0017 | 0.0018 | 0.0019 | 0.0022 | 90% |
| Si–O | 1.610 | 1 | 0.0017 | 0.0017 | 0.0017 | 0.0018 | 0.0019 | 0.0022 | 87% |
| Si–O | 1.611 | 1 | 0.0017 | 0.0017 | 0.0017 | 0.0018 | 0.0020 | 0.0022 | 87% |
| Si–O | 1.612 | 1 | 0.0017 | 0.0017 | 0.0017 | 0.0018 | 0.0020 | 0.0022 | 89% |
| Si–O | 1.612 | 1 | 0.0017 | 0.0017 | 0.0017 | 0.0018 | 0.0020 | 0.0022 | 88% |
| Si–O | 1.612 | 1 | 0.0017 | 0.0017 | 0.0017 | 0.0018 | 0.0020 | 0.0022 | 88% |
| Si–O | 1.612 | 1 | 0.0017 | 0.0017 | 0.0017 | 0.0018 | 0.0020 | 0.0022 | 89% |
| Si–O | 1.613 | 1 | 0.0017 | 0.0017 | 0.0017 | 0.0018 | 0.0020 | 0.0022 | 90% |
| Si–O | 1.614 | 1 | 0.0017 | 0.0017 | 0.0018 | 0.0018 | 0.0020 | 0.0023 | 91% |
| Si–O | 1.614 | 1 | 0.0017 | 0.0017 | 0.0018 | 0.0018 | 0.0020 | 0.0023 | 90% |
| Si–O | 1.614 | 1 | 0.0017 | 0.0017 | 0.0017 | 0.0018 | 0.0020 | 0.0022 | 88% |
| Si–O | 1.614 | 1 | 0.0017 | 0.0017 | 0.0017 | 0.0018 | 0.0020 | 0.0022 | 89% |
| Si–O | 1.614 | 1 | 0.0017 | 0.0017 | 0.0017 | 0.0018 | 0.0020 | 0.0022 | 89% |
| Si–O | 1.615 | 1 | 0.0017 | 0.0017 | 0.0018 | 0.0018 | 0.0020 | 0.0023 | 89% |
| Si–O | 1.615 | 1 | 0.0017 | 0.0017 | 0.0017 | 0.0018 | 0.0020 | 0.0022 | 89% |
| Si–O | 1.615 | 1 | 0.0017 | 0.0017 | 0.0017 | 0.0018 | 0.0020 | 0.0022 | 89% |
| Si–O | 1.616 | 1 | 0.0017 | 0.0017 | 0.0018 | 0.0018 | 0.0020 | 0.0023 | 88% |
| Si–O | 1.616 | 1 | 0.0017 | 0.0017 | 0.0017 | 0.0018 | 0.0020 | 0.0023 | 89% |
| Si–O | 1.617 | 1 | 0.0017 | 0.0017 | 0.0018 | 0.0018 | 0.0020 | 0.0023 | 88% |
| Si–O | 1.617 | 1 | 0.0017 | 0.0017 | 0.0017 | 0.0018 | 0.0020 | 0.0023 | 88% |
| Si–O | 1.618 | 1 | 0.0017 | 0.0017 | 0.0018 | 0.0018 | 0.0020 | 0.0023 | 88% |
| Si–O | 1.618 | 1 | 0.0018 | 0.0018 | 0.0018 | 0.0018 | 0.0020 | 0.0023 | 86% |
| Si–O | 1.618 | 1 | 0.0017 | 0.0017 | 0.0017 | 0.0018 | 0.0020 | 0.0023 | 89% |
| Si–O | 1.619 | 1 | 0.0017 | 0.0017 | 0.0018 | 0.0018 | 0.0020 | 0.0023 | 88% |
| Si–O | 1.619 | 1 | 0.0017 | 0.0017 | 0.0018 | 0.0018 | 0.0020 | 0.0023 | 90% |
| Si–O | 1.620 | 1 | 0.0017 | 0.0017 | 0.0017 | 0.0018 | 0.0020 | 0.0023 | 91% |
| Si–O | 1.621 | 1 | 0.0018 | 0.0018 | 0.0018 | 0.0019 | 0.0021 | 0.0023 | 89% |
| Si–O | 1.621 | 1 | 0.0018 | 0.0018 | 0.0018 | 0.0019 | 0.0020 | 0.0023 | 86% |
| Si–O | 1.622 | 1 | 0.0017 | 0.0017 | 0.0018 | 0.0018 | 0.0020 | 0.0023 | 89% |
| Si–O | 1.626 | 1 | 0.0018 | 0.0018 | 0.0018 | 0.0019 | 0.0021 | 0.0023 | 92% |
| Si–O | 1.626 | 1 | 0.0018 | 0.0018 | 0.0018 | 0.0019 | 0.0021 | 0.0023 | 91% |
| Si–O | 1.626 | 1 | 0.0018 | 0.0018 | 0.0018 | 0.0019 | 0.0021 | 0.0023 | 93% |
| Si–O | 1.626 | 1 | 0.0017 | 0.0018 | 0.0018 | 0.0019 | 0.0021 | 0.0024 | 87% |
| Si–O | 1.626 | 1 | 0.0018 | 0.0018 | 0.0018 | 0.0019 | 0.0021 | 0.0023 | 93% |
| Si–O | 1.631 | 1 | 0.0018 | 0.0018 | 0.0018 | 0.0019 | 0.0021 | 0.0024 | 88% |
| Si–O | 1.632 | 1 | 0.0018 | 0.0018 | 0.0018 | 0.0019 | 0.0021 | 0.0024 | 87% |
| Ge–O | 1.696 | 1 | 0.0015 | 0.0015 | 0.0015 | 0.0016 | 0.0018 | 0.0021 | 93% |
| Ge–O | 1.720 | 1 | 0.0015 | 0.0015 | 0.0016 | 0.0017 | 0.0020 | 0.0023 | 90% |
| Ge–O | 1.722 | 1 | 0.0016 | 0.0016 | 0.0016 | 0.0017 | 0.0020 | 0.0023 | 90% |
| Ge–O | 1.723 | 1 | 0.0016 | 0.0016 | 0.0016 | 0.0017 | 0.0020 | 0.0023 | 89% |
| Ge–O | 1.724 | 1 | 0.0016 | 0.0016 | 0.0016 | 0.0017 | 0.0020 | 0.0023 | 90% |
| Ge–O | 1.728 | 1 | 0.0016 | 0.0016 | 0.0016 | 0.0017 | 0.0020 | 0.0023 | 90% |
| Ge–O | 1.730 | 1 | 0.0016 | 0.0016 | 0.0016 | 0.0018 | 0.0020 | 0.0024 | 91% |
| Ge–O | 1.732 | 1 | 0.0016 | 0.0017 | 0.0017 | 0.0018 | 0.0020 | 0.0024 | 87% |
| Ge–O | 1.732 | 1 | 0.0016 | 0.0016 | 0.0017 | 0.0018 | 0.0020 | 0.0024 | 90% |
| Ge–O | 1.733 | 1 | 0.0016 | 0.0016 | 0.0017 | 0.0018 | 0.0021 | 0.0024 | 91% |
| Ge–O | 1.733 | 1 | 0.0017 | 0.0017 | 0.0017 | 0.0018 | 0.0020 | 0.0024 | 88% |
| Ge–O | 1.738 | 1 | 0.0017 | 0.0017 | 0.0017 | 0.0018 | 0.0021 | 0.0025 | 90% |
| Ge–O | 1.739 | 1 | 0.0017 | 0.0017 | 0.0017 | 0.0018 | 0.0021 | 0.0025 | 91% |
| Ge–O | 1.742 | 1 | 0.0016 | 0.0017 | 0.0017 | 0.0018 | 0.0021 | 0.0025 | 92% |
| Ge–O | 1.743 | 1 | 0.0016 | 0.0017 | 0.0017 | 0.0018 | 0.0021 | 0.0025 | 89% |
| Ge–O | 1.760 | 1 | 0.0018 | 0.0018 | 0.0018 | 0.0020 | 0.0023 | 0.0027 | 89% |
| Sn–O | 2.032 | 1 | 0.0021 | 0.0021 | 0.0024 | 0.0028 | 0.0036 | 0.0044 | 89% |
| Sn–O | 2.032 | 1 | 0.0021 | 0.0022 | 0.0024 | 0.0028 | 0.0036 | 0.0045 | 89% |
| Sn–O | 2.035 | 1 | 0.0021 | 0.0021 | 0.0024 | 0.0029 | 0.0037 | 0.0045 | 89% |
| Sn–O | 2.043 | 1 | 0.0021 | 0.0022 | 0.0025 | 0.0029 | 0.0038 | 0.0047 | 88% |
| Sn–O | 2.174 | 1 | 0.0027 | 0.0030 | 0.0038 | 0.0049 | 0.0066 | 0.0085 | 75% |
| Sn–O | 2.182 | 1 | 0.0027 | 0.0031 | 0.0039 | 0.0050 | 0.0069 | 0.0088 | 76% |
| Sn–O | 2.183 | 1 | 0.0027 | 0.0030 | 0.0039 | 0.0050 | 0.0068 | 0.0088 | 78% |
| Sn–O | 2.184 | 1 | 0.0028 | 0.0031 | 0.0040 | 0.0051 | 0.0069 | 0.0089 | 73% |
| Sn–O | 2.210 | 1 | 0.0032 | 0.0035 | 0.0044 | 0.0057 | 0.0078 | 0.0100 | 74% |
| Sn–O | 2.217 | 1 | 0.0033 | 0.0036 | 0.0045 | 0.0058 | 0.0079 | 0.0102 | 77% |
| Sn–O | 2.225 | 1 | 0.0033 | 0.0036 | 0.0046 | 0.0060 | 0.0082 | 0.0106 | 72% |
| Sn–O | 2.228 | 1 | 0.0034 | 0.0037 | 0.0047 | 0.0061 | 0.0085 | 0.0109 | 74% |

Where a shell is narrow, a measurement sees its thermal σ² and the static variance of its lengths added together. By kind, and split at any gap of over 0.2 Å, these are:

| Pair | Contacts in the primitive cell | Mean length (Å) | Static variance (Å²) | Thermal σ² at 20 K (Å²) | At 300 K | Range of lengths (Å) | Range of σ² at 300 K |
| --- | --- | --- | --- | --- | --- | --- | --- |
| Si–O | 48 | 1.614 | 0.0001 | 0.0017 | 0.0018 | 1.587 to 1.632 | 0.0017 to 0.0019 |
| Ge–O | 16 | 1.731 | 0.0002 | 0.0016 | 0.0018 | 1.696 to 1.760 | 0.0016 to 0.0020 |
| Sn–O | 12 | 2.145 | 0.0063 | 0.0027 | 0.0046 | 2.032 to 2.228 | 0.0028 to 0.0061 |

#### Pair distribution

Every pair within 13.5 Å adds a Gaussian of variance σ² at its distance. With ρᵢⱼ(r) the pairs of two elements per Å and per atom, each counted from both of its atoms, ρ the atoms per Å³ and w an element's weight, G(r) = Σ wᵢ·wⱼ·ρᵢⱼ(r)/(⟨w⟩²·r) − 4πr·ρ. Here ρ = 1/15.200. For X-rays w is taken as the atomic number, and for neutrons it is the natural element's scattering length in pymatgen's table. At 300 K, in 1/Å²:

| r (Å) | X-rays | neutrons |
| --- | --- | --- |
| 1.20 | −0.99 | −0.99 |
| 1.30 | −1.07 | −1.07 |
| 1.40 | −1.16 | −1.16 |
| 1.50 | −1.05 | −0.98 |
| 1.60 | 4.07 | 5.78 |
| 1.70 | 2.46 | 3.13 |
| 1.80 | −0.39 | −0.24 |
| 1.90 | −1.52 | −1.54 |
| 2.00 | −0.74 | −1.14 |
| 2.10 | −0.61 | −1.11 |
| 2.20 | −0.43 | −1.05 |
| 2.30 | −1.35 | −1.59 |
| 2.40 | −1.92 | −1.90 |
| 2.50 | −1.67 | −0.79 |
| 2.60 | −0.58 | 2.93 |
| 2.70 | −0.86 | 2.17 |
| 2.80 | −1.63 | −0.29 |
| 2.90 | −1.56 | −0.87 |
| 3.00 | −0.03 | −0.70 |
| 3.10 | 0.90 | −0.52 |
| 3.20 | −0.62 | −1.18 |
| 3.30 | −0.13 | −0.81 |
| 3.40 | 0.96 | −0.23 |
| 3.50 | 1.57 | 0.07 |
| 3.60 | 0.39 | −0.03 |
| 3.70 | −0.33 | −0.25 |
| 3.80 | −0.68 | −0.47 |
| 3.90 | −0.18 | −0.27 |
| 4.00 | 0.54 | 0.09 |
| 4.10 | 0.80 | 0.36 |
| 4.20 | 0.91 | 0.68 |
| 4.30 | 0.52 | 0.30 |
| 4.40 | −0.08 | −0.43 |
| 4.50 | 0.08 | −0.47 |
| 4.60 | 0.28 | −0.29 |
| 4.70 | 0.18 | −0.16 |
| 4.80 | 0.47 | 0.28 |
| 4.90 | 0.91 | 0.93 |
| 5.00 | 1.26 | 1.43 |
| 5.10 | 1.39 | 1.52 |
| 5.20 | 1.04 | 1.12 |
| 5.30 | 0.30 | 0.46 |
| 5.40 | −0.34 | −0.07 |
| 5.50 | −0.66 | −0.38 |
| 5.60 | −0.83 | −0.52 |
| 5.70 | −1.04 | −0.54 |
| 5.80 | −1.15 | −0.37 |
| 5.90 | −0.88 | 0.09 |
| 6.00 | −0.34 | 0.60 |
| 6.10 | 0.23 | 0.78 |
| 6.20 | 0.42 | 0.51 |
| 6.30 | 0.20 | 0.09 |
| 6.40 | 0.05 | −0.18 |
| 6.50 | 0.06 | −0.38 |
| 6.60 | −0.13 | −0.58 |
| 6.70 | −0.69 | −0.86 |
| 6.80 | −1.25 | −1.11 |
| 6.90 | −1.35 | −1.08 |
| 7.00 | −1.03 | −0.74 |
| 7.10 | −0.60 | −0.33 |
| 7.20 | −0.19 | −0.02 |
| 7.30 | 0.07 | 0.17 |
| 7.40 | 0.20 | 0.32 |
| 7.50 | 0.14 | 0.30 |
| 7.60 | −0.14 | 0.02 |
| 7.70 | −0.32 | −0.25 |
| 7.80 | −0.37 | −0.39 |
| 7.90 | −0.34 | −0.43 |
| 8.00 | 0.05 | −0.21 |

#### Kinetic energies and isotopes

An atom's kinetic energy K is half of its share of every mode's energy, and its mean force constant is its mass times its mean square angular frequency. K exceeds the classical 3kT/2 by an amount that, when hot, goes as the force constant over the mass, so among one element's sites the stiffest draws the heavy isotopes most. Modes too soft to count elsewhere are given their classical energy here. For a nominal isotope one unit heavier than the element's mean mass m, whether or not it has one, ln β = (K/kT − 3/2)/(m + 1), to first order in the mass. For the first site below at 300 K that is (55.708/25.852 − 1.5)/(16.00 + 1) = 38.53×10⁻³. Between two phases at equilibrium the difference of their 1000 ln β is the vibrational part of the fractionation, per thousand. In the heaviest elements the nucleus's size matters more.

| Element | Atoms | Nearest neighbour (Å) | K at 20 K (meV) | K at 300 K | K at 600 K | Force constant (N/m) | 1000 ln β at 300 K | At 600 K |
| --- | --- | --- | --- | --- | --- | --- | --- | --- |
| O | 1 | 1.733 | 42.128 | 55.708 | 87.044 | 252 | 38.53 | 10.80 |
| O | 1 | 1.587 | 43.089 | 58.304 | 89.062 | 314 | 44.43 | 13.09 |
| O | 1 | 1.612 | 50.239 | 62.713 | 91.748 | 389 | 54.46 | 16.15 |
| O | 1 | 1.610 | 51.491 | 64.064 | 92.808 | 423 | 57.54 | 17.35 |
| O | 1 | 1.615 | 51.476 | 63.609 | 92.390 | 409 | 56.50 | 16.88 |
| O | 1 | 1.612 | 51.169 | 63.786 | 92.606 | 416 | 56.91 | 17.12 |
| O | 1 | 1.614 | 49.280 | 62.382 | 91.560 | 384 | 53.71 | 15.93 |
| O | 1 | 1.604 | 50.871 | 63.997 | 92.817 | 424 | 57.39 | 17.36 |
| O | 1 | 1.610 | 50.677 | 63.671 | 92.615 | 418 | 56.64 | 17.13 |
| O | 1 | 1.738 | 47.680 | 60.051 | 89.755 | 328 | 48.41 | 13.88 |
| O | 1 | 1.617 | 49.438 | 62.292 | 91.450 | 380 | 53.51 | 15.81 |
| O | 1 | 1.626 | 49.292 | 62.309 | 91.465 | 380 | 53.55 | 15.82 |
| O | 1 | 1.609 | 50.709 | 63.823 | 92.577 | 415 | 56.99 | 17.09 |
| O | 1 | 1.614 | 49.468 | 62.371 | 91.581 | 385 | 53.69 | 15.96 |
| O | 1 | 1.614 | 48.744 | 62.038 | 91.276 | 375 | 52.93 | 15.61 |
| O | 1 | 1.733 | 48.131 | 60.759 | 90.284 | 344 | 50.02 | 14.48 |
| O | 1 | 1.732 | 42.119 | 55.789 | 87.104 | 254 | 38.71 | 10.86 |
| O | 1 | 1.696 | 41.056 | 56.618 | 87.841 | 277 | 40.60 | 11.70 |
| O | 1 | 1.618 | 45.295 | 58.002 | 88.549 | 296 | 43.74 | 12.51 |
| O | 1 | 1.587 | 43.356 | 58.393 | 89.110 | 316 | 44.64 | 13.15 |
| O | 1 | 1.605 | 51.173 | 64.202 | 93.026 | 431 | 57.85 | 17.60 |
| O | 1 | 1.605 | 51.204 | 64.202 | 93.015 | 431 | 57.85 | 17.59 |
| O | 1 | 1.612 | 51.113 | 63.631 | 92.495 | 413 | 56.55 | 17.00 |
| O | 1 | 1.621 | 49.029 | 62.195 | 91.489 | 383 | 53.29 | 15.85 |
| O | 1 | 1.615 | 51.514 | 64.156 | 92.794 | 421 | 57.75 | 17.34 |
| O | 1 | 1.609 | 51.072 | 63.855 | 92.663 | 418 | 57.06 | 17.19 |
| O | 1 | 1.619 | 48.824 | 62.222 | 91.544 | 385 | 53.35 | 15.92 |
| O | 1 | 1.619 | 51.257 | 63.387 | 92.219 | 403 | 56.00 | 16.68 |
| O | 1 | 1.614 | 51.358 | 64.121 | 92.803 | 422 | 57.67 | 17.35 |
| O | 1 | 1.616 | 49.708 | 62.182 | 91.312 | 375 | 53.26 | 15.65 |
| O | 1 | 1.604 | 51.042 | 64.070 | 92.755 | 420 | 57.55 | 17.29 |
| O | 1 | 1.612 | 50.223 | 63.478 | 92.566 | 418 | 56.21 | 17.08 |
| O | 1 | 1.606 | 50.834 | 63.964 | 92.688 | 418 | 57.31 | 17.22 |
| O | 1 | 1.611 | 50.067 | 63.345 | 92.473 | 415 | 55.90 | 16.97 |
| O | 1 | 1.621 | 44.635 | 57.537 | 88.260 | 287 | 42.69 | 12.18 |
| O | 1 | 1.587 | 42.849 | 58.096 | 88.931 | 311 | 43.96 | 12.94 |
| Si | 1 | 1.610 | 56.557 | 66.768 | 94.020 | 788 | 37.23 | 10.95 |
| Si | 1 | 1.604 | 57.054 | 67.103 | 94.241 | 799 | 37.67 | 11.09 |
| Si | 1 | 1.609 | 56.627 | 66.846 | 94.078 | 791 | 37.33 | 10.99 |
| Si | 1 | 1.587 | 56.099 | 66.584 | 93.915 | 783 | 36.98 | 10.88 |
| Si | 1 | 1.608 | 56.826 | 66.869 | 94.072 | 790 | 37.36 | 10.98 |
| Si | 1 | 1.605 | 56.910 | 67.104 | 94.256 | 801 | 37.67 | 11.10 |
| Si | 1 | 1.609 | 57.226 | 67.200 | 94.295 | 802 | 37.80 | 11.13 |
| Si | 1 | 1.604 | 56.876 | 67.077 | 94.239 | 800 | 37.64 | 11.09 |
| Si | 1 | 1.587 | 56.271 | 66.733 | 94.016 | 788 | 37.18 | 10.95 |
| Si | 1 | 1.612 | 56.525 | 66.634 | 93.924 | 783 | 37.05 | 10.88 |
| Si | 1 | 1.587 | 55.926 | 66.435 | 93.813 | 778 | 36.78 | 10.81 |
| Si | 1 | 1.610 | 56.405 | 66.517 | 93.838 | 778 | 36.89 | 10.83 |
| Ge | 1 | 1.722 | 29.286 | 48.866 | 83.153 | 673 | 5.30 | 1.47 |
| Ge | 1 | 1.723 | 29.283 | 48.798 | 83.110 | 668 | 5.26 | 1.46 |
| Ge | 1 | 1.696 | 28.610 | 48.601 | 83.001 | 654 | 5.16 | 1.43 |
| Ge | 1 | 1.720 | 29.175 | 48.730 | 83.068 | 662 | 5.23 | 1.45 |
| Sn | 1 | 2.032 | 11.880 | 40.598 | 78.500 | 180 | 0.59 | 0.15 |
| Sn | 1 | 2.032 | 11.898 | 40.608 | 78.505 | 181 | 0.59 | 0.15 |
| Sn | 1 | 2.035 | 11.939 | 40.627 | 78.515 | 183 | 0.60 | 0.15 |
| Sn | 1 | 2.043 | 11.844 | 40.572 | 78.485 | 177 | 0.58 | 0.15 |

### Ordering F2-205

The phonons are the learned potential's, from a supercell of 3024 atoms and a mesh of 8×6×6 wave vectors. Distances are those of its static structure, with no thermal expansion.

#### Near contacts

Each row is a set of contacts that symmetry makes equal, in the first shell of its two elements. Two elements are listed if their shortest distance is within 1.25 times the larger of their nearest-neighbour distances. A shell ends at the widest gap in their distances that begins within 1.35 times the shortest. σ² is in Å². The last column is the share of the two atoms' separate motion at 300 K that their moving together removes.

| Pair | Length (Å) | In the primitive cell | σ² at 20 K | σ² at 100 K | σ² at 200 K | σ² at 300 K | σ² at 450 K | σ² at 600 K | Correlation |
| --- | --- | --- | --- | --- | --- | --- | --- | --- | --- |
| Si–O | 1.583 | 1 | 0.0016 | 0.0016 | 0.0016 | 0.0017 | 0.0018 | 0.0020 | 91% |
| Si–O | 1.585 | 1 | 0.0016 | 0.0016 | 0.0016 | 0.0017 | 0.0018 | 0.0020 | 91% |
| Si–O | 1.586 | 1 | 0.0016 | 0.0016 | 0.0016 | 0.0017 | 0.0018 | 0.0020 | 91% |
| Si–O | 1.605 | 1 | 0.0017 | 0.0017 | 0.0017 | 0.0017 | 0.0019 | 0.0021 | 88% |
| Si–O | 1.607 | 1 | 0.0017 | 0.0017 | 0.0017 | 0.0018 | 0.0019 | 0.0022 | 88% |
| Si–O | 1.608 | 1 | 0.0017 | 0.0017 | 0.0017 | 0.0018 | 0.0019 | 0.0022 | 92% |
| Si–O | 1.608 | 1 | 0.0017 | 0.0017 | 0.0017 | 0.0018 | 0.0019 | 0.0022 | 89% |
| Si–O | 1.608 | 1 | 0.0017 | 0.0017 | 0.0017 | 0.0018 | 0.0019 | 0.0022 | 91% |
| Si–O | 1.609 | 1 | 0.0017 | 0.0017 | 0.0017 | 0.0018 | 0.0019 | 0.0022 | 86% |
| Si–O | 1.609 | 1 | 0.0017 | 0.0017 | 0.0017 | 0.0018 | 0.0019 | 0.0022 | 87% |
| Si–O | 1.609 | 1 | 0.0017 | 0.0017 | 0.0017 | 0.0018 | 0.0020 | 0.0022 | 88% |
| Si–O | 1.609 | 1 | 0.0017 | 0.0017 | 0.0017 | 0.0018 | 0.0019 | 0.0022 | 88% |
| Si–O | 1.610 | 1 | 0.0017 | 0.0017 | 0.0017 | 0.0018 | 0.0019 | 0.0022 | 89% |
| Si–O | 1.611 | 1 | 0.0017 | 0.0017 | 0.0017 | 0.0018 | 0.0019 | 0.0022 | 88% |
| Si–O | 1.611 | 1 | 0.0017 | 0.0017 | 0.0017 | 0.0018 | 0.0019 | 0.0022 | 88% |
| Si–O | 1.612 | 1 | 0.0017 | 0.0017 | 0.0017 | 0.0018 | 0.0020 | 0.0022 | 89% |
| Si–O | 1.612 | 1 | 0.0017 | 0.0017 | 0.0017 | 0.0018 | 0.0020 | 0.0022 | 88% |
| Si–O | 1.612 | 1 | 0.0017 | 0.0017 | 0.0017 | 0.0018 | 0.0020 | 0.0022 | 87% |
| Si–O | 1.612 | 1 | 0.0017 | 0.0017 | 0.0017 | 0.0018 | 0.0020 | 0.0022 | 87% |
| Si–O | 1.612 | 1 | 0.0017 | 0.0017 | 0.0017 | 0.0018 | 0.0020 | 0.0022 | 90% |
| Si–O | 1.613 | 1 | 0.0017 | 0.0017 | 0.0017 | 0.0018 | 0.0020 | 0.0022 | 89% |
| Si–O | 1.613 | 1 | 0.0017 | 0.0017 | 0.0017 | 0.0018 | 0.0020 | 0.0022 | 88% |
| Si–O | 1.614 | 1 | 0.0017 | 0.0017 | 0.0017 | 0.0018 | 0.0020 | 0.0022 | 89% |
| Si–O | 1.614 | 1 | 0.0017 | 0.0017 | 0.0017 | 0.0018 | 0.0020 | 0.0022 | 88% |
| Si–O | 1.615 | 1 | 0.0017 | 0.0017 | 0.0017 | 0.0018 | 0.0020 | 0.0023 | 90% |
| Si–O | 1.616 | 1 | 0.0017 | 0.0017 | 0.0018 | 0.0018 | 0.0020 | 0.0022 | 89% |
| Si–O | 1.617 | 1 | 0.0018 | 0.0018 | 0.0018 | 0.0018 | 0.0020 | 0.0023 | 86% |
| Si–O | 1.617 | 1 | 0.0017 | 0.0017 | 0.0018 | 0.0018 | 0.0020 | 0.0023 | 91% |
| Si–O | 1.617 | 1 | 0.0017 | 0.0017 | 0.0018 | 0.0018 | 0.0020 | 0.0023 | 87% |
| Si–O | 1.617 | 1 | 0.0017 | 0.0017 | 0.0017 | 0.0018 | 0.0020 | 0.0023 | 87% |
| Si–O | 1.617 | 1 | 0.0018 | 0.0018 | 0.0018 | 0.0018 | 0.0020 | 0.0023 | 86% |
| Si–O | 1.618 | 1 | 0.0017 | 0.0017 | 0.0017 | 0.0018 | 0.0020 | 0.0023 | 88% |
| Si–O | 1.618 | 1 | 0.0017 | 0.0018 | 0.0018 | 0.0018 | 0.0020 | 0.0023 | 89% |
| Si–O | 1.618 | 1 | 0.0017 | 0.0017 | 0.0018 | 0.0018 | 0.0020 | 0.0023 | 89% |
| Si–O | 1.619 | 1 | 0.0017 | 0.0017 | 0.0018 | 0.0018 | 0.0020 | 0.0023 | 89% |
| Si–O | 1.619 | 1 | 0.0018 | 0.0018 | 0.0018 | 0.0019 | 0.0020 | 0.0023 | 86% |
| Si–O | 1.619 | 1 | 0.0018 | 0.0018 | 0.0018 | 0.0018 | 0.0020 | 0.0023 | 90% |
| Si–O | 1.620 | 1 | 0.0018 | 0.0018 | 0.0018 | 0.0019 | 0.0020 | 0.0023 | 85% |
| Si–O | 1.621 | 1 | 0.0018 | 0.0018 | 0.0018 | 0.0019 | 0.0021 | 0.0023 | 89% |
| Si–O | 1.622 | 1 | 0.0017 | 0.0017 | 0.0018 | 0.0018 | 0.0020 | 0.0023 | 89% |
| Si–O | 1.622 | 1 | 0.0017 | 0.0017 | 0.0018 | 0.0018 | 0.0020 | 0.0023 | 89% |
| Si–O | 1.627 | 1 | 0.0018 | 0.0018 | 0.0018 | 0.0019 | 0.0021 | 0.0024 | 88% |
| Si–O | 1.627 | 1 | 0.0018 | 0.0018 | 0.0018 | 0.0019 | 0.0021 | 0.0023 | 88% |
| Si–O | 1.627 | 1 | 0.0018 | 0.0018 | 0.0018 | 0.0019 | 0.0021 | 0.0023 | 92% |
| Si–O | 1.628 | 1 | 0.0018 | 0.0018 | 0.0018 | 0.0019 | 0.0021 | 0.0024 | 92% |
| Si–O | 1.629 | 1 | 0.0018 | 0.0018 | 0.0018 | 0.0019 | 0.0021 | 0.0024 | 87% |
| Si–O | 1.630 | 1 | 0.0018 | 0.0018 | 0.0018 | 0.0019 | 0.0021 | 0.0024 | 92% |
| Si–O | 1.639 | 1 | 0.0019 | 0.0019 | 0.0019 | 0.0020 | 0.0022 | 0.0025 | 88% |
| Ge–O | 1.700 | 1 | 0.0015 | 0.0015 | 0.0016 | 0.0016 | 0.0018 | 0.0021 | 92% |
| Ge–O | 1.721 | 1 | 0.0016 | 0.0016 | 0.0016 | 0.0017 | 0.0019 | 0.0023 | 89% |
| Ge–O | 1.722 | 1 | 0.0016 | 0.0016 | 0.0016 | 0.0017 | 0.0020 | 0.0023 | 90% |
| Ge–O | 1.722 | 1 | 0.0016 | 0.0016 | 0.0016 | 0.0017 | 0.0020 | 0.0023 | 92% |
| Ge–O | 1.722 | 1 | 0.0016 | 0.0016 | 0.0016 | 0.0017 | 0.0020 | 0.0023 | 90% |
| Ge–O | 1.723 | 1 | 0.0016 | 0.0016 | 0.0016 | 0.0017 | 0.0020 | 0.0023 | 89% |
| Ge–O | 1.727 | 1 | 0.0016 | 0.0016 | 0.0017 | 0.0018 | 0.0020 | 0.0023 | 93% |
| Ge–O | 1.730 | 1 | 0.0016 | 0.0016 | 0.0017 | 0.0018 | 0.0020 | 0.0024 | 90% |
| Ge–O | 1.730 | 1 | 0.0016 | 0.0016 | 0.0016 | 0.0018 | 0.0020 | 0.0024 | 89% |
| Ge–O | 1.730 | 1 | 0.0016 | 0.0016 | 0.0016 | 0.0018 | 0.0020 | 0.0024 | 90% |
| Ge–O | 1.733 | 1 | 0.0016 | 0.0016 | 0.0017 | 0.0018 | 0.0020 | 0.0024 | 89% |
| Ge–O | 1.734 | 1 | 0.0016 | 0.0016 | 0.0017 | 0.0018 | 0.0021 | 0.0024 | 90% |
| Ge–O | 1.736 | 1 | 0.0016 | 0.0016 | 0.0017 | 0.0018 | 0.0021 | 0.0024 | 88% |
| Ge–O | 1.743 | 1 | 0.0017 | 0.0017 | 0.0017 | 0.0018 | 0.0021 | 0.0025 | 91% |
| Ge–O | 1.746 | 1 | 0.0017 | 0.0017 | 0.0017 | 0.0019 | 0.0022 | 0.0025 | 88% |
| Ge–O | 1.753 | 1 | 0.0017 | 0.0017 | 0.0018 | 0.0019 | 0.0022 | 0.0026 | 93% |
| Sn–O | 2.035 | 1 | 0.0021 | 0.0021 | 0.0024 | 0.0028 | 0.0036 | 0.0045 | 89% |
| Sn–O | 2.035 | 1 | 0.0021 | 0.0021 | 0.0024 | 0.0028 | 0.0036 | 0.0045 | 89% |
| Sn–O | 2.038 | 1 | 0.0021 | 0.0021 | 0.0024 | 0.0029 | 0.0037 | 0.0046 | 89% |
| Sn–O | 2.044 | 1 | 0.0021 | 0.0022 | 0.0025 | 0.0030 | 0.0038 | 0.0048 | 88% |
| Sn–O | 2.175 | 1 | 0.0027 | 0.0030 | 0.0038 | 0.0049 | 0.0066 | 0.0085 | 78% |
| Sn–O | 2.179 | 1 | 0.0027 | 0.0030 | 0.0039 | 0.0049 | 0.0067 | 0.0086 | 75% |
| Sn–O | 2.181 | 1 | 0.0027 | 0.0030 | 0.0039 | 0.0050 | 0.0068 | 0.0087 | 74% |
| Sn–O | 2.182 | 1 | 0.0028 | 0.0031 | 0.0039 | 0.0050 | 0.0069 | 0.0088 | 74% |
| Sn–O | 2.212 | 1 | 0.0032 | 0.0035 | 0.0044 | 0.0056 | 0.0077 | 0.0100 | 72% |
| Sn–O | 2.217 | 1 | 0.0032 | 0.0035 | 0.0045 | 0.0058 | 0.0080 | 0.0103 | 71% |
| Sn–O | 2.218 | 1 | 0.0033 | 0.0036 | 0.0045 | 0.0058 | 0.0080 | 0.0103 | 74% |
| Sn–O | 2.225 | 1 | 0.0033 | 0.0037 | 0.0047 | 0.0061 | 0.0084 | 0.0108 | 70% |

Where a shell is narrow, a measurement sees its thermal σ² and the static variance of its lengths added together. By kind, and split at any gap of over 0.2 Å, these are:

| Pair | Contacts in the primitive cell | Mean length (Å) | Static variance (Å²) | Thermal σ² at 20 K (Å²) | At 300 K | Range of lengths (Å) | Range of σ² at 300 K |
| --- | --- | --- | --- | --- | --- | --- | --- |
| Si–O | 48 | 1.614 | 0.0001 | 0.0017 | 0.0018 | 1.583 to 1.639 | 0.0017 to 0.0020 |
| Ge–O | 16 | 1.729 | 0.0001 | 0.0016 | 0.0018 | 1.700 to 1.753 | 0.0016 to 0.0019 |
| Sn–O | 12 | 2.145 | 0.0060 | 0.0027 | 0.0046 | 2.035 to 2.225 | 0.0028 to 0.0061 |

#### Pair distribution

Every pair within 13.5 Å adds a Gaussian of variance σ² at its distance. With ρᵢⱼ(r) the pairs of two elements per Å and per atom, each counted from both of its atoms, ρ the atoms per Å³ and w an element's weight, G(r) = Σ wᵢ·wⱼ·ρᵢⱼ(r)/(⟨w⟩²·r) − 4πr·ρ. Here ρ = 1/15.146. For X-rays w is taken as the atomic number, and for neutrons it is the natural element's scattering length in pymatgen's table. At 300 K, in 1/Å²:

| r (Å) | X-rays | neutrons |
| --- | --- | --- |
| 1.20 | −1.00 | −1.00 |
| 1.30 | −1.08 | −1.08 |
| 1.40 | −1.16 | −1.16 |
| 1.50 | −1.05 | −0.99 |
| 1.60 | 4.01 | 5.71 |
| 1.70 | 2.58 | 3.28 |
| 1.80 | −0.47 | −0.32 |
| 1.90 | −1.53 | −1.55 |
| 2.00 | −0.77 | −1.17 |
| 2.10 | −0.57 | −1.09 |
| 2.20 | −0.42 | −1.05 |
| 2.30 | −1.37 | −1.61 |
| 2.40 | −1.93 | −1.90 |
| 2.50 | −1.67 | −0.78 |
| 2.60 | −0.63 | 2.77 |
| 2.70 | −0.87 | 2.15 |
| 2.80 | −1.59 | −0.12 |
| 2.90 | −1.58 | −0.88 |
| 3.00 | 0.27 | −0.60 |
| 3.10 | 1.23 | −0.34 |
| 3.20 | −0.68 | −1.17 |
| 3.30 | −0.57 | −0.87 |
| 3.40 | 0.48 | −0.34 |
| 3.50 | 1.69 | −0.03 |
| 3.60 | −0.03 | −0.28 |
| 3.70 | −1.12 | −0.44 |
| 3.80 | −0.88 | −0.29 |
| 3.90 | −0.28 | −0.04 |
| 4.00 | 0.25 | 0.13 |
| 4.10 | 0.97 | 0.58 |
| 4.20 | 1.46 | 0.90 |
| 4.30 | 0.70 | 0.17 |
| 4.40 | 0.06 | −0.48 |
| 4.50 | 0.43 | −0.46 |
| 4.60 | 0.53 | −0.28 |
| 4.70 | 0.18 | −0.12 |
| 4.80 | 0.53 | 0.34 |
| 4.90 | 1.39 | 1.08 |
| 5.00 | 1.64 | 1.47 |
| 5.10 | 1.34 | 1.39 |
| 5.20 | 1.00 | 1.03 |
| 5.30 | 0.48 | 0.48 |
| 5.40 | −0.14 | −0.09 |
| 5.50 | −0.61 | −0.46 |
| 5.60 | −0.91 | −0.54 |
| 5.70 | −1.18 | −0.46 |
| 5.80 | −1.26 | −0.24 |
| 5.90 | −1.02 | 0.12 |
| 6.00 | −0.49 | 0.48 |
| 6.10 | 0.22 | 0.70 |
| 6.20 | 0.41 | 0.47 |
| 6.30 | 0.07 | −0.06 |
| 6.40 | −0.20 | −0.38 |
| 6.50 | −0.04 | −0.43 |
| 6.60 | −0.08 | −0.51 |
| 6.70 | −0.66 | −0.70 |
| 6.80 | −1.24 | −0.91 |
| 6.90 | −1.29 | −0.95 |
| 7.00 | −0.90 | −0.69 |
| 7.10 | −0.52 | −0.34 |
| 7.20 | −0.34 | −0.11 |
| 7.30 | −0.25 | 0.07 |
| 7.40 | −0.22 | 0.18 |
| 7.50 | −0.42 | 0.04 |
| 7.60 | −0.63 | −0.21 |
| 7.70 | −0.45 | −0.42 |
| 7.80 | −0.06 | −0.55 |
| 7.90 | 0.35 | −0.49 |
| 8.00 | 0.86 | −0.13 |

#### Kinetic energies and isotopes

An atom's kinetic energy K is half of its share of every mode's energy, and its mean force constant is its mass times its mean square angular frequency. K exceeds the classical 3kT/2 by an amount that, when hot, goes as the force constant over the mass, so among one element's sites the stiffest draws the heavy isotopes most. Modes too soft to count elsewhere are given their classical energy here. For a nominal isotope one unit heavier than the element's mean mass m, whether or not it has one, ln β = (K/kT − 3/2)/(m + 1), to first order in the mass. For the first site below at 300 K that is (57.575/25.852 − 1.5)/(16.00 + 1) = 42.77×10⁻³. Between two phases at equilibrium the difference of their 1000 ln β is the vibrational part of the fractionation, per thousand. In the heaviest elements the nucleus's size matters more.

| Element | Atoms | Nearest neighbour (Å) | K at 20 K (meV) | K at 300 K | K at 600 K | Force constant (N/m) | 1000 ln β at 300 K | At 600 K |
| --- | --- | --- | --- | --- | --- | --- | --- | --- |
| O | 1 | 1.620 | 44.608 | 57.575 | 88.291 | 288 | 42.77 | 12.21 |
| O | 1 | 1.586 | 43.100 | 58.300 | 89.066 | 315 | 44.42 | 13.10 |
| O | 1 | 1.612 | 49.494 | 62.448 | 91.666 | 388 | 53.86 | 16.05 |
| O | 1 | 1.614 | 49.711 | 62.650 | 91.767 | 390 | 54.32 | 16.17 |
| O | 1 | 1.612 | 51.062 | 63.580 | 92.450 | 412 | 56.44 | 16.95 |
| O | 1 | 1.609 | 51.150 | 63.874 | 92.704 | 420 | 57.11 | 17.24 |
| O | 1 | 1.611 | 51.004 | 64.058 | 92.827 | 423 | 57.53 | 17.37 |
| O | 1 | 1.607 | 50.682 | 63.790 | 92.668 | 419 | 56.91 | 17.19 |
| O | 1 | 1.617 | 49.470 | 62.138 | 91.347 | 377 | 53.16 | 15.69 |
| O | 1 | 1.639 | 49.762 | 61.839 | 91.003 | 365 | 52.48 | 15.30 |
| O | 1 | 1.618 | 48.854 | 62.165 | 91.408 | 379 | 53.22 | 15.76 |
| O | 1 | 1.730 | 47.724 | 60.601 | 90.179 | 341 | 49.66 | 14.36 |
| O | 1 | 1.608 | 50.963 | 63.832 | 92.553 | 413 | 57.01 | 17.06 |
| O | 1 | 1.614 | 51.003 | 63.691 | 92.577 | 416 | 56.69 | 17.09 |
| O | 1 | 1.630 | 49.184 | 62.258 | 91.377 | 377 | 53.43 | 15.72 |
| O | 1 | 1.617 | 49.307 | 62.423 | 91.644 | 387 | 53.80 | 16.03 |
| O | 1 | 1.617 | 44.812 | 57.814 | 88.452 | 293 | 43.32 | 12.40 |
| O | 1 | 1.583 | 43.138 | 58.436 | 89.182 | 318 | 44.73 | 13.23 |
| O | 1 | 1.617 | 45.071 | 57.930 | 88.517 | 295 | 43.58 | 12.47 |
| O | 1 | 1.585 | 43.076 | 58.320 | 89.090 | 315 | 44.47 | 13.12 |
| O | 1 | 1.608 | 51.171 | 64.084 | 92.912 | 427 | 57.58 | 17.47 |
| O | 1 | 1.616 | 49.886 | 62.677 | 91.732 | 389 | 54.38 | 16.13 |
| O | 1 | 1.612 | 51.055 | 63.539 | 92.406 | 410 | 56.34 | 16.90 |
| O | 1 | 1.609 | 50.491 | 63.585 | 92.587 | 418 | 56.45 | 17.10 |
| O | 1 | 1.610 | 50.933 | 64.081 | 92.877 | 425 | 57.58 | 17.43 |
| O | 1 | 1.605 | 50.654 | 63.843 | 92.723 | 421 | 57.04 | 17.26 |
| O | 1 | 1.612 | 49.250 | 62.287 | 91.522 | 383 | 53.50 | 15.89 |
| O | 1 | 1.621 | 49.642 | 62.007 | 91.197 | 372 | 52.86 | 15.52 |
| O | 1 | 1.619 | 49.345 | 62.341 | 91.475 | 381 | 53.62 | 15.84 |
| O | 1 | 1.612 | 51.540 | 63.877 | 92.571 | 414 | 57.11 | 17.08 |
| O | 1 | 1.608 | 51.146 | 63.977 | 92.654 | 416 | 57.34 | 17.18 |
| O | 1 | 1.613 | 50.759 | 63.629 | 92.577 | 417 | 56.55 | 17.09 |
| O | 1 | 1.727 | 47.515 | 60.447 | 90.026 | 336 | 49.31 | 14.19 |
| O | 1 | 1.609 | 50.099 | 63.490 | 92.590 | 419 | 56.23 | 17.10 |
| O | 1 | 1.619 | 44.714 | 57.628 | 88.320 | 289 | 42.89 | 12.25 |
| O | 1 | 1.700 | 40.272 | 56.104 | 87.536 | 269 | 39.43 | 11.35 |
| Si | 1 | 1.607 | 57.044 | 67.056 | 94.202 | 797 | 37.61 | 11.07 |
| Si | 1 | 1.608 | 56.755 | 66.948 | 94.146 | 795 | 37.47 | 11.03 |
| Si | 1 | 1.586 | 56.141 | 66.614 | 93.935 | 784 | 37.02 | 10.89 |
| Si | 1 | 1.609 | 56.487 | 66.605 | 93.900 | 782 | 37.01 | 10.87 |
| Si | 1 | 1.583 | 55.803 | 66.304 | 93.734 | 774 | 36.61 | 10.76 |
| Si | 1 | 1.612 | 56.315 | 66.412 | 93.771 | 775 | 36.75 | 10.78 |
| Si | 1 | 1.608 | 56.971 | 66.999 | 94.161 | 795 | 37.53 | 11.04 |
| Si | 1 | 1.605 | 57.079 | 67.102 | 94.235 | 799 | 37.67 | 11.09 |
| Si | 1 | 1.608 | 56.897 | 67.074 | 94.229 | 799 | 37.63 | 11.09 |
| Si | 1 | 1.585 | 56.156 | 66.612 | 93.933 | 784 | 37.02 | 10.89 |
| Si | 1 | 1.609 | 56.691 | 66.780 | 94.022 | 788 | 37.24 | 10.95 |
| Si | 1 | 1.615 | 56.197 | 66.295 | 93.687 | 771 | 36.60 | 10.73 |
| Ge | 1 | 1.722 | 29.391 | 48.916 | 83.183 | 677 | 5.33 | 1.48 |
| Ge | 1 | 1.721 | 29.175 | 48.892 | 83.173 | 676 | 5.31 | 1.48 |
| Ge | 1 | 1.722 | 29.147 | 48.886 | 83.169 | 675 | 5.31 | 1.47 |
| Ge | 1 | 1.700 | 28.627 | 48.593 | 82.992 | 653 | 5.16 | 1.43 |
| Sn | 1 | 2.038 | 11.954 | 40.607 | 78.505 | 181 | 0.59 | 0.15 |
| Sn | 1 | 2.035 | 12.045 | 40.635 | 78.519 | 184 | 0.60 | 0.16 |
| Sn | 1 | 2.035 | 11.949 | 40.613 | 78.508 | 182 | 0.59 | 0.15 |
| Sn | 1 | 2.044 | 11.862 | 40.563 | 78.480 | 176 | 0.58 | 0.15 |

### Ordering F2-1

The phonons are the learned potential's, from a supercell of 2688 atoms and a mesh of 12×8×6 wave vectors. Distances are those of its static structure, with no thermal expansion.

#### Near contacts

Each row is a set of contacts that symmetry makes equal, in the first shell of its two elements. Two elements are listed if their shortest distance is within 1.25 times the larger of their nearest-neighbour distances. A shell ends at the widest gap in their distances that begins within 1.35 times the shortest. σ² is in Å². The last column is the share of the two atoms' separate motion at 300 K that their moving together removes.

| Pair | Length (Å) | In the primitive cell | σ² at 20 K | σ² at 100 K | σ² at 200 K | σ² at 300 K | σ² at 450 K | σ² at 600 K | Correlation |
| --- | --- | --- | --- | --- | --- | --- | --- | --- | --- |
| Si–O | 1.607 | 2 | 0.0017 | 0.0017 | 0.0017 | 0.0018 | 0.0019 | 0.0022 | 89% |
| Si–O | 1.608 | 2 | 0.0017 | 0.0017 | 0.0017 | 0.0018 | 0.0019 | 0.0022 | 87% |
| Si–O | 1.609 | 2 | 0.0017 | 0.0017 | 0.0017 | 0.0018 | 0.0019 | 0.0022 | 90% |
| Si–O | 1.609 | 2 | 0.0017 | 0.0017 | 0.0017 | 0.0018 | 0.0019 | 0.0022 | 88% |
| Si–O | 1.611 | 2 | 0.0017 | 0.0017 | 0.0017 | 0.0018 | 0.0019 | 0.0022 | 89% |
| Si–O | 1.611 | 2 | 0.0017 | 0.0017 | 0.0017 | 0.0018 | 0.0020 | 0.0022 | 90% |
| Si–O | 1.611 | 2 | 0.0017 | 0.0017 | 0.0017 | 0.0018 | 0.0020 | 0.0022 | 91% |
| Si–O | 1.613 | 2 | 0.0017 | 0.0017 | 0.0017 | 0.0018 | 0.0020 | 0.0022 | 88% |
| Si–O | 1.615 | 2 | 0.0017 | 0.0017 | 0.0017 | 0.0018 | 0.0020 | 0.0023 | 90% |
| Si–O | 1.616 | 2 | 0.0017 | 0.0017 | 0.0017 | 0.0018 | 0.0020 | 0.0023 | 87% |
| Si–O | 1.619 | 2 | 0.0018 | 0.0018 | 0.0018 | 0.0018 | 0.0020 | 0.0023 | 85% |
| Si–O | 1.621 | 2 | 0.0018 | 0.0018 | 0.0018 | 0.0019 | 0.0021 | 0.0023 | 89% |
| Ge–O | 1.701 | 2 | 0.0015 | 0.0015 | 0.0016 | 0.0016 | 0.0018 | 0.0021 | 92% |
| Ge–O | 1.741 | 2 | 0.0016 | 0.0016 | 0.0017 | 0.0018 | 0.0021 | 0.0024 | 90% |
| Ge–O | 1.743 | 2 | 0.0017 | 0.0017 | 0.0017 | 0.0018 | 0.0021 | 0.0025 | 93% |
| Ge–O | 1.750 | 2 | 0.0017 | 0.0017 | 0.0017 | 0.0019 | 0.0022 | 0.0026 | 89% |
| Sn–O | 2.045 | 2 | 0.0022 | 0.0022 | 0.0025 | 0.0030 | 0.0039 | 0.0048 | 89% |
| Sn–O | 2.177 | 2 | 0.0027 | 0.0030 | 0.0038 | 0.0049 | 0.0067 | 0.0086 | 76% |
| Sn–O | 2.222 | 2 | 0.0033 | 0.0036 | 0.0046 | 0.0060 | 0.0082 | 0.0106 | 72% |

Where a shell is narrow, a measurement sees its thermal σ² and the static variance of its lengths added together. By kind, and split at any gap of over 0.2 Å, these are:

| Pair | Contacts in the primitive cell | Mean length (Å) | Static variance (Å²) | Thermal σ² at 20 K (Å²) | At 300 K | Range of lengths (Å) | Range of σ² at 300 K |
| --- | --- | --- | --- | --- | --- | --- | --- |
| Si–O | 24 | 1.613 | 0.0000 | 0.0017 | 0.0018 | 1.607 to 1.621 | 0.0018 to 0.0019 |
| Ge–O | 8 | 1.734 | 0.0004 | 0.0016 | 0.0018 | 1.701 to 1.750 | 0.0016 to 0.0019 |
| Sn–O | 6 | 2.148 | 0.0056 | 0.0027 | 0.0046 | 2.045 to 2.222 | 0.0030 to 0.0060 |

#### Pair distribution

Every pair within 13.5 Å adds a Gaussian of variance σ² at its distance. With ρᵢⱼ(r) the pairs of two elements per Å and per atom, each counted from both of its atoms, ρ the atoms per Å³ and w an element's weight, G(r) = Σ wᵢ·wⱼ·ρᵢⱼ(r)/(⟨w⟩²·r) − 4πr·ρ. Here ρ = 1/15.142. For X-rays w is taken as the atomic number, and for neutrons it is the natural element's scattering length in pymatgen's table. At 300 K, in 1/Å²:

| r (Å) | X-rays | neutrons |
| --- | --- | --- |
| 1.20 | −1.00 | −1.00 |
| 1.30 | −1.08 | −1.08 |
| 1.40 | −1.16 | −1.16 |
| 1.50 | −1.06 | −1.00 |
| 1.60 | 4.23 | 6.00 |
| 1.70 | 2.12 | 2.74 |
| 1.80 | −0.19 | −0.01 |
| 1.90 | −1.54 | −1.55 |
| 2.00 | −0.86 | −1.22 |
| 2.10 | −0.49 | −1.05 |
| 2.20 | −0.44 | −1.05 |
| 2.30 | −1.36 | −1.61 |
| 2.40 | −1.93 | −1.91 |
| 2.50 | −1.68 | −0.80 |
| 2.60 | −0.57 | 2.96 |
| 2.70 | −0.89 | 2.12 |
| 2.80 | −1.65 | −0.26 |
| 2.90 | −1.67 | −0.96 |
| 3.00 | 0.25 | −0.60 |
| 3.10 | 0.76 | −0.60 |
| 3.20 | −0.94 | −1.40 |
| 3.30 | −0.73 | −0.99 |
| 3.40 | 0.59 | −0.35 |
| 3.50 | 2.53 | 0.22 |
| 3.60 | 0.40 | −0.09 |
| 3.70 | −0.95 | −0.41 |
| 3.80 | −0.65 | −0.24 |
| 3.90 | 0.15 | 0.16 |
| 4.00 | 0.60 | 0.29 |
| 4.10 | 0.82 | 0.39 |
| 4.20 | 0.97 | 0.56 |
| 4.30 | 0.45 | 0.19 |
| 4.40 | −0.44 | −0.64 |
| 4.50 | −0.25 | −0.74 |
| 4.60 | 0.21 | −0.43 |
| 4.70 | 0.13 | −0.23 |
| 4.80 | 0.82 | 0.39 |
| 4.90 | 1.84 | 1.34 |
| 5.00 | 1.85 | 1.79 |
| 5.10 | 1.16 | 1.56 |
| 5.20 | 0.59 | 0.92 |
| 5.30 | 0.26 | 0.34 |
| 5.40 | −0.02 | 0.03 |
| 5.50 | −0.35 | −0.21 |
| 5.60 | −0.78 | −0.52 |
| 5.70 | −1.16 | −0.75 |
| 5.80 | −0.92 | −0.42 |
| 5.90 | −0.16 | 0.38 |
| 6.00 | 0.32 | 1.01 |
| 6.10 | 0.29 | 0.95 |
| 6.20 | 0.06 | 0.34 |
| 6.30 | −0.46 | −0.31 |
| 6.40 | −0.76 | −0.62 |
| 6.50 | −0.34 | −0.59 |
| 6.60 | −0.16 | −0.63 |
| 6.70 | −0.68 | −0.85 |
| 6.80 | −1.28 | −1.06 |
| 6.90 | −1.54 | −1.10 |
| 7.00 | −1.35 | −0.77 |
| 7.10 | −0.93 | −0.35 |
| 7.20 | −0.62 | −0.16 |
| 7.30 | −0.45 | −0.03 |
| 7.40 | −0.22 | 0.24 |
| 7.50 | 0.12 | 0.46 |
| 7.60 | 0.29 | 0.32 |
| 7.70 | 0.31 | −0.03 |
| 7.80 | 0.50 | −0.19 |
| 7.90 | 0.84 | −0.14 |
| 8.00 | 1.07 | 0.02 |

#### Kinetic energies and isotopes

An atom's kinetic energy K is half of its share of every mode's energy, and its mean force constant is its mass times its mean square angular frequency. K exceeds the classical 3kT/2 by an amount that, when hot, goes as the force constant over the mass, so among one element's sites the stiffest draws the heavy isotopes most. Modes too soft to count elsewhere are given their classical energy here. For a nominal isotope one unit heavier than the element's mean mass m, whether or not it has one, ln β = (K/kT − 3/2)/(m + 1), to first order in the mass. For the first site below at 300 K that is (57.675/25.852 − 1.5)/(16.00 + 1) = 43.00×10⁻³. Between two phases at equilibrium the difference of their 1000 ln β is the vibrational part of the fractionation, per thousand. In the heaviest elements the nucleus's size matters more.

| Element | Atoms | Nearest neighbour (Å) | K at 20 K (meV) | K at 300 K | K at 600 K | Force constant (N/m) | 1000 ln β at 300 K | At 600 K |
| --- | --- | --- | --- | --- | --- | --- | --- | --- |
| O | 2 | 1.619 | 44.666 | 57.675 | 88.362 | 291 | 43.00 | 12.29 |
| O | 2 | 1.701 | 40.658 | 56.204 | 87.571 | 270 | 39.65 | 11.39 |
| O | 2 | 1.607 | 51.268 | 64.149 | 92.947 | 428 | 57.73 | 17.51 |
| O | 2 | 1.621 | 49.663 | 61.921 | 91.130 | 370 | 52.66 | 15.44 |
| O | 2 | 1.608 | 50.734 | 63.769 | 92.696 | 421 | 56.87 | 17.23 |
| O | 2 | 1.611 | 50.740 | 63.993 | 92.816 | 424 | 57.38 | 17.36 |
| O | 2 | 1.613 | 49.601 | 62.287 | 91.428 | 379 | 53.49 | 15.78 |
| O | 2 | 1.611 | 49.354 | 62.298 | 91.422 | 379 | 53.52 | 15.78 |
| O | 2 | 1.609 | 50.816 | 63.794 | 92.733 | 422 | 56.92 | 17.27 |
| Si | 2 | 1.609 | 56.880 | 66.922 | 94.114 | 793 | 37.43 | 11.01 |
| Si | 2 | 1.607 | 56.854 | 67.037 | 94.204 | 798 | 37.58 | 11.07 |
| Si | 2 | 1.608 | 56.702 | 66.786 | 94.022 | 788 | 37.25 | 10.95 |
| Ge | 2 | 1.701 | 28.679 | 48.666 | 83.039 | 659 | 5.19 | 1.44 |
| Sn | 2 | 2.045 | 11.850 | 40.572 | 78.485 | 177 | 0.58 | 0.15 |

### Limits

The motion is harmonic, so the peaks are symmetric. These values have no error bar of their own. With the force constants interpolated between the supercell's own wave vectors, ordering F2-19 has imaginary modes down to 0.34i THz, which are left out of any sum that meets them. At q = (−1/17, 1/17, −4/17) in the conventional cell's reciprocal axes, interpolation gives 0.34i THz, and a supercell that holds that wave vector gives 0.48 THz. So that mode is an artefact of the interpolation. False softness tends to overstate the atoms' thermal motion, and makes other values that hang on the lowest modes less sure. With the force constants interpolated between the supercell's own wave vectors, ordering F2-123 has imaginary modes down to 0.30i THz, which are left out of any sum that meets them. At q = (−1/17, 1/17, −4/17) in the conventional cell's reciprocal axes, interpolation gives 0.30i THz, and a supercell that holds that wave vector gives 0.48 THz. So that mode is an artefact of the interpolation. With the force constants interpolated between the supercell's own wave vectors, ordering F2-205 has imaginary modes down to 0.07i THz, which are left out of any sum that meets them. At q = (0, 0, 1/8) in the conventional cell's reciprocal axes, interpolation gives 0.07i THz, and a supercell that holds that wave vector gives 0.31 THz. So that mode is an artefact of the interpolation. With the force constants interpolated between the supercell's own wave vectors, ordering F2-1 has imaginary modes down to 0.28i THz, which are left out of any sum that meets them. At q = (0, 1/8, 1/8) in the conventional cell's reciprocal axes, interpolation gives 0.28i THz, and a supercell that holds that wave vector gives 0.36 THz. So that mode is an artefact of the interpolation. No separate long-range electric term is added to the phonons, so the splitting of longitudinal from transverse optical modes is missing at Γ and rough near it.

## Optical properties of Si3SnGeO9 in polymorph F2

Values are weighted means over 3 orderings of this polymorph, ordering F2-19 (P1) (51%), ordering F2-123 (P1) (25%) and ordering F2-205 (P1) (18%), which together stand for 94% of its weight at 300 K. Each one's share includes the orderings that it stands for, which have no DFT of their own.

### Ordering F2-19 (P1)

#### Set-up

The cell has 56 atoms, and these vectors in Å, which fix the axes x, y and z and all fractional coordinates: a₁ = (9.4832, 0.0249, -0.0414); a₂ = (4.7070, 8.5397, -0.0067); a₃ = (3.9926, -1.6502, 10.2431). The ground state is that of r²SCAN+rVV10 in VASP, at 600 eV on a 2×2×2 mesh, with 376 valence electrons.

```
       N       E                     dE             d eps       ncg     rms          rms(c)
DAV:   1    -0.603479296517E+03   -0.60348E+03   -0.11164E+01  7184   0.270E+01    0.618E+00
DAV:   2    -0.603648615616E+03   -0.16932E+00   -0.20485E+00  7608   0.875E+00    0.688E+00
DAV:   3    -0.603680972275E+03   -0.32357E-01   -0.21014E-01  7680   0.227E+00    0.849E+00
DAV:   4    -0.603665768618E+03    0.15204E-01   -0.23475E-01  7504   0.436E+00    0.234E+00
DAV:   5    -0.603664855106E+03    0.91351E-03   -0.59002E-02  7616   0.143E+00    0.156E+00
DAV:   6    -0.603662082796E+03    0.27723E-02   -0.16092E-02  7680   0.724E-01    0.107E+00
DAV:   7    -0.603661961672E+03    0.12112E-03   -0.25654E-03  7680   0.290E-01    0.809E-01
DAV:   8    -0.603661410964E+03    0.55071E-03   -0.33394E-03  7360   0.481E-01    0.207E-01
DAV:   9    -0.603661469527E+03   -0.58563E-04   -0.93631E-04  6704   0.271E-01    0.896E-02
DAV:  10    -0.603661439169E+03    0.30358E-04   -0.18622E-04  4680   0.101E-01    0.555E-02
DAV:  11    -0.603661418804E+03    0.20365E-04   -0.54121E-05  3616   0.927E-02    0.303E-02
DAV:  12    -0.603661415724E+03    0.30800E-05   -0.36923E-05  3408   0.827E-02
   1 F= -.60366142E+03 E0= -.60366142E+03  d E =-.855771E-23
```

Its density was then held while many empty bands were found on other meshes. ε₂ is the sum of the squared dipoles of all the vertical transitions at each energy, integrated by tetrahedra, and ε₁ follows from it by the Kramers–Kronig relation. This treats electrons and holes as independent, so it has no excitons, no local fields and no transitions that need a phonon. These are the optical run's main settings.

```
ENCUT = 600
NBANDS = 424
ISMEAR = -5
SIGMA = 0.03
METAGGA = R2SCAN
LUSE_VDW = True
BPARAM = 11.95
CPARAM = 0.0093
ICHARG = 11
LOPTICS = True
OMEGAMAX = 120
NEDOS = 12001
CSHIFT = 1e-06
```

#### Convergence

On the 2×2×2 mesh VASP's real part begins with the static tensor:

```
  frequency dependent      REAL DIELECTRIC FUNCTION (independent particle, no local field effects) density-density
     E(ev)        X           Y           Z          XY          YZ          ZX
    0.000000    2.778400    2.745986    2.796548    0.008277   -0.040199    0.044763
```

On the 3×3×2 mesh VASP's real part begins with the static tensor:

```
  frequency dependent      REAL DIELECTRIC FUNCTION (independent particle, no local field effects) density-density
     E(ev)        X           Y           Z          XY          YZ          ZX
    0.000000    2.781319    2.749152    2.798944    0.008623   -0.040186    0.045060
```

| Mesh | Distinct points | Bands | Complete to (eV) | Least direct gap (eV) | ε₁(0) along x | Along y | Along z | Mean |
| --- | --- | --- | --- | --- | --- | --- | --- | --- |
| 2×2×2 | 8 | 432 | 24.83 | 3.661 | 2.778 | 2.746 | 2.797 | 2.774 |
| 3×3×2 | 10 | 432 | 24.72 | 3.661 | 2.781 | 2.749 | 2.799 | 2.776 |

A run is complete up to its top band's lowest level, measured from the valence top. VASP rounds the number of bands up to suit its processors, so two meshes can have unlike numbers. The finer mesh is the one used from here on. As a check, the static limit was also summed directly from the dipoles at the mesh's points, as ε = 1 + (8π e²/V) Σ w r²/ΔE, where r² is the squared dipole as a mean over x, y and z, with e² = 14.400 eV Å, V = 829.96 Å³ and w each point's weight with its spins. That gives 2.775, against 2.776 from VASP. Up to 22 eV, where both runs are complete, this sum is 2.678 on the coarser mesh and 2.678 on the finer. The table shows how this sum and the oscillator strengths build up with the transitions' energy.

| Up to (eV) | ε₁(0) so far | Electrons' worth of strength |
| --- | --- | --- |
| 4 | 1.000 | 0.00 |
| 5 | 1.117 | 1.60 |
| 6 | 1.273 | 4.43 |
| 7 | 1.399 | 7.66 |
| 8 | 1.547 | 12.65 |
| 9 | 1.666 | 17.82 |
| 10 | 1.772 | 23.57 |
| 11 | 1.898 | 32.00 |
| 12 | 2.036 | 42.95 |
| 14 | 2.254 | 65.01 |
| 16 | 2.410 | 86.06 |
| 18 | 2.531 | 107.02 |
| 20 | 2.624 | 126.94 |
| 22 | 2.678 | 141.30 |
| 24 | 2.713 | 152.25 |
| 26 | 2.738 | 161.70 |
| 28 | 2.753 | 168.35 |
| 30 | 2.759 | 171.30 |
| all | 2.775 | 184.37 |

A complete set of bands would give about the cell's 376 electrons, so 192 are missing, all in transitions above 24.72 eV. One electron's strength at the energy ΔE adds (4π e² ħ²/mV)/ΔE² = 1.66 eV²/ΔE² to the static permittivity. So the permittivity here is too low, by at most 192 × 1.66/24.72² = 0.52, and by less as far as those transitions lie higher.

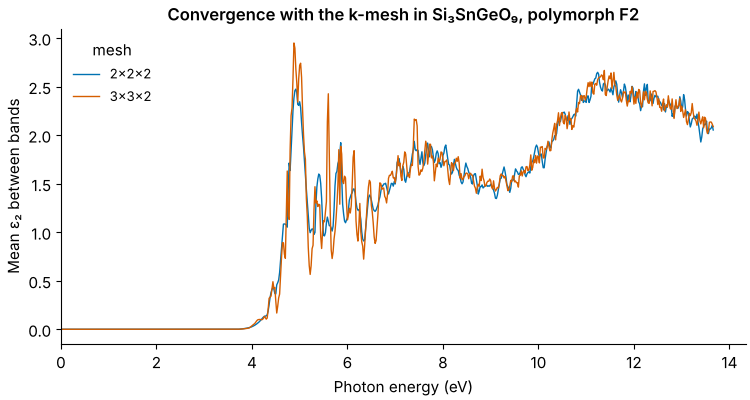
Ordering F2-19 (P1). The mean ε₂ of transitions between bands on each k-mesh, as calculated, with no shift and no further smoothing.

#### The gap

The band edges were sought on the finer mesh and in a further run at the held density, at Γ and at the band edges' own points. These are VASP's levels in eV round the gap, where the edges and the least direct gap lie.

```
 k-point     2 :       0.3333    0.0000    0.0000
  band No.  band energies     occupation
    187       1.5827      2.00000
    188       1.9869      2.00000
    189       6.0244      0.00000
    190       6.3293      0.00000
 k-point     1 :       0.0000    0.0000    0.5000
  band No.  band energies     occupation
    187       1.6495      2.00000
    188       1.9233      2.00000
    189       5.5844      0.00000
    190       6.2380      0.00000
```

So r²SCAN+rVV10 has the valence top at (0.333, 0, 0) and the conduction bottom at (0, 0, 0.5), and its gap is 5.5844 − 1.9869 = 3.597 eV. The least direct gap is 3.661 eV, at (0, 0, 0.5).

A semilocal functional tends to make gaps too narrow, so the levels were calculated again in the hybrid HSE06. A gap needs fewer k-points than a spectrum does. It was run at 500 eV on a 2×2×2 mesh, with the band edges' own points added at no weight where the mesh lacks them. r²SCAN was run first with the same settings and no rVV10, to give the starting orbitals and a gap to compare with.

```
 k-point     2 :       0.5000    0.0000    0.0000
  band No.  band energies     occupation
    187       1.5851      2.00000
    188       2.0234      2.00000
    189       6.2001      0.00000
    190       6.4537      0.00000
 k-point     5 :       0.0000    0.0000    0.5000
  band No.  band energies     occupation
    187       1.6676      2.00000
    188       1.9438      2.00000
    189       5.6578      0.00000
    190       6.3122      0.00000
```

Its gap is 5.6578 − 2.0234 = 3.634 eV, and its least direct gap among these few points 3.714 eV. The hybrid then took these settings and cycles.

```
ENCUT = 500
NBANDS = 208
GGA = PE
LHFCALC = True
HFSCREEN = 0.20787
PRECFOCK = Fast
```

```
       N       E                     dE             d eps       ncg     rms          rms(c)
DAV:   1    -0.503906102170E+03   -0.50391E+03   -0.64997E+00  7256   0.226E+01    0.532E+00
DAV:   2    -0.504075897371E+03   -0.16980E+00   -0.14654E+00  7928   0.667E+00    0.384E+00
DAV:   3    -0.504079636386E+03   -0.37390E-02   -0.97159E-02  8320   0.223E+00    0.318E+00
DAV:   4    -0.504079435818E+03    0.20057E-03   -0.22521E-02  7128   0.903E-01    0.247E+00
DAV:   5    -0.504079513722E+03   -0.77904E-04   -0.36688E-03  3616   0.478E-01    0.189E+00
DAV:   6    -0.504079370093E+03    0.14363E-03   -0.15956E-03  2800   0.587E-01    0.142E+00
DAV:   7    -0.504079320986E+03    0.49107E-04   -0.18802E-03  2824   0.430E-01
   1 F= -.50407932E+03 E0= -.50407932E+03  d E =-.198622E-21
```

These are its levels at every point that was run.

```
 k-point     1 :       0.0000    0.0000    0.0000
  band No.  band energies     occupation
    187       1.2363      2.00000
    188       1.5415      2.00000
    189       6.2380      0.00000
    190       6.6317      0.00000
 k-point     2 :       0.5000    0.0000    0.0000
  band No.  band energies     occupation
    187       1.1496      2.00000
    188       1.6234      2.00000
    189       6.4933      0.00000
    190       6.7432      0.00000
 k-point     3 :       0.0000    0.5000    0.0000
  band No.  band energies     occupation
    187       1.3291      2.00000
    188       1.4170      2.00000
    189       6.6073      0.00000
    190       6.8018      0.00000
 k-point     4 :       0.5000    0.5000    0.0000
  band No.  band energies     occupation
    187       1.3502      2.00000
    188       1.4500      2.00000
    189       6.4323      0.00000
    190       6.6149      0.00000
 k-point     5 :       0.0000    0.0000    0.5000
  band No.  band energies     occupation
    187       1.2473      2.00000
    188       1.5368      2.00000
    189       5.9502      0.00000
    190       6.5972      0.00000
 k-point     6 :       0.5000    0.0000    0.5000
  band No.  band energies     occupation
    187       1.1588      2.00000
    188       1.6209      2.00000
    189       6.4566      0.00000
    190       6.7562      0.00000
 k-point     7 :       0.0000    0.5000    0.5000
  band No.  band energies     occupation
    187       1.3318      2.00000
    188       1.4215      2.00000
    189       6.5188      0.00000
    190       6.7141      0.00000
 k-point     8 :       0.5000    0.5000    0.5000
  band No.  band energies     occupation
    187       1.3504      2.00000
    188       1.4530      2.00000
    189       6.4852      0.00000
    190       6.6646      0.00000
 k-point     9 :       0.3333    0.0000    0.0000
  band No.  band energies     occupation
    187       1.1728      2.00000
    188       1.6039      2.00000
    189       6.3823      0.00000
    190       6.6842      0.00000
 k-point    10 :       0.0000    0.0000    0.3333
  band No.  band energies     occupation
    187       1.2446      2.00000
    188       1.5380      2.00000
    189       6.0059      0.00000
    190       6.6048      0.00000
```

The valence top lies at (0.5, 0, 0) and the conduction bottom at (0, 0, 0.5), so the gap is 5.9502 − 1.6234 = 4.327 eV. Among these points the least direct gap is 4.413 eV, at (0, 0, 0.5). At the same settings the hybrid thus changes the gap by +0.692 eV. Those settings, with no rVV10, a lower cutoff and fewer points, take the gap from r²SCAN+rVV10's 3.597 to 3.634 eV, which no error bar here covers. Against the gap of the spectrum's own bands, HSE06's lies 4.3268 − 3.5975 = 0.7293 eV higher. Moving all their empty levels up by that puts their least direct gap at 3.661 + 0.729 = 4.39 eV.

For an error bar both were run again on a 2×1×1 mesh. First r²SCAN, then HSE06:

```
 k-point     2 :       0.5000    0.0000    0.0000
  band No.  band energies     occupation
    187       1.5848      2.00000
    188       2.0235      2.00000
    189       6.2004      0.00000
    190       6.4535      0.00000
 k-point     4 :       0.0000    0.0000    0.3333
  band No.  band energies     occupation
    187       1.6646      2.00000
    188       1.9452      2.00000
    189       5.7133      0.00000
    190       6.3198      0.00000
```

```
 k-point     2 :       0.5000    0.0000    0.0000
  band No.  band energies     occupation
    187       1.1500      2.00000
    188       1.6157      2.00000
    189       6.4964      0.00000
    190       6.7467      0.00000
 k-point     4 :       0.0000    0.0000    0.3333
  band No.  band energies     occupation
    187       1.2432      2.00000
    188       1.5291      2.00000
    189       6.0061      0.00000
    190       6.6082      0.00000
```

Here the gaps are 5.7133 − 2.0235 = 3.690 eV and 6.0061 − 1.6157 = 4.390 eV, so the hybrid's change is +0.701 eV. HSE06's gaps on the two meshes differ by |4.3268 − 4.3904| = 0.0636 eV.

Heavy atoms' orbitals make up part of the band edges, so r²SCAN was also run with spinors and spin–orbit coupling, self-consistently on a 2×2×1 mesh with the band edges' own points added. These are the edges without the coupling, and then with it, where each level holds one electron.

```
 k-point     2 :       0.5000    0.0000    0.0000
  band No.  band energies     occupation
    187       1.5850      2.00000
    188       2.0234      2.00000
    189       6.2000      0.00000
    190       6.4536      0.00000
 k-point     6 :       0.0000    0.0000    0.3333
  band No.  band energies     occupation
    187       1.6647      2.00000
    188       1.9451      2.00000
    189       5.7129      0.00000
    190       6.3198      0.00000
```

```
 k-point     2 :       0.5000    0.0000    0.0000
  band No.  band energies     occupation
    373       1.5828      1.00000
    374       1.5828      1.00000
    375       2.0210      1.00000
    376       2.0210      1.00000
    377       6.1736      0.00000
    378       6.1736      0.00000
    379       6.4214      0.00000
    380       6.4214      0.00000
 k-point     6 :       0.0000    0.0000    0.3333
  band No.  band energies     occupation
    373       1.6627      1.00000
    374       1.6627      1.00000
    375       1.9427      1.00000
    376       1.9427      1.00000
    377       5.6999      0.00000
    378       5.7017      0.00000
    379       6.2928      0.00000
    380       6.2968      0.00000
```

The gap goes from 5.7129 − 2.0234 = 3.690 eV to 5.6999 − 2.0210 = 3.679 eV, a change of -0.011 eV. Added to HSE06's gap, that gives 4.32 eV. The spectrum below leaves the coupling out.

#### Which transitions are allowed

A transition's oscillator strength along an axis is f = ΔE |r|² / (ħ²/2m), with r the dipole between its two states, read from VASP's file WAVEDER. It is added up over degenerate levels, for one spin. ħ²/2m is 3.810 eV Å². Here and below, physical constants are CODATA's. V1 is the highest filled band and C1 the lowest empty one. Here a transition counts as allowed if f reaches 0.05 along some axis, as forbidden if it stays under 0.001, and as weak in between. These are the lowest at the points of the further run, among those from at most the 11 highest filled bands to at most the 7 lowest empty ones, with r²SCAN+rVV10's own energies.

At (0, 0, 0.5):

| ΔE (eV) | From | To | r² along x, y, z (Å²) | f along x | f along y | f along z | Kind |
| --- | --- | --- | --- | --- | --- | --- | --- |
| 3.661 | V1 (O p 54%, Sn s 25% and Sn p 17%) | C1 (Sn p 37%, O s 27%, O p 16% and Ge s 11%) | 0.0002, 0.0226, 0.0000 | 0.0002 | 0.0217 | 0.0000 | weak |
| 3.935 | V2 (O p 52%, Sn s 27% and Sn p 17%) | C1 (Sn p 37%, O s 27%, O p 16% and Ge s 11%) | 0.0042, 0.0043, 0.0004 | 0.0043 | 0.0045 | 0.0004 | weak |
| 4.104 | V3 (O p 53%, Sn s 26% and Sn p 15%) | C1 (Sn p 37%, O s 27%, O p 16% and Ge s 11%) | 0.0289, 0.0250, 0.0044 | 0.0311 | 0.0269 | 0.0048 | weak |
| 4.315 | V1 (O p 54%, Sn s 25% and Sn p 17%) | C2 (Sn p 49%, O p 22% and O s 14%) | 0.0073, 0.0009, 0.0015 | 0.0083 | 0.0011 | 0.0017 | weak |
| 4.492 | V1 (O p 54%, Sn s 25% and Sn p 17%) | C3 (Sn p 46%, O p 24% and O s 13%) | 0.0084, 0.0596, 0.0001 | 0.0099 | 0.0703 | 0.0001 | allowed |
| 4.589 | V2 (O p 52%, Sn s 27% and Sn p 17%) | C2 (Sn p 49%, O p 22% and O s 14%) | 0.0661, 0.0572, 0.0264 | 0.0796 | 0.0689 | 0.0318 | allowed |
| 4.713 | V4 (O p 59% and Sn s 22%) | C1 (Sn p 37%, O s 27%, O p 16% and Ge s 11%) | 0.0128, 0.0001, 0.8451 | 0.0159 | 0.0001 | 1.0453 | allowed |
| 4.758 | V3 (O p 53%, Sn s 26% and Sn p 15%) | C2 (Sn p 49%, O p 22% and O s 14%) | 0.3797, 0.2700, 0.0398 | 0.4741 | 0.3372 | 0.0497 | allowed |
| 4.766 | V2 (O p 52%, Sn s 27% and Sn p 17%) | C3 (Sn p 46%, O p 24% and O s 13%) | 0.6334, 0.0842, 0.0412 | 0.7924 | 0.1054 | 0.0515 | allowed |
| 4.936 | V3 (O p 53%, Sn s 26% and Sn p 15%) | C3 (Sn p 46%, O p 24% and O s 13%) | 0.0244, 0.0914, 0.0138 | 0.0316 | 0.1184 | 0.0178 | allowed |
| 4.974 | V1 (O p 54%, Sn s 25% and Sn p 17%) | C4 (Sn p 28%, O p 23%, Ge s 20% and O s 17%) | 0.0257, 0.5408, 0.0005 | 0.0336 | 0.7061 | 0.0007 | allowed |
| 5.132 | V1 (O p 54%, Sn s 25% and Sn p 17%) | C5 (O p 30%, Ge s 24%, Sn p 23% and O s 15%) | 0.0229, 0.0331, 0.0000 | 0.0308 | 0.0446 | 0.0000 | weak |

At (0.333, 0, 0):

| ΔE (eV) | From | To | r² along x, y, z (Å²) | f along x | f along y | f along z | Kind |
| --- | --- | --- | --- | --- | --- | --- | --- |
| 4.037 | V1 (O p 53%, Sn s 26% and Sn p 17%) | C1 (Sn p 46%, O p 21% and O s 17%) | 0.0179, 0.0162, 0.0004 | 0.0190 | 0.0172 | 0.0004 | weak |
| 4.342 | V1 (O p 53%, Sn s 26% and Sn p 17%) | C2 (Sn p 49%, O p 20% and O s 15%) | 0.0827, 0.0029, 0.0010 | 0.0943 | 0.0034 | 0.0011 | allowed |
| 4.442 | V2 (O p 54%, Sn s 24% and Sn p 16%) | C1 (Sn p 46%, O p 21% and O s 17%) | 0.0058, 0.0097, 0.0210 | 0.0068 | 0.0112 | 0.0245 | weak |
| 4.552 | V1 (O p 53%, Sn s 26% and Sn p 17%) | C3 (Sn p 38%, O p 27%, O s 14% and Ge s 10%) | 0.0387, 0.0312, 0.0001 | 0.0463 | 0.0373 | 0.0001 | weak |
| 4.575 | V3 (O p 55%, Sn s 25% and Sn p 14%) | C1 (Sn p 46%, O p 21% and O s 17%) | 0.0537, 0.0822, 0.0171 | 0.0645 | 0.0987 | 0.0206 | allowed |
| 4.747 | V2 (O p 54%, Sn s 24% and Sn p 16%) | C2 (Sn p 49%, O p 20% and O s 15%) | 0.0112, 0.0150, 0.0353 | 0.0140 | 0.0186 | 0.0440 | weak |
| 4.766 | V1 (O p 53%, Sn s 26% and Sn p 17%) | C4 (Sn p 32%, O p 29%, Ge s 16% and O s 15%) | 0.1584, 0.0115, 0.0003 | 0.1981 | 0.0143 | 0.0004 | allowed |
| 4.852 | V1 (O p 53%, Sn s 26% and Sn p 17%) | C5 (Sn p 37%, O p 24%, O s 14% and Ge s 14%) | 0.2367, 0.1051, 0.0050 | 0.3015 | 0.1339 | 0.0064 | allowed |
| 4.880 | V3 (O p 55%, Sn s 25% and Sn p 14%) | C2 (Sn p 49%, O p 20% and O s 15%) | 0.1707, 0.3161, 0.0598 | 0.2186 | 0.4048 | 0.0766 | allowed |
| 4.956 | V2 (O p 54%, Sn s 24% and Sn p 16%) | C3 (Sn p 38%, O p 27%, O s 14% and Ge s 10%) | 0.1281, 0.0084, 0.0944 | 0.1667 | 0.0109 | 0.1227 | allowed |
| 4.996 | V1 (O p 53%, Sn s 26% and Sn p 17%) | C6 (Sn p 36%, O p 24%, Ge s 15% and O s 14%) | 0.1516, 0.0745, 0.0062 | 0.1988 | 0.0977 | 0.0081 | allowed |
| 5.089 | V3 (O p 55%, Sn s 25% and Sn p 14%) | C3 (Sn p 38%, O p 27%, O s 14% and Ge s 10%) | 0.0078, 0.0342, 0.0177 | 0.0104 | 0.0456 | 0.0237 | weak |

At (0, 0, 0.333):

| ΔE (eV) | From | To | r² along x, y, z (Å²) | f along x | f along y | f along z | Kind |
| --- | --- | --- | --- | --- | --- | --- | --- |
| 3.716 | V1 (O p 54%, Sn s 25% and Sn p 17%) | C1 (Sn p 38%, O s 26%, O p 17% and Ge s 11%) | 0.0002, 0.0226, 0.0000 | 0.0002 | 0.0221 | 0.0000 | weak |
| 3.994 | V2 (O p 52%, Sn s 27% and Sn p 17%) | C1 (Sn p 38%, O s 26%, O p 17% and Ge s 11%) | 0.0042, 0.0052, 0.0012 | 0.0044 | 0.0054 | 0.0012 | weak |
| 4.160 | V3 (O p 53%, Sn s 26% and Sn p 15%) | C1 (Sn p 38%, O s 26%, O p 17% and Ge s 11%) | 0.0312, 0.0265, 0.0047 | 0.0341 | 0.0290 | 0.0051 | weak |
| 4.321 | V1 (O p 54%, Sn s 25% and Sn p 17%) | C2 (Sn p 49%, O p 22% and O s 14%) | 0.0069, 0.0013, 0.0014 | 0.0078 | 0.0015 | 0.0016 | weak |
| 4.499 | V1 (O p 54%, Sn s 25% and Sn p 17%) | C3 (Sn p 46%, O p 24% and O s 12%) | 0.0075, 0.0588, 0.0001 | 0.0088 | 0.0694 | 0.0001 | allowed |
| 4.599 | V2 (O p 52%, Sn s 27% and Sn p 17%) | C2 (Sn p 49%, O p 22% and O s 14%) | 0.0668, 0.0574, 0.0258 | 0.0807 | 0.0693 | 0.0311 | allowed |
| 4.764 | V3 (O p 53%, Sn s 26% and Sn p 15%) | C2 (Sn p 49%, O p 22% and O s 14%) | 0.3738, 0.2665, 0.0405 | 0.4674 | 0.3332 | 0.0506 | allowed |
| 4.777 | V2 (O p 52%, Sn s 27% and Sn p 17%) | C3 (Sn p 46%, O p 24% and O s 12%) | 0.6242, 0.0809, 0.0387 | 0.7825 | 0.1015 | 0.0485 | allowed |
| 4.795 | V4 (O p 59% and Sn s 22%) | C1 (Sn p 38%, O s 26%, O p 17% and Ge s 11%) | 0.0130, 0.0000, 0.7301 | 0.0163 | 0.0001 | 0.9189 | allowed |
| 4.942 | V3 (O p 53%, Sn s 26% and Sn p 15%) | C3 (Sn p 46%, O p 24% and O s 12%) | 0.0249, 0.0925, 0.0146 | 0.0323 | 0.1200 | 0.0190 | allowed |
| 4.946 | V1 (O p 54%, Sn s 25% and Sn p 17%) | C4 (Sn p 30%, O p 24%, Ge s 20% and O s 16%) | 0.0115, 0.1917, 0.0002 | 0.0149 | 0.2488 | 0.0002 | allowed |
| 5.012 | V1 (O p 54%, Sn s 25% and Sn p 17%) | C5 (O p 28%, Ge s 23%, O s 19% and Sn p 19%) | 0.0294, 0.4006, 0.0013 | 0.0386 | 0.5270 | 0.0017 | allowed |

At Γ:

| ΔE (eV) | From | To | r² along x, y, z (Å²) | f along x | f along y | f along z | Kind |
| --- | --- | --- | --- | --- | --- | --- | --- |
| 3.956 | V1 (O p 55%, Sn s 25% and Sn p 17%) | C1 (Sn p 46%, O p 21% and O s 18%) | 0.0007, 0.0240, 0.0000 | 0.0008 | 0.0249 | 0.0000 | weak |
| 4.246 | V2 (O p 51%, Sn s 27% and Sn p 16%) | C1 (Sn p 46%, O p 21% and O s 18%) | 0.0049, 0.0107, 0.0001 | 0.0055 | 0.0120 | 0.0001 | weak |
| 4.339 | V1 (O p 55%, Sn s 25% and Sn p 17%) | C2 (Sn p 46%, O p 24% and O s 14%) | 0.0047, 0.0027, 0.0012 | 0.0053 | 0.0030 | 0.0014 | weak |
| 4.400 | V3 (O p 53%, Sn s 26% and Sn p 15%) | C1 (Sn p 46%, O p 21% and O s 18%) | 0.0564, 0.0433, 0.0087 | 0.0652 | 0.0500 | 0.0100 | allowed |
| 4.498 | V1 (O p 55%, Sn s 25% and Sn p 17%) | C3 (Sn p 40%, O p 25% and O s 15%) | 0.0012, 0.0452, 0.0001 | 0.0014 | 0.0533 | 0.0001 | allowed |
| 4.593 | V1 (O p 55%, Sn s 25% and Sn p 17%) | C4 (Sn p 26%, O p 24%, O s 23% and Ge s 17%) | 0.0094, 0.0115, 0.0000 | 0.0114 | 0.0138 | 0.0000 | weak |
| 4.629 | V2 (O p 51%, Sn s 27% and Sn p 16%) | C2 (Sn p 46%, O p 24% and O s 14%) | 0.0799, 0.0521, 0.0325 | 0.0970 | 0.0633 | 0.0395 | allowed |
| 4.783 | V3 (O p 53%, Sn s 26% and Sn p 15%) | C2 (Sn p 46%, O p 24% and O s 14%) | 0.3136, 0.2299, 0.0337 | 0.3937 | 0.2886 | 0.0423 | allowed |
| 4.788 | V2 (O p 51%, Sn s 27% and Sn p 16%) | C3 (Sn p 40%, O p 25% and O s 15%) | 0.3766, 0.0270, 0.0340 | 0.4733 | 0.0340 | 0.0428 | allowed |
| 4.883 | V2 (O p 51%, Sn s 27% and Sn p 16%) | C4 (Sn p 26%, O p 24%, O s 23% and Ge s 17%) | 0.2321, 0.0637, 0.0001 | 0.2975 | 0.0817 | 0.0001 | allowed |
| 4.943 | V3 (O p 53%, Sn s 26% and Sn p 15%) | C3 (Sn p 40%, O p 25% and O s 15%) | 0.0510, 0.0929, 0.0256 | 0.0662 | 0.1205 | 0.0332 | allowed |
| 4.993 | V1 (O p 55%, Sn s 25% and Sn p 17%) | C5 (O p 25%, Sn p 23%, Ge s 21% and O s 17%) | 0.0265, 0.6037, 0.0048 | 0.0348 | 0.7912 | 0.0063 | allowed |

The lowest transition, at (0, 0, 0.5), goes from O p 54%, Sn s 25% and Sn p 17% to Sn p 37%, O s 27%, O p 16% and Ge s 11%. It is weak, with f = 0.022 along y. The lowest allowed one at the points listed lies 0.681 eV higher, at (0.333, 0, 0).

#### The spectrum

These are rows of VASP's imaginary part, every 0.1 eV and then every 0.5, on the 3×3×2 mesh, from just under the gap, before any shift.

```
  frequency dependent IMAGINARY DIELECTRIC FUNCTION (independent particle, no local field effects) density-density
     E(ev)      X         Y         Z        XY        YZ        ZX
    3.400000    0.000000    0.000000    0.000000    0.000000    0.000000    0.000000
    3.500000    0.000000    0.000000    0.000000    0.000000    0.000000    0.000000
    3.600000    0.000000    0.000000    0.000000    0.000000    0.000000    0.000000
    3.700000    0.000175    0.000549    0.000011   -0.000180   -0.000006   -0.000025
    3.800000    0.002242    0.007017    0.000143   -0.002302   -0.000078   -0.000321
    3.900000    0.006634    0.020766    0.000423   -0.006811   -0.000231   -0.000951
    4.000000    0.038855    0.067191    0.001929   -0.018751   -0.000484   -0.002169
    4.100000    0.119219    0.134642    0.006533   -0.024150   -0.000152    0.001905
    4.200000    0.144115    0.137964    0.013929   -0.008839   -0.002018    0.003012
    4.300000    0.145114    0.130671    0.037253    0.079622   -0.006120    0.015842
    4.400000    0.635535    0.300287    0.089100    0.103500    0.010660    0.081633
    4.500000    0.383795    0.376473    0.075108    0.039278   -0.011111   -0.021089
    4.600000    0.732682    0.666915    0.256320   -0.110688   -0.225043    0.069144
    4.700000    0.992568    0.632836    0.463948    0.078914   -0.309294    0.078808
    4.800000    3.945401    1.114606    0.716532   -0.288750   -0.511653    0.630389
    4.900000    4.525209    2.548134    1.714639    0.710514   -0.621427    0.314617
    5.000000    2.094251    2.696470    3.397493    0.883691   -0.898886   -0.961174
    5.100000    0.823626    0.869051    3.754979   -0.052199   -0.317172   -0.401662
    5.200000    0.631259    0.723139    0.647470   -0.020931   -0.117619   -0.029571
    5.300000    0.887926    1.264508    1.672358   -0.164517   -0.389861    0.226153
    5.400000    1.239390    0.910737    1.729113    0.022195    0.044166    0.388123
    5.500000    1.462751    0.503985    1.378045    0.000108    0.229019    0.199180
    5.600000    2.958045    2.515047    2.193943   -0.955084    0.037650    0.766070
    5.700000    0.749678    0.662493    0.944493    0.289160    0.270407    0.542780
    5.800000    1.142321    0.900604    2.356333    0.063706   -0.153480    0.656917
    5.900000    0.683193    0.704839    3.155329    0.163813    0.221961    0.409971
    6.000000    0.765233    0.550180    2.001100    0.118057    0.073165    0.137048
    6.100000    1.356967    0.717477    2.184255    0.190021    0.051049   -0.293932
    6.200000    1.422932    0.657922    0.893552    0.189949    0.059868   -0.166228
    6.300000    1.389439    0.524065    0.745618    0.101494    0.080661   -0.014880
    6.400000    1.178833    1.396629    0.882480    0.099958   -0.287299    0.038199
    6.500000    1.434283    1.381523    0.970805    0.051840   -0.240909    0.000755
    6.600000    1.091594    0.839559    0.773521    0.024142   -0.068454    0.109593
    6.700000    1.577475    1.870724    1.097001    0.094784   -0.274094    0.088276
    6.800000    1.613644    1.355780    1.137389   -0.079165   -0.086606    0.249003
    6.900000    1.695724    1.894219    1.143644   -0.139257   -0.121230    0.161942
    7.000000    1.455577    1.943377    1.071707   -0.168442   -0.081025    0.207353
    7.100000    1.613954    2.324998    1.296062    0.067411   -0.178591    0.169259
    7.200000    1.786014    2.099519    1.703165   -0.076073   -0.055377    0.344706
    7.300000    1.391676    1.692499    1.533874   -0.041898    0.108476    0.214744
    7.400000    1.340724    3.142940    1.883060    0.059674    0.594238    0.158525
    7.500000    1.190341    1.634849    1.919806   -0.007679    0.175485    0.017477
    7.600000    1.240616    2.081985    1.923657    0.060104    0.329543    0.094834
    7.700000    1.217739    2.253127    1.967342   -0.037666    0.196198   -0.118230
    7.800000    1.451674    1.951833    1.913547   -0.046338    0.246139   -0.113264
    7.900000    1.268299    2.205664    1.837397   -0.012611    0.174423    0.015514
    8.000000    1.433188    1.944106    1.777014   -0.056540    0.001868    0.021118
    8.100000    1.410156    1.704853    1.666628    0.013994    0.126929   -0.112645
    8.200000    1.505552    1.706384    1.886682   -0.177476   -0.098490   -0.140534
    8.300000    1.493701    1.756361    1.949918    0.016683   -0.047743   -0.256494
    8.400000    1.455602    1.444292    1.646601   -0.082168   -0.141694   -0.158142
    8.500000    1.459199    1.440946    1.958544   -0.114079   -0.165650   -0.170419
    8.600000    1.309803    1.555214    1.877504   -0.090389   -0.211008   -0.091456
    8.700000    1.258703    1.342198    1.602938   -0.048065   -0.068280   -0.142573
    8.800000    1.277196    1.451499    1.789977   -0.079869   -0.100395    0.030573
    8.900000    1.235176    1.596036    1.564587   -0.122335   -0.092791    0.124172
    9.000000    1.298475    1.635466    1.619683   -0.126557    0.047524    0.088844
    9.100000    1.251913    1.506988    1.496246   -0.088078    0.004038   -0.002927
    9.200000    1.370065    1.660807    1.860021   -0.235587   -0.023141    0.094702
    9.300000    1.540005    1.559094    1.680757   -0.230111   -0.009768    0.026569
    9.400000    1.239715    1.454280    1.728033   -0.165540   -0.027886    0.021409
    9.500000    1.327609    1.389487    1.745757   -0.183027    0.053716    0.020336
    9.600000    1.660723    1.339612    1.840161   -0.104184   -0.020073    0.115823
    9.700000    1.546272    1.397744    1.912140   -0.231732    0.016665    0.035240
    9.800000    1.716732    1.378056    1.831674   -0.205428   -0.026116    0.020089
    9.900000    1.797162    1.527581    2.026320   -0.180035   -0.033055    0.031183
   10.000000    1.788130    1.649931    1.832534   -0.142256    0.073290   -0.006431
   10.100000    1.925425    1.784949    1.585249   -0.081588   -0.000995   -0.109744
   10.200000    2.029509    1.852792    1.938512   -0.030421    0.025440   -0.055650
   10.300000    2.243277    1.944698    1.820926   -0.130726    0.119559   -0.077621
   10.400000    2.214584    2.195728    1.933052   -0.084735    0.025092    0.022466
   10.500000    2.283790    2.268525    2.113973   -0.148210    0.090017   -0.098324
   10.600000    2.076970    1.961386    2.096323   -0.016268    0.016554   -0.007762
   10.700000    1.971171    2.103512    2.000383   -0.001891    0.059214    0.051021
   10.800000    2.366093    2.411598    2.147429    0.085944   -0.041593   -0.054436
   10.900000    2.594182    2.510031    2.116358   -0.028849    0.039358    0.117221
   11.000000    2.475130    2.479239    2.216441   -0.036283   -0.099241   -0.052466
   11.100000    2.712711    2.520879    2.257691   -0.031381   -0.204889   -0.022699
   11.200000    2.755458    2.565038    2.346010    0.091326   -0.110567   -0.057781
   11.300000    2.607801    2.900561    2.315273   -0.141595   -0.312980   -0.020408
   11.400000    2.450523    2.424658    2.240926   -0.045443   -0.098377   -0.072233
   11.500000    2.561748    2.517900    2.586560    0.015558   -0.047578   -0.031633
   11.600000    2.479021    2.709959    2.341942   -0.028442   -0.037342   -0.043407
   11.700000    2.440168    2.535857    2.301402   -0.005441   -0.119319    0.062350
   11.800000    2.253619    2.565613    2.444218    0.057308   -0.127516   -0.032500
   11.900000    2.238051    2.312616    2.286792    0.073233   -0.018917   -0.019165
   12.000000    2.270333    2.355099    2.218200    0.186602   -0.056832    0.069658
   12.100000    2.394614    2.757250    2.477654   -0.055894    0.051876   -0.071112
   12.200000    2.507571    2.586214    2.322818    0.149312   -0.099491   -0.130692
   12.300000    2.151424    2.565990    2.237975   -0.016724   -0.121047    0.025255
   12.400000    2.346022    2.435093    2.656333    0.035010   -0.126710    0.098281
   12.500000    2.077556    2.494450    2.306290    0.052922    0.029628   -0.069843
   12.600000    2.346328    2.365767    2.217354   -0.004381    0.031635   -0.001339
   12.700000    2.344108    2.251608    2.112005   -0.032787   -0.116207    0.059462
   12.800000    2.346133    2.617936    2.345471    0.180777    0.025459    0.129334
   12.900000    2.424843    2.231774    2.157627   -0.005107   -0.043679    0.001323
   13.000000    2.390417    2.264958    2.247377    0.059278   -0.064308    0.093867
   13.100000    2.131335    2.155477    2.112560   -0.001708   -0.079194   -0.048059
   13.200000    2.060369    2.450590    2.121783    0.028358    0.000826   -0.020932
   13.300000    2.139870    2.216610    2.092847    0.124898   -0.031266    0.026559
   13.400000    2.088016    2.209056    1.989312    0.069481    0.013530   -0.056193
   13.500000    2.273660    2.208794    1.971071    0.084885   -0.062442   -0.023039
   13.600000    2.160017    2.311911    1.889205    0.000640   -0.148738   -0.110918
   14.000000    2.002362    1.937462    1.823421   -0.070057   -0.117822    0.081823
   14.500000    1.862840    1.810215    1.797357   -0.112166   -0.048342    0.060124
   15.000000    2.015764    1.882055    2.007481   -0.130804   -0.031760   -0.020068
   15.500000    1.801602    1.777293    1.807610   -0.154038    0.043437    0.028457
   16.000000    1.656983    1.539536    1.620185   -0.032416   -0.018717   -0.010753
   16.500000    1.773445    1.507881    1.595263   -0.073856   -0.185293    0.056830
   17.000000    1.628366    1.556954    1.730765   -0.034749   -0.049238    0.133422
   17.500000    1.627047    1.386565    1.654525   -0.051322    0.027775    0.079276
   18.000000    1.426732    1.506755    1.606967    0.031730    0.037386    0.022435
   18.500000    1.321840    1.534741    1.421228    0.064408    0.020192   -0.072714
   19.000000    1.366695    1.541491    1.400005    0.083098    0.003479    0.039931
   19.500000    1.270560    1.233152    1.173489    0.070157    0.042976   -0.020041
   20.000000    1.083564    1.115677    1.027374    0.045673    0.058151   -0.016972
   20.500000    1.024518    1.028159    1.011583    0.042504    0.019306   -0.001163
   21.000000    0.831049    0.862272    0.864610    0.027580    0.033221   -0.023486
   21.500000    0.791264    0.813556    0.806047   -0.008844   -0.011295   -0.026399
   22.000000    0.728461    0.721547    0.784574    0.036775    0.021514   -0.028268
   22.500000    0.697894    0.688198    0.633611    0.030982   -0.007359   -0.040708
   23.000000    0.610155    0.614266    0.528547   -0.008793    0.038343   -0.031768
   23.500000    0.570232    0.598917    0.547998    0.003076    0.026717   -0.027105
   24.000000    0.536228    0.506627    0.518351   -0.011931    0.022386    0.005209
```

Every transition under 30 eV was moved up by the 0.729 eV that brings the gap to HSE06's, with its dipole kept, and ε₁ was found again. That takes the mean static permittivity from 2.78 to 2.65, with principal values from 2.60 to 2.71.

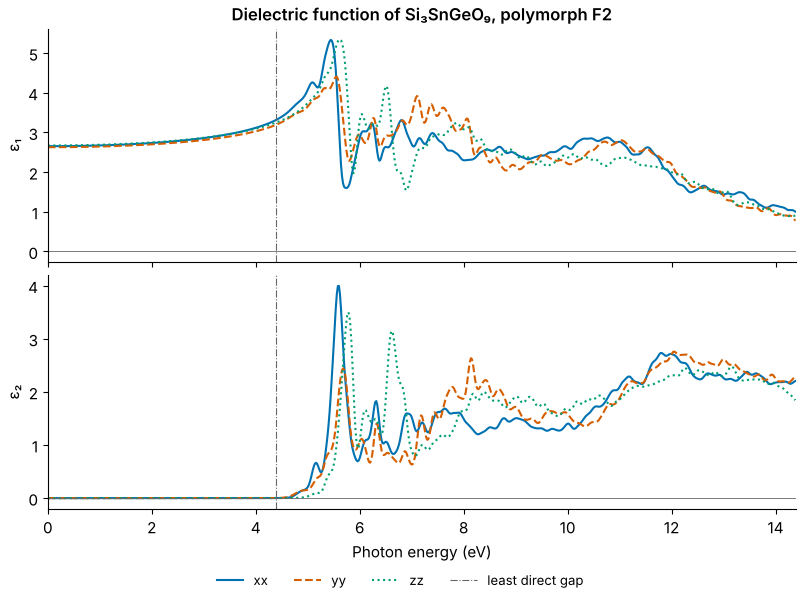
Ordering F2-19 (P1). The real (top) and imaginary (bottom) diagonal parts of the dielectric tensor from independent transitions in r²SCAN+rVV10, moved up by 0.73 eV to HSE06's gap, smoothed by 0.05 eV.

The table gives the tensor that results, in the axes above, each value as a mean over 0.02 eV. The complex index is n + ik = √ε, the absorption coefficient is α = 4πk/λ, and the reflectance face on is |(√ε − 1)/(√ε + 1)|². In the table n, k and α are those of the mean of the tensor's diagonal, and R is the mean over its three principal polarisations.

| Energy (eV) | ε₁ xx | ε₁ yy | ε₁ zz | ε₁ xy | ε₁ xz | ε₁ yz | ε₂ xx | ε₂ yy | ε₂ zz | ε₂ xy | ε₂ xz | ε₂ yz | n | k | α (1/µm) | R (%) |
| --- | --- | --- | --- | --- | --- | --- | --- | --- | --- | --- | --- | --- | --- | --- | --- | --- |
| 0.0 | 2.65 | 2.63 | 2.67 | 0.01 | 0.04 | -0.04 | 0.00 | 0.00 | 0.00 | 0.00 | 0.00 | 0.00 | 1.628 | 0.000 | 0.00 | 5.7 |
| 0.5 | 2.66 | 2.63 | 2.68 | 0.01 | 0.04 | -0.04 | 0.00 | 0.00 | 0.00 | 0.00 | 0.00 | 0.00 | 1.630 | 0.000 | 0.00 | 5.7 |
| 1.0 | 2.67 | 2.65 | 2.69 | 0.01 | 0.04 | -0.04 | 0.00 | 0.00 | 0.00 | 0.00 | 0.00 | 0.00 | 1.634 | 0.000 | 0.00 | 5.8 |
| 1.5 | 2.70 | 2.67 | 2.71 | 0.01 | 0.04 | -0.04 | 0.00 | 0.00 | 0.00 | 0.00 | 0.00 | 0.00 | 1.641 | 0.000 | 0.00 | 5.9 |
| 2.0 | 2.73 | 2.70 | 2.75 | 0.01 | 0.04 | -0.04 | 0.00 | 0.00 | 0.00 | 0.00 | 0.00 | 0.00 | 1.652 | 0.000 | 0.00 | 6.0 |
| 2.5 | 2.79 | 2.75 | 2.80 | 0.01 | 0.05 | -0.04 | 0.00 | 0.00 | 0.00 | 0.00 | 0.00 | 0.00 | 1.667 | 0.000 | 0.00 | 6.2 |
| 3.0 | 2.86 | 2.81 | 2.87 | 0.01 | 0.05 | -0.05 | 0.00 | 0.00 | 0.00 | 0.00 | 0.00 | 0.00 | 1.687 | 0.000 | 0.00 | 6.5 |
| 3.4 | 2.94 | 2.88 | 2.94 | 0.02 | 0.05 | -0.05 | 0.00 | 0.00 | 0.00 | 0.00 | 0.00 | 0.00 | 1.708 | 0.000 | 0.00 | 6.8 |
| 3.5 | 2.96 | 2.90 | 2.96 | 0.02 | 0.06 | -0.06 | 0.00 | 0.00 | 0.00 | 0.00 | 0.00 | 0.00 | 1.715 | 0.000 | 0.00 | 6.9 |
| 3.6 | 2.99 | 2.92 | 2.98 | 0.02 | 0.06 | -0.06 | 0.00 | 0.00 | 0.00 | 0.00 | 0.00 | 0.00 | 1.722 | 0.000 | 0.00 | 7.0 |
| 3.7 | 3.02 | 2.94 | 3.01 | 0.02 | 0.06 | -0.06 | 0.00 | 0.00 | 0.00 | 0.00 | 0.00 | 0.00 | 1.729 | 0.000 | 0.00 | 7.1 |
| 3.8 | 3.05 | 2.97 | 3.03 | 0.02 | 0.06 | -0.06 | 0.00 | 0.00 | 0.00 | 0.00 | 0.00 | 0.00 | 1.737 | 0.000 | 0.00 | 7.2 |
| 3.9 | 3.08 | 3.00 | 3.06 | 0.02 | 0.06 | -0.06 | 0.00 | 0.00 | 0.00 | 0.00 | 0.00 | 0.00 | 1.746 | 0.000 | 0.00 | 7.4 |
| 4.0 | 3.12 | 3.03 | 3.09 | 0.03 | 0.06 | -0.07 | 0.00 | 0.00 | 0.00 | 0.00 | 0.00 | 0.00 | 1.755 | 0.000 | 0.00 | 7.5 |
| 4.1 | 3.16 | 3.06 | 3.13 | 0.03 | 0.07 | -0.07 | 0.00 | 0.00 | 0.00 | 0.00 | 0.00 | 0.00 | 1.765 | 0.000 | 0.00 | 7.7 |
| 4.2 | 3.20 | 3.10 | 3.17 | 0.03 | 0.07 | -0.08 | 0.00 | 0.00 | 0.00 | 0.00 | 0.00 | 0.00 | 1.777 | 0.000 | 0.00 | 7.8 |
| 4.3 | 3.26 | 3.15 | 3.21 | 0.03 | 0.07 | -0.08 | 0.00 | 0.00 | 0.00 | 0.00 | 0.00 | 0.00 | 1.790 | 0.000 | 0.00 | 8.0 |
| 4.4 | 3.32 | 3.20 | 3.25 | 0.04 | 0.07 | -0.09 | 0.00 | 0.00 | 0.00 | 0.00 | 0.00 | 0.00 | 1.805 | 0.000 | 0.00 | 8.2 |
| 4.5 | 3.39 | 3.26 | 3.31 | 0.04 | 0.08 | -0.09 | 0.00 | 0.00 | 0.00 | 0.00 | 0.00 | 0.00 | 1.822 | 0.001 | 0.02 | 8.5 |
| 4.6 | 3.49 | 3.33 | 3.37 | 0.04 | 0.08 | -0.10 | 0.01 | 0.02 | 0.00 | -0.01 | 0.00 | 0.00 | 1.842 | 0.002 | 0.09 | 8.8 |
| 4.7 | 3.61 | 3.43 | 3.44 | 0.05 | 0.09 | -0.11 | 0.02 | 0.05 | 0.00 | -0.01 | 0.00 | 0.00 | 1.869 | 0.006 | 0.30 | 9.2 |
| 4.8 | 3.75 | 3.50 | 3.52 | 0.07 | 0.10 | -0.12 | 0.09 | 0.11 | 0.00 | -0.02 | 0.00 | 0.00 | 1.894 | 0.018 | 0.86 | 9.5 |
| 4.9 | 3.84 | 3.53 | 3.62 | 0.12 | 0.11 | -0.14 | 0.15 | 0.15 | 0.01 | -0.02 | 0.00 | 0.00 | 1.914 | 0.026 | 1.31 | 9.8 |
| 5.0 | 4.02 | 3.63 | 3.74 | 0.16 | 0.13 | -0.16 | 0.19 | 0.16 | 0.03 | 0.05 | 0.02 | 0.00 | 1.949 | 0.032 | 1.64 | 10.3 |
| 5.1 | 4.32 | 3.83 | 3.88 | 0.14 | 0.15 | -0.18 | 0.64 | 0.26 | 0.08 | 0.08 | 0.08 | 0.01 | 2.004 | 0.081 | 4.20 | 11.2 |
| 5.2 | 3.94 | 3.86 | 3.99 | -0.05 | 0.00 | -0.31 | 0.73 | 0.45 | 0.10 | 0.13 | 0.07 | 0.04 | 1.985 | 0.107 | 5.65 | 11.0 |
| 5.3 | 4.77 | 4.16 | 4.35 | -0.05 | 0.19 | -0.42 | 0.43 | 0.49 | 0.12 | 0.06 | -0.06 | -0.11 | 2.106 | 0.082 | 4.38 | 12.7 |
| 5.4 | 5.04 | 3.89 | 4.48 | 0.41 | 0.11 | -0.30 | 1.14 | 0.85 | 0.49 | -0.14 | 0.16 | -0.35 | 2.123 | 0.195 | 10.68 | 13.2 |
| 5.5 | 5.17 | 4.21 | 4.88 | -0.07 | 0.35 | -0.37 | 2.24 | 0.84 | 0.35 | 0.40 | -0.01 | -0.24 | 2.196 | 0.261 | 14.56 | 14.7 |
| 5.6 | 3.19 | 4.55 | 5.41 | 0.63 | -0.45 | -0.18 | 4.78 | 2.17 | 1.38 | 0.61 | 0.57 | -0.64 | 2.187 | 0.635 | 36.04 | 18.5 |
| 5.7 | 1.65 | 3.19 | 5.23 | 0.07 | -0.69 | -0.13 | 2.07 | 2.60 | 2.74 | 0.86 | -0.72 | -0.70 | 1.939 | 0.637 | 36.80 | 14.1 |
| 5.8 | 1.41 | 1.97 | 3.20 | -0.85 | 0.57 | 0.64 | 1.22 | 1.32 | 3.87 | 0.22 | -0.59 | -0.52 | 1.620 | 0.659 | 38.73 | 11.8 |
| 5.9 | 2.22 | 2.63 | 1.53 | -0.33 | 0.65 | 0.39 | 0.94 | 1.04 | 1.00 | -0.05 | -0.08 | -0.13 | 1.496 | 0.331 | 19.80 | 6.7 |
| 6.0 | 2.97 | 3.08 | 3.66 | -0.17 | 0.64 | 0.18 | 0.61 | 1.18 | 0.75 | -0.34 | 0.20 | -0.15 | 1.815 | 0.234 | 14.22 | 9.0 |
| 6.1 | 3.05 | 2.68 | 3.20 | 0.02 | 0.41 | 0.53 | 1.15 | 0.98 | 1.74 | -0.06 | 0.37 | -0.10 | 1.763 | 0.366 | 22.64 | 9.2 |
| 6.2 | 3.37 | 3.00 | 3.11 | -0.06 | 0.33 | 0.34 | 0.99 | 0.48 | 1.30 | -0.02 | 0.15 | 0.17 | 1.795 | 0.257 | 16.16 | 8.9 |
| 6.3 | 3.47 | 3.89 | 3.49 | -0.32 | 0.47 | 0.08 | 2.08 | 1.71 | 1.47 | -0.27 | 0.57 | -0.06 | 1.954 | 0.449 | 28.67 | 12.4 |
| 6.4 | 2.16 | 2.50 | 3.22 | 0.43 | 0.04 | 0.30 | 0.72 | 0.70 | 0.89 | 0.25 | 0.51 | 0.23 | 1.638 | 0.235 | 15.25 | 6.6 |
| 6.5 | 2.68 | 3.00 | 4.52 | -0.04 | 0.00 | -0.11 | 1.20 | 0.85 | 1.58 | 0.19 | 0.57 | 0.07 | 1.872 | 0.323 | 21.29 | 10.3 |
| 6.6 | 2.63 | 2.92 | 3.39 | 0.02 | -0.30 | 0.30 | 0.84 | 0.80 | 3.89 | 0.25 | 0.49 | 0.31 | 1.800 | 0.512 | 34.23 | 11.5 |
| 6.7 | 3.00 | 2.95 | 1.76 | -0.05 | -0.56 | -0.07 | 0.92 | 0.73 | 2.62 | 0.12 | 0.39 | 0.16 | 1.659 | 0.430 | 29.20 | 10.5 |
| 6.8 | 3.44 | 3.35 | 2.16 | 0.02 | -0.43 | 0.09 | 1.10 | 0.64 | 1.98 | 0.18 | -0.14 | 0.05 | 1.763 | 0.351 | 24.21 | 9.8 |
| 6.9 | 2.79 | 2.95 | 1.08 | -0.24 | -0.26 | -0.32 | 1.65 | 0.92 | 1.35 | 0.17 | -0.12 | 0.22 | 1.563 | 0.417 | 29.19 | 8.7 |
| 7.0 | 2.53 | 3.37 | 1.97 | -0.21 | 0.03 | -0.19 | 1.79 | 0.63 | 1.00 | 0.16 | -0.08 | 0.09 | 1.656 | 0.344 | 24.41 | 8.2 |
| 7.1 | 2.84 | 4.20 | 2.57 | -0.15 | 0.02 | -0.39 | 1.08 | 0.98 | 0.77 | 0.09 | 0.03 | -0.10 | 1.808 | 0.261 | 18.79 | 9.0 |
| 7.2 | 2.76 | 3.21 | 2.64 | -0.25 | 0.02 | -0.01 | 1.57 | 1.87 | 1.13 | 0.12 | 0.01 | -0.38 | 1.749 | 0.436 | 31.81 | 9.7 |
| 7.3 | 2.69 | 3.36 | 2.64 | -0.16 | 0.05 | 0.09 | 1.07 | 0.89 | 0.79 | -0.03 | 0.12 | -0.15 | 1.723 | 0.266 | 19.67 | 7.9 |
| 7.4 | 3.05 | 3.87 | 2.91 | -0.19 | 0.08 | -0.01 | 1.43 | 1.83 | 1.08 | 0.11 | 0.06 | -0.25 | 1.851 | 0.391 | 29.32 | 10.6 |
| 7.5 | 2.76 | 3.28 | 2.94 | -0.22 | 0.03 | 0.17 | 1.73 | 1.43 | 1.07 | -0.06 | 0.32 | -0.15 | 1.775 | 0.397 | 30.20 | 9.7 |
| 7.6 | 2.78 | 3.77 | 2.89 | -0.15 | -0.05 | 0.15 | 1.73 | 1.70 | 1.29 | -0.12 | 0.23 | -0.14 | 1.826 | 0.430 | 33.16 | 10.7 |
| 7.7 | 2.41 | 3.47 | 3.02 | -0.10 | -0.03 | 0.11 | 1.62 | 1.96 | 1.10 | -0.12 | 0.16 | 0.00 | 1.778 | 0.439 | 34.28 | 10.2 |
| 7.8 | 2.49 | 3.15 | 3.14 | -0.01 | -0.05 | 0.16 | 1.73 | 2.16 | 1.30 | -0.01 | 0.24 | -0.19 | 1.779 | 0.487 | 38.49 | 10.8 |
| 7.9 | 2.52 | 3.16 | 3.27 | -0.07 | -0.07 | 0.36 | 1.66 | 1.80 | 1.65 | -0.04 | 0.29 | -0.17 | 1.792 | 0.475 | 38.06 | 10.8 |
| 8.0 | 2.28 | 3.08 | 3.04 | -0.07 | -0.17 | 0.41 | 1.43 | 1.70 | 1.64 | -0.06 | 0.15 | 0.11 | 1.735 | 0.458 | 37.12 | 9.8 |
| 8.1 | 2.30 | 3.69 | 3.23 | -0.01 | -0.25 | 0.51 | 1.37 | 2.39 | 1.65 | 0.04 | 0.21 | 0.29 | 1.822 | 0.494 | 40.57 | 11.1 |
| 8.2 | 2.31 | 1.89 | 2.71 | -0.10 | -0.28 | -0.04 | 1.26 | 2.28 | 2.07 | 0.03 | 0.09 | 0.31 | 1.623 | 0.576 | 47.90 | 10.2 |
| 8.3 | 2.51 | 2.64 | 2.92 | -0.06 | -0.23 | 0.06 | 1.17 | 2.08 | 1.69 | 0.07 | 0.08 | 0.34 | 1.710 | 0.482 | 40.51 | 9.8 |
| 8.4 | 2.49 | 2.49 | 2.55 | -0.25 | -0.33 | -0.17 | 1.19 | 2.19 | 1.99 | 0.08 | -0.02 | 0.31 | 1.673 | 0.535 | 45.56 | 10.1 |
| 8.5 | 2.55 | 2.10 | 2.53 | -0.21 | -0.24 | -0.16 | 1.35 | 2.12 | 1.86 | -0.05 | -0.07 | 0.25 | 1.639 | 0.542 | 46.67 | 9.9 |
| 8.6 | 2.54 | 2.54 | 2.52 | -0.13 | -0.08 | -0.17 | 1.32 | 1.90 | 1.84 | -0.10 | -0.07 | 0.16 | 1.670 | 0.505 | 44.04 | 9.6 |
| 8.7 | 2.68 | 2.16 | 2.44 | -0.15 | -0.19 | -0.25 | 1.49 | 2.08 | 1.91 | -0.11 | 0.06 | 0.12 | 1.653 | 0.552 | 48.64 | 10.2 |
| 8.8 | 2.45 | 2.02 | 2.53 | -0.11 | -0.22 | -0.17 | 1.59 | 1.95 | 1.67 | -0.06 | -0.11 | 0.12 | 1.619 | 0.537 | 47.86 | 9.5 |
| 8.9 | 2.58 | 2.25 | 2.62 | -0.19 | -0.15 | -0.28 | 1.47 | 1.65 | 1.88 | -0.12 | -0.14 | -0.06 | 1.655 | 0.504 | 45.45 | 9.4 |
| 9.0 | 2.47 | 2.17 | 2.52 | -0.01 | -0.15 | -0.20 | 1.53 | 1.76 | 1.93 | -0.09 | -0.19 | -0.02 | 1.634 | 0.532 | 48.57 | 9.5 |
| 9.1 | 2.42 | 2.03 | 2.27 | -0.15 | 0.00 | -0.20 | 1.47 | 1.52 | 1.75 | -0.08 | -0.20 | -0.12 | 1.578 | 0.501 | 46.24 | 8.5 |
| 9.2 | 2.33 | 2.20 | 2.48 | -0.11 | 0.04 | -0.10 | 1.43 | 1.48 | 1.87 | -0.12 | -0.18 | -0.16 | 1.607 | 0.496 | 46.27 | 8.7 |
| 9.3 | 2.35 | 2.29 | 2.27 | -0.02 | 0.05 | -0.05 | 1.32 | 1.54 | 1.95 | -0.16 | -0.09 | -0.23 | 1.600 | 0.501 | 47.25 | 8.8 |
| 9.4 | 2.37 | 2.25 | 2.15 | -0.07 | 0.07 | 0.09 | 1.31 | 1.37 | 1.71 | -0.03 | -0.13 | -0.10 | 1.573 | 0.466 | 44.36 | 8.1 |
| 9.5 | 2.42 | 2.48 | 2.34 | -0.13 | 0.24 | -0.04 | 1.34 | 1.46 | 1.78 | -0.09 | -0.04 | -0.04 | 1.623 | 0.471 | 45.36 | 8.6 |
| 9.6 | 2.45 | 2.39 | 2.06 | -0.09 | 0.09 | 0.10 | 1.21 | 1.61 | 1.68 | -0.10 | 0.11 | -0.11 | 1.588 | 0.473 | 45.98 | 8.3 |
| 9.7 | 2.51 | 2.32 | 2.24 | -0.07 | -0.05 | 0.10 | 1.35 | 1.62 | 1.65 | -0.16 | 0.08 | 0.04 | 1.607 | 0.478 | 47.02 | 8.5 |
| 9.8 | 2.52 | 2.24 | 2.29 | -0.09 | -0.03 | -0.01 | 1.29 | 1.61 | 1.57 | -0.07 | 0.03 | 0.06 | 1.602 | 0.465 | 46.16 | 8.3 |
| 9.9 | 2.65 | 2.34 | 2.49 | -0.13 | 0.08 | -0.01 | 1.27 | 1.61 | 1.56 | -0.19 | 0.02 | 0.03 | 1.641 | 0.451 | 45.21 | 8.6 |
| 10.0 | 2.67 | 2.18 | 2.32 | -0.02 | -0.08 | 0.00 | 1.45 | 1.59 | 1.67 | -0.27 | 0.11 | -0.01 | 1.621 | 0.485 | 49.13 | 8.8 |
| 10.1 | 2.59 | 2.22 | 2.50 | 0.01 | -0.04 | 0.03 | 1.23 | 1.44 | 1.63 | -0.17 | 0.01 | -0.04 | 1.621 | 0.442 | 45.22 | 8.3 |
| 10.2 | 2.77 | 2.33 | 2.31 | -0.01 | -0.02 | 0.02 | 1.39 | 1.46 | 1.89 | -0.15 | 0.00 | 0.00 | 1.644 | 0.480 | 49.67 | 9.0 |
| 10.3 | 2.88 | 2.33 | 2.38 | 0.03 | 0.01 | 0.00 | 1.42 | 1.34 | 1.70 | -0.12 | 0.04 | -0.04 | 1.653 | 0.449 | 46.90 | 8.7 |
| 10.4 | 2.81 | 2.55 | 2.33 | -0.04 | -0.14 | 0.03 | 1.54 | 1.38 | 1.88 | -0.18 | 0.05 | 0.02 | 1.671 | 0.479 | 50.53 | 9.3 |
| 10.5 | 2.83 | 2.49 | 2.33 | 0.04 | -0.05 | -0.05 | 1.74 | 1.43 | 1.79 | -0.19 | 0.04 | 0.00 | 1.672 | 0.495 | 52.64 | 9.5 |
| 10.6 | 2.74 | 2.71 | 2.25 | 0.11 | -0.12 | 0.02 | 1.63 | 1.43 | 1.90 | -0.18 | 0.00 | -0.02 | 1.677 | 0.493 | 52.98 | 9.6 |
| 10.7 | 2.86 | 2.77 | 2.15 | 0.09 | -0.05 | 0.03 | 1.78 | 1.61 | 1.86 | -0.10 | -0.09 | 0.02 | 1.691 | 0.518 | 56.14 | 10.1 |
| 10.8 | 2.88 | 2.67 | 2.09 | 0.14 | -0.13 | 0.01 | 2.00 | 1.87 | 1.77 | -0.05 | -0.06 | -0.01 | 1.690 | 0.556 | 60.84 | 10.5 |
| 10.9 | 2.71 | 2.75 | 2.39 | 0.10 | -0.03 | 0.03 | 2.05 | 1.76 | 1.79 | -0.03 | -0.10 | 0.01 | 1.707 | 0.546 | 60.33 | 10.5 |
| 11.0 | 2.89 | 2.83 | 2.36 | 0.06 | -0.02 | 0.00 | 2.04 | 1.85 | 1.80 | -0.13 | -0.06 | 0.16 | 1.731 | 0.549 | 61.18 | 10.8 |
| 11.1 | 2.69 | 2.82 | 2.37 | 0.09 | 0.05 | -0.10 | 2.13 | 2.06 | 1.92 | -0.03 | -0.08 | -0.04 | 1.725 | 0.590 | 66.36 | 11.2 |
| 11.2 | 2.48 | 2.69 | 2.36 | 0.05 | -0.05 | -0.07 | 2.36 | 2.20 | 2.05 | -0.21 | -0.03 | 0.03 | 1.711 | 0.644 | 73.14 | 11.9 |
| 11.3 | 2.45 | 2.45 | 2.25 | 0.19 | 0.05 | -0.08 | 2.19 | 2.23 | 2.14 | -0.04 | -0.09 | -0.03 | 1.676 | 0.653 | 74.84 | 11.7 |
| 11.4 | 2.37 | 2.49 | 2.16 | 0.20 | 0.09 | -0.10 | 2.12 | 2.22 | 2.15 | -0.02 | 0.04 | 0.06 | 1.662 | 0.650 | 75.15 | 11.5 |
| 11.5 | 2.66 | 2.70 | 2.18 | 0.13 | 0.03 | -0.14 | 2.27 | 2.19 | 2.12 | 0.09 | 0.00 | -0.01 | 1.709 | 0.641 | 74.75 | 11.8 |
| 11.6 | 2.62 | 2.53 | 2.14 | 0.08 | 0.01 | -0.08 | 2.56 | 2.37 | 2.16 | -0.05 | 0.19 | 0.06 | 1.706 | 0.693 | 81.53 | 12.5 |
| 11.7 | 2.35 | 2.42 | 2.16 | 0.07 | -0.12 | -0.26 | 2.55 | 2.44 | 2.16 | 0.04 | 0.03 | 0.04 | 1.677 | 0.710 | 84.24 | 12.6 |
| 11.8 | 2.18 | 2.38 | 2.09 | 0.09 | -0.04 | -0.20 | 2.81 | 2.59 | 2.19 | 0.00 | 0.00 | -0.11 | 1.669 | 0.757 | 90.49 | 13.3 |
| 11.9 | 2.10 | 2.26 | 2.14 | 0.13 | -0.03 | -0.07 | 2.61 | 2.54 | 2.29 | 0.01 | -0.05 | -0.17 | 1.652 | 0.750 | 90.42 | 13.0 |
| 12.0 | 1.84 | 2.30 | 2.00 | 0.00 | -0.04 | -0.14 | 2.76 | 2.69 | 2.33 | -0.12 | 0.05 | -0.23 | 1.635 | 0.793 | 96.46 | 13.6 |
| 12.1 | 1.71 | 1.88 | 1.93 | 0.13 | -0.02 | 0.07 | 2.81 | 2.67 | 2.38 | 0.01 | -0.08 | -0.09 | 1.588 | 0.825 | 101.23 | 14.0 |
| 12.2 | 1.70 | 1.84 | 2.10 | 0.14 | 0.00 | 0.00 | 2.53 | 2.77 | 2.46 | 0.05 | 0.01 | -0.03 | 1.594 | 0.812 | 100.38 | 13.7 |
| 12.3 | 1.58 | 1.82 | 1.75 | -0.01 | 0.02 | 0.04 | 2.60 | 2.76 | 2.47 | 0.08 | 0.01 | -0.08 | 1.555 | 0.839 | 104.60 | 14.0 |
| 12.4 | 1.54 | 1.60 | 1.76 | 0.09 | 0.04 | 0.00 | 2.26 | 2.61 | 2.26 | 0.02 | 0.05 | -0.15 | 1.503 | 0.790 | 99.29 | 12.7 |
| 12.5 | 1.61 | 1.68 | 1.76 | 0.09 | -0.03 | 0.00 | 2.27 | 2.54 | 2.43 | 0.07 | 0.02 | -0.04 | 1.522 | 0.794 | 100.63 | 12.9 |
| 12.6 | 1.71 | 1.56 | 1.62 | 0.11 | -0.05 | -0.02 | 2.22 | 2.40 | 2.37 | 0.05 | 0.02 | 0.00 | 1.495 | 0.779 | 99.46 | 12.5 |
| 12.7 | 1.55 | 1.48 | 1.54 | 0.12 | 0.01 | 0.01 | 2.38 | 2.70 | 2.29 | 0.15 | 0.04 | -0.16 | 1.486 | 0.827 | 106.44 | 13.4 |
| 12.8 | 1.52 | 1.55 | 1.62 | -0.13 | -0.05 | 0.01 | 2.33 | 2.53 | 2.38 | 0.06 | -0.03 | -0.02 | 1.490 | 0.809 | 105.00 | 13.1 |
| 12.9 | 1.59 | 1.56 | 1.45 | 0.09 | -0.02 | -0.04 | 2.32 | 2.35 | 2.30 | 0.07 | -0.09 | -0.14 | 1.468 | 0.790 | 103.33 | 12.6 |
| 13.0 | 1.37 | 1.37 | 1.46 | -0.07 | 0.04 | -0.04 | 2.21 | 2.68 | 2.32 | 0.08 | 0.01 | -0.08 | 1.446 | 0.831 | 109.51 | 13.3 |
| 13.1 | 1.48 | 1.20 | 1.52 | 0.01 | 0.07 | 0.01 | 2.22 | 2.41 | 2.40 | 0.02 | 0.04 | -0.05 | 1.437 | 0.815 | 108.20 | 13.0 |
| 13.2 | 1.39 | 1.22 | 1.17 | -0.01 | -0.05 | 0.06 | 2.23 | 2.56 | 2.47 | 0.09 | 0.00 | 0.04 | 1.412 | 0.857 | 114.59 | 13.8 |
| 13.3 | 1.54 | 1.13 | 1.19 | -0.08 | 0.03 | 0.04 | 2.25 | 2.37 | 2.17 | 0.03 | -0.03 | -0.01 | 1.395 | 0.812 | 109.46 | 12.8 |
| 13.4 | 1.55 | 1.08 | 1.22 | 0.03 | 0.03 | -0.07 | 2.36 | 2.37 | 2.18 | -0.10 | 0.09 | -0.05 | 1.401 | 0.822 | 111.69 | 13.0 |
| 13.5 | 1.26 | 1.15 | 1.25 | 0.09 | 0.04 | 0.05 | 2.31 | 2.26 | 2.23 | 0.06 | 0.06 | 0.01 | 1.378 | 0.824 | 112.74 | 13.0 |
| 13.6 | 1.38 | 1.16 | 1.17 | -0.03 | -0.04 | -0.06 | 2.45 | 2.26 | 2.26 | 0.04 | -0.01 | 0.00 | 1.391 | 0.836 | 115.17 | 13.3 |
| 13.7 | 1.21 | 0.94 | 1.12 | 0.07 | 0.07 | -0.01 | 2.31 | 2.38 | 2.24 | -0.05 | 0.02 | -0.04 | 1.349 | 0.855 | 118.72 | 13.7 |
| 13.8 | 1.11 | 1.06 | 1.04 | -0.04 | -0.03 | -0.01 | 2.33 | 2.22 | 2.18 | 0.02 | 0.00 | -0.05 | 1.333 | 0.841 | 117.69 | 13.3 |
| 13.9 | 1.16 | 1.11 | 1.09 | 0.00 | -0.02 | 0.02 | 2.11 | 2.39 | 2.14 | 0.00 | -0.04 | -0.05 | 1.341 | 0.824 | 116.14 | 12.9 |
| 14.0 | 1.14 | 0.89 | 0.93 | 0.06 | -0.02 | 0.00 | 2.17 | 2.22 | 2.11 | 0.05 | 0.00 | -0.07 | 1.298 | 0.836 | 118.57 | 13.2 |
| 14.1 | 1.07 | 0.97 | 0.91 | -0.07 | -0.05 | 0.00 | 2.19 | 2.23 | 2.15 | 0.09 | -0.03 | -0.02 | 1.301 | 0.842 | 120.32 | 13.3 |
| 14.2 | 1.12 | 0.92 | 0.89 | -0.06 | 0.01 | -0.14 | 2.24 | 2.18 | 1.98 | 0.09 | -0.07 | -0.01 | 1.289 | 0.828 | 119.15 | 13.0 |
| 14.3 | 1.11 | 1.01 | 0.89 | -0.08 | 0.00 | -0.04 | 2.11 | 2.18 | 1.98 | 0.05 | -0.04 | -0.16 | 1.289 | 0.811 | 117.60 | 12.6 |
| 14.5 | 0.89 | 0.72 | 0.94 | -0.04 | 0.12 | -0.04 | 2.02 | 2.01 | 2.08 | 0.03 | -0.01 | -0.14 | 1.236 | 0.824 | 121.07 | 13.0 |
| 15.0 | 0.92 | 0.69 | 0.94 | -0.02 | -0.04 | 0.10 | 1.90 | 1.91 | 1.69 | -0.09 | 0.08 | -0.09 | 1.198 | 0.765 | 116.31 | 11.6 |
| 15.5 | 0.85 | 0.68 | 0.99 | -0.04 | -0.05 | 0.13 | 1.89 | 1.68 | 1.90 | 0.03 | 0.05 | -0.08 | 1.193 | 0.764 | 120.06 | 11.6 |
| 16.0 | 0.74 | 0.73 | 0.84 | -0.03 | -0.03 | 0.08 | 1.83 | 1.69 | 1.88 | -0.10 | -0.03 | -0.05 | 1.168 | 0.770 | 124.79 | 11.7 |
| 16.5 | 0.67 | 0.55 | 0.52 | 0.02 | -0.05 | 0.07 | 1.75 | 1.63 | 1.82 | -0.09 | 0.04 | 0.06 | 1.098 | 0.790 | 132.12 | 12.6 |
| 17.0 | 0.68 | 0.52 | 0.62 | 0.11 | 0.01 | 0.05 | 1.78 | 1.53 | 1.59 | -0.02 | 0.04 | -0.03 | 1.085 | 0.753 | 129.74 | 11.7 |
| 17.5 | 0.57 | 0.57 | 0.70 | 0.08 | 0.09 | 0.12 | 1.69 | 1.49 | 1.63 | -0.02 | 0.04 | -0.10 | 1.078 | 0.743 | 131.72 | 11.5 |
| 18.0 | 0.44 | 0.53 | 0.47 | 0.07 | -0.06 | 0.11 | 1.72 | 1.44 | 1.82 | 0.02 | 0.10 | -0.01 | 1.052 | 0.791 | 144.22 | 13.0 |
| 18.5 | 0.34 | 0.62 | 0.33 | 0.09 | -0.10 | 0.04 | 1.59 | 1.45 | 1.57 | 0.01 | 0.07 | 0.04 | 1.006 | 0.763 | 143.16 | 12.8 |
| 19.0 | 0.31 | 0.40 | 0.26 | 0.07 | -0.10 | 0.08 | 1.46 | 1.59 | 1.60 | 0.03 | -0.05 | 0.04 | 0.977 | 0.793 | 152.66 | 14.0 |
| 19.5 | 0.27 | 0.21 | 0.17 | 0.06 | 0.02 | 0.01 | 1.38 | 1.48 | 1.50 | 0.05 | -0.04 | 0.03 | 0.918 | 0.792 | 156.47 | 14.7 |
| 20.0 | 0.16 | 0.12 | 0.10 | 0.00 | -0.03 | 0.02 | 1.27 | 1.33 | 1.36 | 0.07 | -0.03 | 0.06 | 0.852 | 0.774 | 156.88 | 15.4 |
| 20.5 | 0.10 | 0.06 | -0.02 | -0.06 | -0.09 | 0.00 | 1.19 | 1.20 | 1.12 | 0.04 | -0.03 | 0.04 | 0.780 | 0.749 | 155.57 | 16.4 |
| 21.0 | 0.10 | 0.04 | 0.05 | -0.03 | -0.05 | -0.01 | 1.07 | 1.06 | 0.97 | -0.01 | 0.00 | 0.02 | 0.743 | 0.697 | 148.34 | 15.7 |
| 21.5 | 0.13 | 0.06 | 0.12 | -0.05 | -0.08 | 0.00 | 0.86 | 0.99 | 0.90 | 0.05 | -0.04 | -0.01 | 0.716 | 0.641 | 139.79 | 14.7 |
| 22.0 | 0.14 | 0.10 | 0.11 | -0.05 | -0.03 | 0.00 | 0.86 | 0.87 | 0.89 | -0.01 | -0.02 | -0.01 | 0.705 | 0.618 | 137.69 | 14.3 |
| 22.5 | 0.16 | 0.12 | 0.11 | -0.02 | -0.01 | 0.01 | 0.78 | 0.80 | 0.80 | -0.01 | -0.03 | 0.02 | 0.683 | 0.579 | 131.95 | 13.8 |
| 23.0 | 0.16 | 0.12 | 0.11 | 0.00 | -0.02 | 0.00 | 0.69 | 0.69 | 0.77 | -0.01 | -0.06 | 0.03 | 0.654 | 0.546 | 127.35 | 13.8 |
| 23.5 | 0.17 | 0.18 | 0.16 | 0.00 | 0.02 | 0.02 | 0.62 | 0.66 | 0.65 | 0.01 | -0.03 | 0.01 | 0.646 | 0.499 | 118.85 | 12.6 |
| 24.0 | 0.22 | 0.20 | 0.16 | -0.02 | 0.00 | -0.01 | 0.60 | 0.61 | 0.57 | 0.01 | -0.02 | 0.05 | 0.639 | 0.465 | 113.03 | 11.9 |
| 24.5 | 0.27 | 0.21 | 0.25 | 0.00 | 0.01 | 0.01 | 0.56 | 0.56 | 0.52 | 0.00 | 0.01 | 0.02 | 0.648 | 0.421 | 104.50 | 10.4 |
| 25.0 | 0.28 | 0.24 | 0.26 | 0.01 | 0.00 | -0.01 | 0.52 | 0.53 | 0.49 | -0.02 | 0.00 | 0.04 | 0.646 | 0.398 | 100.73 | 9.9 |

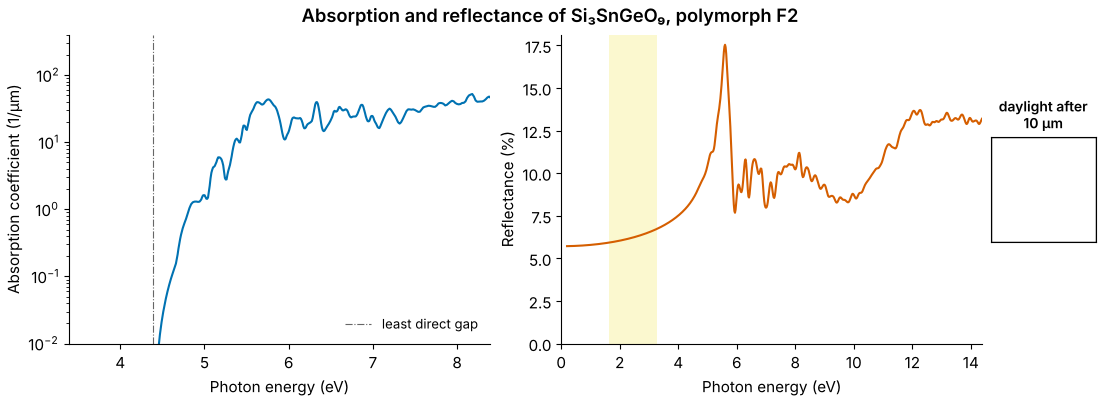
Ordering F2-19 (P1). The absorption coefficient of the mean permittivity (left), and the reflectance face on as a mean over polarisations, smoothed by 0.05 eV (middle), moved up by 0.73 eV to HSE06's gap. Yellow marks the visible range. The square is the colour of daylight after 10 µm of the crystal, with no loss to reflection.

Daylight that has passed 10 µm of the crystal has the CIELAB coordinates L* 100, a* 0, b* 0, which is colourless. With no shift it has L* 100, a* 0, b* 0, which is colourless. Daylight and the eye are the CIE's standards, D65 and the observer of 1931. Excitons, which are left out, absorb below the gap, and so could colour it.

These are the most prominent peaks of the mean ε₂ between bands below 14 eV, after smoothing by 0.1 eV. The shares are those of the transitions within 0.25 eV of each, by the shells on which they start and end.

| Energy (eV) | ε₂ | Largest shares |
| --- | --- | --- |
| 5.68 | 2.38 | O p → Sn p 23%, O p → O p 12% and Sn s → Sn p 11% |
| 6.64 | 1.46 | O p → Sn p 26%, O p → O p 16% and Sn s → Sn p 9% |
| 8.16 | 1.83 | O p → Sn p 30%, O p → O p 22% and O p → O s 12% |
| 12.06 | 2.56 | O p → O p 29%, O p → Si p 13% and O p → Ge p 9% |

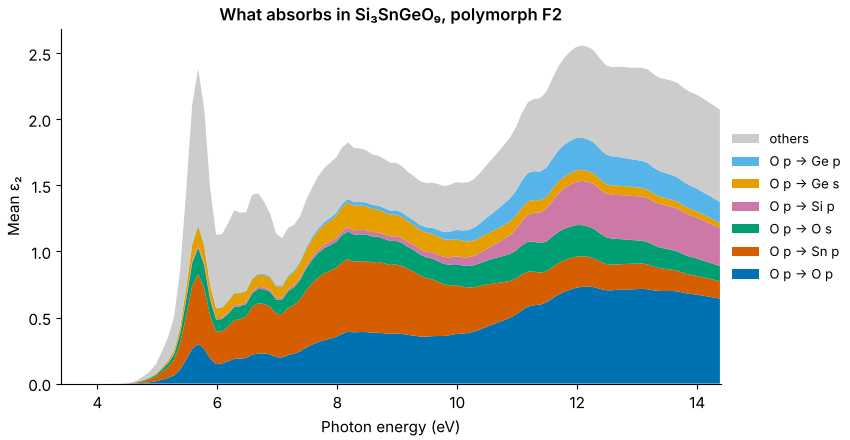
Ordering F2-19 (P1). The mean ε₂, moved up by 0.73 eV to HSE06's gap, smoothed by 0.1 eV and split by the shells on which its transitions start and end. The shares are those at the coarser mesh's points, by the states' weights in the atoms' spheres.

#### Energy loss and films

A fast electron loses energy in proportion to −Im(1/ε), which peaks at a plasmon, where ε₁ passes through zero. A peak at which ε₁ stays far from zero comes from transitions between bands, and the main plasmon can lie above the range shown. Local fields, which are left out, move such peaks, and transitions above 30 eV count here only by their static part. The curve is highest near the end of its range, and isn't reliable there, since local fields can damp such a rise strongly and the calculated bands are running out.

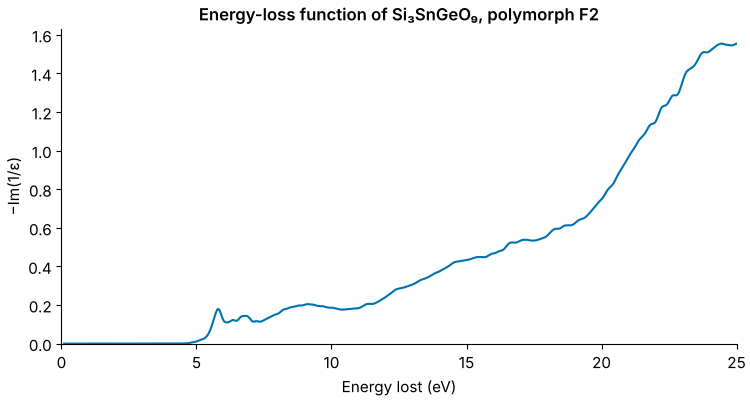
Ordering F2-19 (P1). The loss function of the mean permittivity, as fast electrons would see it at small angles, moved up by 0.73 eV to HSE06's gap, smoothed by 0.1 eV.

A free-standing film of thickness d passes the share |(1 − r²) e^(iδ) / (1 − r² e^(2iδ))|² of the light, with r = (√ε − 1)/(√ε + 1) and δ = 2π √ε d/λ. The table gives it in %, for the mean permittivity.

| Wavelength (nm) | 50 nm | 200 nm | 1000 nm |
| --- | --- | --- | --- |
| 193 | 44.5 | 4.5 | 0.0 |
| 248 | 77.3 | 63.1 | 15.5 |
| 355 | 75.8 | 98.6 | 80.2 |
| 405 | 78.0 | 81.7 | 81.0 |
| 486 | 81.8 | 80.5 | 95.4 |
| 589 | 85.9 | 96.2 | 80.7 |
| 656 | 87.9 | 100.0 | 99.8 |
| 1064 | 94.6 | 81.3 | 98.6 |
| 1550 | 97.3 | 80.4 | 97.3 |
| 2500 | 98.9 | 87.9 | 85.3 |

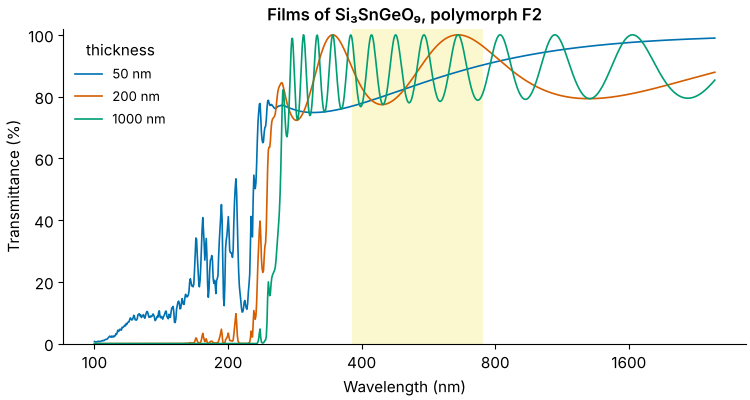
Ordering F2-19 (P1). The transmittance of free-standing films of fine grains, with their interference fringes, moved up by 0.73 eV to HSE06's gap. Yellow marks the visible range.

#### Refractive index

Under the gap the principal indices are the roots of the tensor's eigenvalues, and the birefringence is the greatest less the least. The lattice's part, which lowers the index in the infrared, is left out.

| Wavelength (nm) | Least | Middle | Greatest | Mean | Birefringence |
| --- | --- | --- | --- | --- | --- |
| 355 | 1.687 | 1.717 | 1.738 | 1.714 | 0.051 |
| 405 | 1.666 | 1.691 | 1.712 | 1.690 | 0.046 |
| 486 | 1.647 | 1.669 | 1.689 | 1.668 | 0.042 |
| 589 | 1.635 | 1.654 | 1.675 | 1.654 | 0.040 |
| 656 | 1.630 | 1.649 | 1.669 | 1.649 | 0.039 |
| 1064 | 1.618 | 1.635 | 1.655 | 1.636 | 0.037 |
| 1550 | 1.614 | 1.631 | 1.651 | 1.632 | 0.036 |
| 2500 | 1.612 | 1.629 | 1.648 | 1.630 | 0.036 |
| 5000 | 1.611 | 1.628 | 1.647 | 1.629 | 0.036 |

The Abbe number is (n₅₈₉ − 1)/(n₄₈₆ − n₆₅₆) = 0.6544/0.01927 = 34. Infrared phonons and excitons, which are missing, would both lower it.

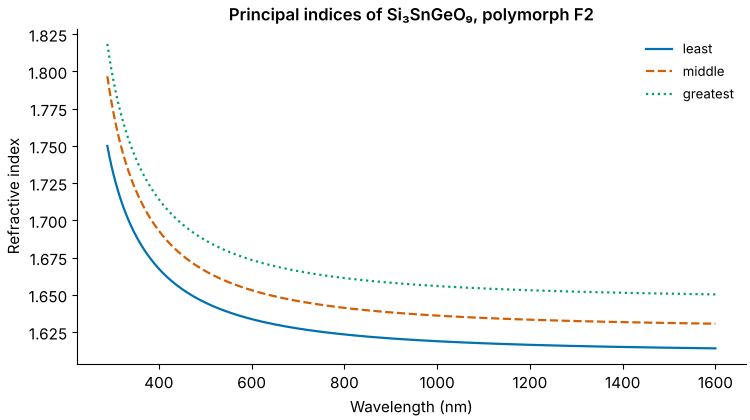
Ordering F2-19 (P1). The three principal refractive indices where the crystal doesn't absorb by direct transitions, moved up by 0.73 eV to HSE06's gap. The lattice's part is left out.

Up to 3.29 eV the mean permittivity fits Sellmeier's form n² = 1.7973 + 0.8545 λ²/(λ² − 0.03156), with λ in µm, and misses by 1.1e-04 as a root mean square. From it come the group index, n − λ dn/dλ, and the dispersion of the group velocity, λ³/(2πc²) d²n/dλ². The lattice's part, which turns the dispersion negative in the infrared, is left out.

| Wavelength (nm) | Index | Group index | Dispersion (fs²/mm) |
| --- | --- | --- | --- |
| 405 | 1.690 | 1.839 | 413 |
| 486 | 1.668 | 1.760 | 280 |
| 589 | 1.654 | 1.711 | 200 |
| 656 | 1.649 | 1.693 | 169 |
| 1064 | 1.636 | 1.651 | 90 |
| 1550 | 1.632 | 1.639 | 59 |
| 2500 | 1.630 | 1.632 | 36 |

#### Excitons

The gap is indirect, so this is the exciton between the two band edges, and not the one that light makes directly. The band structure's run gave the edges' curvatures along x, y and z, as inverse masses in units of the free electron's: 0.299, 0.441, 0.016 for holes and 1.302, 1.580, 1.139 for electrons. Their means are 0.252 and 1.340, so the reduced mass is μ = 1/(0.252 + 1.340) = 0.628. With the electronic permittivity ε = 2.65, the hydrogen model binds an exciton by 13.606 eV × μ/ε² = 1215 meV, at a radius of 0.529 Å × ε/μ = 2.2 Å. That radius is under 8 Å, the least at which the model is trusted here, so the number only says that the exciton is tightly bound.

#### Error bars

Each value was found again from the coarser mesh's spectrum, and with the gap raised by its own error bar. Its error bar is the root of the sum of the two changes' squares. That covers the sampling of the Brillouin zone alone, and not along a₃, where both meshes have the same count. The last column has each value with r²SCAN+rVV10's own gap, and so shows how much it hangs on the functional. Neither covers excitons, local fields or the lattice's motion.

|  | Finer mesh | Coarser mesh | Gap raised by its error bar | ± | With no shift |
| --- | --- | --- | --- | --- | --- |
| Mean electronic permittivity after the shift | 2.652 | 2.649 | 2.642 | 0.010 | 2.776 |
| Least principal permittivity | 2.596 | 2.593 | 2.586 | 0.010 | 2.712 |
| Greatest principal permittivity | 2.712 | 2.709 | 2.701 | 0.011 | 2.844 |
| Mean index at 589 nm | 1.6544 | 1.6536 | 1.6508 | 0.0038 | 1.7018 |
| Birefringence at 589 nm without local fields | 0.0399 | 0.0399 | 0.0395 | 0.0004 | 0.0460 |
| Abbe number | 34.0 | 34.0 | 34.7 | 0.8 | 25.5 |
| Energy at which absorption first reaches 1 per µm (eV) | 4.816 | 4.883 | 4.879 | 0.091 | 4.111 |
| Absorption 0.5 eV above the least direct gap (1/µm) | 1.30 | 1.05 | 1.32 | 0.26 | 1.11 |
| Absorption 1 eV above the least direct gap (1/µm) | 11.03 | 13.63 | 11.21 | 2.60 | 9.80 |
| Reflectance at 589 nm (%) | 6.08 | 6.07 | 6.03 | 0.05 | 6.75 |

The error bar of HSE06's gaps is the 0.0636 eV between its two meshes, and covers the mesh alone.

### Ordering F2-123 (P1)

#### Set-up

The cell has 56 atoms, and these vectors in Å, which fix the axes x, y and z and all fractional coordinates: a₁ = (9.4750, 0.0197, 0.0136); a₂ = (4.6944, 8.5203, -0.0220); a₃ = (3.8691, -1.6523, 10.3156). The ground state is that of r²SCAN+rVV10 in VASP, at 600 eV on a 2×2×2 mesh, with 376 valence electrons.

```
       N       E                     dE             d eps       ncg     rms          rms(c)
DAV:   1    -0.603542361049E+03   -0.60354E+03   -0.11037E+01  7376   0.291E+01    0.779E+00
DAV:   2    -0.603611994591E+03   -0.69634E-01   -0.13983E+00  7640   0.855E+00    0.676E+00
DAV:   3    -0.603620702242E+03   -0.87077E-02   -0.46312E-01  7680   0.601E+00    0.169E+00
DAV:   4    -0.603616215753E+03    0.44865E-02   -0.75060E-02  7680   0.275E+00    0.627E-01
DAV:   5    -0.603616017154E+03    0.19860E-03   -0.14450E-02  7680   0.969E-01    0.434E-01
DAV:   6    -0.603616221278E+03   -0.20412E-03   -0.30392E-03  7680   0.398E-01    0.166E-01
DAV:   7    -0.603616155258E+03    0.66020E-04   -0.11161E-03  7080   0.307E-01    0.639E-02
DAV:   8    -0.603616116447E+03    0.38811E-04   -0.22527E-04  4488   0.139E-01    0.357E-02
DAV:   9    -0.603616156214E+03   -0.39767E-04   -0.88172E-05  4168   0.806E-02    0.228E-02
DAV:  10    -0.603616137642E+03    0.18572E-04   -0.25455E-05  3272   0.714E-02    0.874E-03
DAV:  11    -0.603616153077E+03   -0.15435E-04   -0.14258E-05  3072   0.577E-02
   1 F= -.60361615E+03 E0= -.60361615E+03  d E =-.566822E-24
```

Its density was then held while many empty bands were found on other meshes. ε₂ is the sum of the squared dipoles of all the vertical transitions at each energy, integrated by tetrahedra, and ε₁ follows from it by the Kramers–Kronig relation. This treats electrons and holes as independent, so it has no excitons, no local fields and no transitions that need a phonon. These are the optical run's main settings.

```
ENCUT = 600
NBANDS = 424
ISMEAR = -5
SIGMA = 0.03
METAGGA = R2SCAN
LUSE_VDW = True
BPARAM = 11.95
CPARAM = 0.0093
ICHARG = 11
LOPTICS = True
OMEGAMAX = 120
NEDOS = 12001
CSHIFT = 1e-06
```

#### Convergence

On the 2×2×2 mesh VASP's real part begins with the static tensor:

```
  frequency dependent      REAL DIELECTRIC FUNCTION (independent particle, no local field effects) density-density
     E(ev)        X           Y           Z          XY          YZ          ZX
    0.000000    2.777237    2.734870    2.800679    0.002389   -0.046480    0.032217
```

On the 3×3×2 mesh VASP's real part begins with the static tensor:

```
  frequency dependent      REAL DIELECTRIC FUNCTION (independent particle, no local field effects) density-density
     E(ev)        X           Y           Z          XY          YZ          ZX
    0.000000    2.780771    2.737754    2.801914    0.003014   -0.046274    0.031782
```

| Mesh | Distinct points | Bands | Complete to (eV) | Least direct gap (eV) | ε₁(0) along x | Along y | Along z | Mean |
| --- | --- | --- | --- | --- | --- | --- | --- | --- |
| 2×2×2 | 8 | 432 | 24.89 | 3.565 | 2.777 | 2.735 | 2.801 | 2.771 |
| 3×3×2 | 10 | 432 | 24.74 | 3.565 | 2.781 | 2.738 | 2.802 | 2.773 |

A run is complete up to its top band's lowest level, measured from the valence top. VASP rounds the number of bands up to suit its processors, so two meshes can have unlike numbers. The finer mesh is the one used from here on. As a check, the static limit was also summed directly from the dipoles at the mesh's points, as ε = 1 + (8π e²/V) Σ w r²/ΔE, where r² is the squared dipole as a mean over x, y and z, with e² = 14.400 eV Å, V = 830.93 Å³ and w each point's weight with its spins. That gives 2.772, against 2.773 from VASP. Up to 22 eV, where both runs are complete, this sum is 2.676 on the coarser mesh and 2.676 on the finer. The table shows how this sum and the oscillator strengths build up with the transitions' energy.

| Up to (eV) | ε₁(0) so far | Electrons' worth of strength |
| --- | --- | --- |
| 4 | 1.003 | 0.02 |
| 5 | 1.120 | 1.60 |
| 6 | 1.265 | 4.25 |
| 7 | 1.403 | 7.75 |
| 8 | 1.545 | 12.58 |
| 9 | 1.664 | 17.72 |
| 10 | 1.768 | 23.38 |
| 11 | 1.894 | 31.80 |
| 12 | 2.032 | 42.82 |
| 14 | 2.253 | 65.08 |
| 16 | 2.407 | 85.92 |
| 18 | 2.529 | 107.04 |
| 20 | 2.621 | 127.02 |
| 22 | 2.676 | 141.41 |
| 24 | 2.710 | 152.37 |
| 26 | 2.735 | 161.74 |
| 28 | 2.750 | 168.35 |
| 30 | 2.756 | 171.29 |
| all | 2.772 | 184.34 |

A complete set of bands would give about the cell's 376 electrons, so 192 are missing, all in transitions above 24.74 eV. One electron's strength at the energy ΔE adds (4π e² ħ²/mV)/ΔE² = 1.66 eV²/ΔE² to the static permittivity. So the permittivity here is too low, by at most 192 × 1.66/24.74² = 0.52, and by less as far as those transitions lie higher.

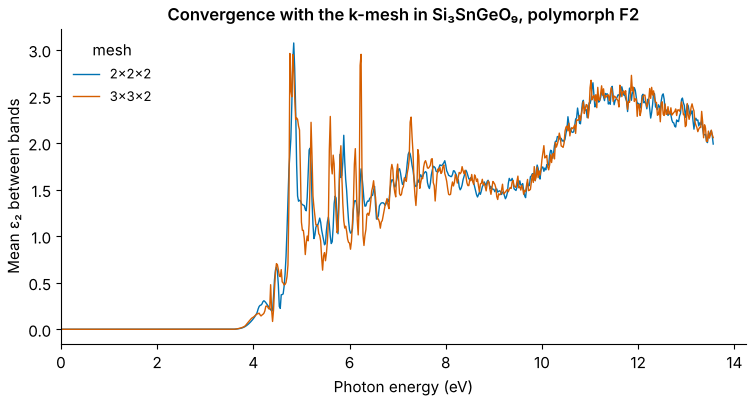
Ordering F2-123 (P1). The mean ε₂ of transitions between bands on each k-mesh, as calculated, with no shift and no further smoothing.

#### The gap

The band edges were sought on the finer mesh and in a further run at the held density, at Γ and at the band edges' own points. These are VASP's levels in eV round the gap, where the edges and the least direct gap lie.

```
 k-point     2 :       0.3333    0.0000    0.0000
  band No.  band energies     occupation
    187       1.6141      2.00000
    188       1.9440      2.00000
    189       5.8933      0.00000
    190       6.1901      0.00000
 k-point     1 :       0.0000    0.0000    0.5000
  band No.  band energies     occupation
    187       1.6880      2.00000
    188       1.8747      2.00000
    189       5.4395      0.00000
    190       6.0981      0.00000
```

So r²SCAN+rVV10 has the valence top at (0.333, 0, 0) and the conduction bottom at (0, 0, 0.5), and its gap is 5.4395 − 1.9440 = 3.495 eV. The least direct gap is 3.565 eV, at (0, 0, 0.5).

A semilocal functional tends to make gaps too narrow, so the levels were calculated again in the hybrid HSE06. A gap needs fewer k-points than a spectrum does. It was run at 500 eV on a 2×2×2 mesh, with the band edges' own points added at no weight where the mesh lacks them. r²SCAN was run first with the same settings and no rVV10, to give the starting orbitals and a gap to compare with.

```
 k-point     2 :       0.5000    0.0000    0.0000
  band No.  band energies     occupation
    187       1.6133      2.00000
    188       1.9823      2.00000
    189       6.0975      0.00000
    190       6.1993      0.00000
 k-point     5 :       0.0000    0.0000    0.5000
  band No.  band energies     occupation
    187       1.7061      2.00000
    188       1.8952      2.00000
    189       5.5080      0.00000
    190       6.1702      0.00000
```

Its gap is 5.5080 − 1.9823 = 3.526 eV, and its least direct gap among these few points 3.613 eV. The hybrid then took these settings and cycles.

```
ENCUT = 500
NBANDS = 208
GGA = PE
LHFCALC = True
HFSCREEN = 0.20787
PRECFOCK = Fast
```

```
       N       E                     dE             d eps       ncg     rms          rms(c)
DAV:   1    -0.503889240728E+03   -0.50389E+03   -0.66527E+00  7544   0.223E+01    0.553E+00
DAV:   2    -0.504042218294E+03   -0.15298E+00   -0.12892E+00  7832   0.613E+00    0.384E+00
DAV:   3    -0.504044674052E+03   -0.24558E-02   -0.88757E-02  8320   0.226E+00    0.314E+00
DAV:   4    -0.504044301203E+03    0.37285E-03   -0.20385E-02  6976   0.849E-01    0.242E+00
DAV:   5    -0.504044334563E+03   -0.33360E-04   -0.32805E-03  3432   0.454E-01    0.185E+00
DAV:   6    -0.504044150591E+03    0.18397E-03   -0.15694E-03  2864   0.598E-01    0.140E+00
DAV:   7    -0.504044081327E+03    0.69264E-04   -0.18116E-03  2760   0.435E-01
   1 F= -.50404408E+03 E0= -.50404408E+03  d E =-.363886E-16
```

These are its levels at every point that was run.

```
 k-point     1 :       0.0000    0.0000    0.0000
  band No.  band energies     occupation
    187       1.2814      2.00000
    188       1.4916      2.00000
    189       6.1307      0.00000
    190       6.4645      0.00000
 k-point     2 :       0.5000    0.0000    0.0000
  band No.  band energies     occupation
    187       1.1835      2.00000
    188       1.5821      2.00000
    189       6.4502      0.00000
    190       6.5043      0.00000
 k-point     3 :       0.0000    0.5000    0.0000
  band No.  band energies     occupation
    187       1.3649      2.00000
    188       1.3729      2.00000
    189       6.4326      0.00000
    190       6.6789      0.00000
 k-point     4 :       0.5000    0.5000    0.0000
  band No.  band energies     occupation
    187       1.3809      2.00000
    188       1.4121      2.00000
    189       6.3221      0.00000
    190       6.5834      0.00000
 k-point     5 :       0.0000    0.0000    0.5000
  band No.  band energies     occupation
    187       1.2910      2.00000
    188       1.4875      2.00000
    189       5.8252      0.00000
    190       6.4731      0.00000
 k-point     6 :       0.5000    0.0000    0.5000
  band No.  band energies     occupation
    187       1.1924      2.00000
    188       1.5803      2.00000
    189       6.3711      0.00000
    190       6.4947      0.00000
 k-point     7 :       0.0000    0.5000    0.5000
  band No.  band energies     occupation
    187       1.3692      2.00000
    188       1.3755      2.00000
    189       6.3212      0.00000
    190       6.6221      0.00000
 k-point     8 :       0.5000    0.5000    0.5000
  band No.  band energies     occupation
    187       1.3806      2.00000
    188       1.4137      2.00000
    189       6.2928      0.00000
    190       6.6659      0.00000
 k-point     9 :       0.3333    0.0000    0.0000
  band No.  band energies     occupation
    187       1.2098      2.00000
    188       1.5607      2.00000
    189       6.2830      0.00000
    190       6.5591      0.00000
 k-point    10 :       0.0000    0.0000    0.3333
  band No.  band energies     occupation
    187       1.2887      2.00000
    188       1.4886      2.00000
    189       5.8829      0.00000
    190       6.4763      0.00000
```

The valence top lies at (0.5, 0, 0) and the conduction bottom at (0, 0, 0.5), so the gap is 5.8252 − 1.5821 = 4.243 eV. Among these points the least direct gap is 4.338 eV, at (0, 0, 0.5). At the same settings the hybrid thus changes the gap by +0.717 eV. Those settings, with no rVV10, a lower cutoff and fewer points, take the gap from r²SCAN+rVV10's 3.495 to 3.526 eV, which no error bar here covers. Against the gap of the spectrum's own bands, HSE06's lies 4.2431 − 3.4955 = 0.7476 eV higher. Moving all their empty levels up by that puts their least direct gap at 3.565 + 0.748 = 4.31 eV.

For an error bar both were run again on a 2×1×1 mesh. First r²SCAN, then HSE06:

```
 k-point     2 :       0.5000    0.0000    0.0000
  band No.  band energies     occupation
    187       1.6130      2.00000
    188       1.9822      2.00000
    189       6.0980      0.00000
    190       6.1994      0.00000
 k-point     4 :       0.0000    0.0000    0.3333
  band No.  band energies     occupation
    187       1.7034      2.00000
    188       1.8964      2.00000
    189       5.5643      0.00000
    190       6.1730      0.00000
```

```
 k-point     2 :       0.5000    0.0000    0.0000
  band No.  band energies     occupation
    187       1.1828      2.00000
    188       1.5740      2.00000
    189       6.4522      0.00000
    190       6.5071      0.00000
 k-point     4 :       0.0000    0.0000    0.3333
  band No.  band energies     occupation
    187       1.2865      2.00000
    188       1.4790      2.00000
    189       5.8827      0.00000
    190       6.4783      0.00000
```

Here the gaps are 5.5643 − 1.9822 = 3.582 eV and 5.8827 − 1.5740 = 4.309 eV, so the hybrid's change is +0.727 eV. HSE06's gaps on the two meshes differ by |4.2431 − 4.3087| = 0.0656 eV.

Heavy atoms' orbitals make up part of the band edges, so r²SCAN was also run with spinors and spin–orbit coupling, self-consistently on a 2×2×1 mesh with the band edges' own points added. These are the edges without the coupling, and then with it, where each level holds one electron.

```
 k-point     2 :       0.5000    0.0000    0.0000
  band No.  band energies     occupation
    187       1.6136      2.00000
    188       1.9827      2.00000
    189       6.0978      0.00000
    190       6.1995      0.00000
 k-point     6 :       0.0000    0.0000    0.3333
  band No.  band energies     occupation
    187       1.7039      2.00000
    188       1.8969      2.00000
    189       5.5640      0.00000
    190       6.1734      0.00000
```

```
 k-point     2 :       0.5000    0.0000    0.0000
  band No.  band energies     occupation
    373       1.6115      1.00000
    374       1.6116      1.00000
    375       1.9805      1.00000
    376       1.9805      1.00000
    377       6.0799      0.00000
    378       6.0799      0.00000
    379       6.1809      0.00000
    380       6.1809      0.00000
 k-point     6 :       0.0000    0.0000    0.3333
  band No.  band energies     occupation
    373       1.7019      1.00000
    374       1.7020      1.00000
    375       1.8947      1.00000
    376       1.8948      1.00000
    377       5.5527      0.00000
    378       5.5562      0.00000
    379       6.1526      0.00000
    380       6.1554      0.00000
```

The gap goes from 5.5640 − 1.9827 = 3.581 eV to 5.5527 − 1.9805 = 3.572 eV, a change of -0.009 eV. Added to HSE06's gap, that gives 4.23 eV. The spectrum below leaves the coupling out.

#### Which transitions are allowed

A transition's oscillator strength along an axis is f = ΔE |r|² / (ħ²/2m), with r the dipole between its two states, read from VASP's file WAVEDER. It is added up over degenerate levels, for one spin. ħ²/2m is 3.810 eV Å². Here and below, physical constants are CODATA's. V1 is the highest filled band and C1 the lowest empty one. Here a transition counts as allowed if f reaches 0.05 along some axis, as forbidden if it stays under 0.001, and as weak in between. These are the lowest at the points of the further run, among those from at most the 11 highest filled bands to at most the 7 lowest empty ones, with r²SCAN+rVV10's own energies.

At (0, 0, 0.5):

| ΔE (eV) | From | To | r² along x, y, z (Å²) | f along x | f along y | f along z | Kind |
| --- | --- | --- | --- | --- | --- | --- | --- |
| 3.565 | V1 (O p 54%, Sn s 26% and Sn p 17%) | C1 (Sn p 29%, O s 27%, O p 18% and Ge s 18%) | 0.0000, 0.0753, 0.0007 | 0.0000 | 0.0704 | 0.0006 | allowed |
| 3.752 | V2 (O p 51%, Sn s 27% and Sn p 17%) | C1 (Sn p 29%, O s 27%, O p 18% and Ge s 18%) | 0.0036, 0.0002, 0.0043 | 0.0036 | 0.0002 | 0.0043 | weak |
| 4.032 | V3 (O p 53%, Sn s 27% and Sn p 14%) | C1 (Sn p 29%, O s 27%, O p 18% and Ge s 18%) | 0.0003, 0.0041, 0.0010 | 0.0003 | 0.0044 | 0.0011 | weak |
| 4.223 | V1 (O p 54%, Sn s 26% and Sn p 17%) | C2 (Sn p 42%, O p 25%, O s 14% and Ge s 11%) | 0.0010, 0.0013, 0.0000 | 0.0011 | 0.0014 | 0.0000 | weak |
| 4.410 | V2 (O p 51%, Sn s 27% and Sn p 17%) | C2 (Sn p 42%, O p 25%, O s 14% and Ge s 11%) | 0.2237, 0.1049, 0.0344 | 0.2589 | 0.1214 | 0.0398 | allowed |
| 4.560 | V4 (O p 59%, Sn s 22% and Sn p 10%) | C1 (Sn p 29%, O s 27%, O p 18% and Ge s 18%) | 0.0139, 0.0001, 0.8723 | 0.0166 | 0.0001 | 1.0439 | allowed |
| 4.579 | V1 (O p 54%, Sn s 26% and Sn p 17%) | C3 (Sn p 51%, O p 22% and O s 12%) | 0.0017, 0.0004, 0.0001 | 0.0020 | 0.0005 | 0.0002 | weak |
| 4.690 | V3 (O p 53%, Sn s 27% and Sn p 14%) | C2 (Sn p 42%, O p 25%, O s 14% and Ge s 11%) | 0.3480, 0.1597, 0.0437 | 0.4284 | 0.1965 | 0.0538 | allowed |
| 4.766 | V2 (O p 51%, Sn s 27% and Sn p 17%) | C3 (Sn p 51%, O p 22% and O s 12%) | 0.5377, 0.0895, 0.0312 | 0.6726 | 0.1120 | 0.0391 | allowed |
| 4.896 | V1 (O p 54%, Sn s 26% and Sn p 17%) | C4 (Sn p 32%, O p 25%, Ge s 22% and O s 14%) | 0.0086, 0.2144, 0.0014 | 0.0110 | 0.2754 | 0.0017 | allowed |
| 4.989 | V5 (O p 96%) | C1 (Sn p 29%, O s 27%, O p 18% and Ge s 18%) | 0.0000, 0.0011, 0.0297 | 0.0000 | 0.0014 | 0.0390 | weak |
| 5.046 | V3 (O p 53%, Sn s 27% and Sn p 14%) | C3 (Sn p 51%, O p 22% and O s 12%) | 0.1058, 0.1070, 0.0237 | 0.1401 | 0.1417 | 0.0314 | allowed |

At (0.333, 0, 0):

| ΔE (eV) | From | To | r² along x, y, z (Å²) | f along x | f along y | f along z | Kind |
| --- | --- | --- | --- | --- | --- | --- | --- |
| 3.949 | V1 (O p 53%, Sn s 27% and Sn p 17%) | C1 (Sn p 31%, O p 25%, O s 19% and Ge s 19%) | 0.0147, 0.0514, 0.0003 | 0.0153 | 0.0533 | 0.0003 | allowed |
| 4.246 | V1 (O p 53%, Sn s 27% and Sn p 17%) | C2 (Sn p 44%, O p 23%, O s 15% and Ge s 12%) | 0.0258, 0.0073, 0.0003 | 0.0287 | 0.0081 | 0.0003 | weak |
| 4.279 | V2 (O p 54%, Sn s 24% and Sn p 17%) | C1 (Sn p 31%, O p 25%, O s 19% and Ge s 19%) | 0.0201, 0.0097, 0.0429 | 0.0226 | 0.0109 | 0.0482 | weak |
| 4.511 | V3 (O p 55%, Sn s 25% and Sn p 14%) | C1 (Sn p 31%, O p 25%, O s 19% and Ge s 19%) | 0.0518, 0.0676, 0.0131 | 0.0613 | 0.0801 | 0.0156 | allowed |
| 4.559 | V1 (O p 53%, Sn s 27% and Sn p 17%) | C3 (O p 29%, Sn p 28%, Ge s 18% and O s 16%) | 0.0684, 0.0031, 0.0002 | 0.0818 | 0.0038 | 0.0002 | allowed |
| 4.576 | V2 (O p 54%, Sn s 24% and Sn p 17%) | C2 (Sn p 44%, O p 23%, O s 15% and Ge s 12%) | 0.0412, 0.0344, 0.0221 | 0.0495 | 0.0414 | 0.0266 | weak |
| 4.742 | V1 (O p 53%, Sn s 27% and Sn p 17%) | C4 (Sn p 48%, O p 21% and O s 12%) | 0.1264, 0.0027, 0.0003 | 0.1573 | 0.0034 | 0.0004 | allowed |
| 4.807 | V3 (O p 55%, Sn s 25% and Sn p 14%) | C2 (Sn p 44%, O p 23%, O s 15% and Ge s 12%) | 0.1826, 0.1857, 0.0665 | 0.2304 | 0.2343 | 0.0839 | allowed |
| 4.889 | V2 (O p 54%, Sn s 24% and Sn p 17%) | C3 (O p 29%, Sn p 28%, Ge s 18% and O s 16%) | 0.0611, 0.0208, 0.0362 | 0.0784 | 0.0267 | 0.0464 | allowed |
| 5.000 | V1 (O p 53%, Sn s 27% and Sn p 17%) | C5 (Sn p 46%, O p 21% and O s 11%) | 0.3314, 0.0418, 0.0072 | 0.4349 | 0.0549 | 0.0095 | allowed |
| 5.003 | V4 (O p 54%, Sn s 25% and Sn p 11%) | C1 (Sn p 31%, O p 25%, O s 19% and Ge s 19%) | 0.0675, 0.0012, 0.3396 | 0.0886 | 0.0015 | 0.4460 | allowed |
| 5.063 | V1 (O p 53%, Sn s 27% and Sn p 17%) | C6 (Sn p 37%, O p 27%, O s 13% and Ge s 11%) | 0.1428, 0.1214, 0.0039 | 0.1897 | 0.1614 | 0.0052 | allowed |

At (0, 0, 0.333):

| ΔE (eV) | From | To | r² along x, y, z (Å²) | f along x | f along y | f along z | Kind |
| --- | --- | --- | --- | --- | --- | --- | --- |
| 3.621 | V1 (O p 54%, Sn s 26% and Sn p 17%) | C1 (Sn p 29%, O s 26%, O p 19% and Ge s 18%) | 0.0000, 0.0769, 0.0006 | 0.0000 | 0.0731 | 0.0006 | allowed |
| 3.811 | V2 (O p 51%, Sn s 27% and Sn p 17%) | C1 (Sn p 29%, O s 26%, O p 19% and Ge s 18%) | 0.0037, 0.0011, 0.0037 | 0.0037 | 0.0011 | 0.0037 | weak |
| 4.087 | V3 (O p 53%, Sn s 27% and Sn p 14%) | C1 (Sn p 29%, O s 26%, O p 19% and Ge s 18%) | 0.0009, 0.0042, 0.0016 | 0.0010 | 0.0045 | 0.0017 | weak |
| 4.225 | V1 (O p 54%, Sn s 26% and Sn p 17%) | C2 (Sn p 42%, O p 25%, O s 14% and Ge s 11%) | 0.0009, 0.0019, 0.0001 | 0.0010 | 0.0021 | 0.0001 | weak |
| 4.415 | V2 (O p 51%, Sn s 27% and Sn p 17%) | C2 (Sn p 42%, O p 25%, O s 14% and Ge s 11%) | 0.2127, 0.1030, 0.0309 | 0.2465 | 0.1194 | 0.0358 | allowed |
| 4.587 | V1 (O p 54%, Sn s 26% and Sn p 17%) | C3 (Sn p 51%, O p 22% and O s 12%) | 0.0015, 0.0005, 0.0001 | 0.0018 | 0.0006 | 0.0001 | weak |
| 4.644 | V4 (O p 58%, Sn s 22% and Sn p 10%) | C1 (Sn p 29%, O s 26%, O p 19% and Ge s 18%) | 0.0139, 0.0001, 0.7462 | 0.0170 | 0.0001 | 0.9096 | allowed |
| 4.691 | V3 (O p 53%, Sn s 27% and Sn p 14%) | C2 (Sn p 42%, O p 25%, O s 14% and Ge s 11%) | 0.3485, 0.1595, 0.0461 | 0.4292 | 0.1964 | 0.0568 | allowed |
| 4.777 | V2 (O p 51%, Sn s 27% and Sn p 17%) | C3 (Sn p 51%, O p 22% and O s 12%) | 0.5429, 0.0901, 0.0299 | 0.6806 | 0.1130 | 0.0374 | allowed |
| 4.829 | V1 (O p 54%, Sn s 26% and Sn p 17%) | C4 (Sn p 30%, O p 25%, Ge s 22% and O s 15%) | 0.0097, 0.1341, 0.0007 | 0.0123 | 0.1700 | 0.0009 | allowed |
| 5.019 | V2 (O p 51%, Sn s 27% and Sn p 17%) | C4 (Sn p 30%, O p 25%, Ge s 22% and O s 15%) | 0.0053, 0.0027, 0.0182 | 0.0069 | 0.0035 | 0.0240 | weak |
| 5.035 | V5 (O p 96%) | C1 (Sn p 29%, O s 26%, O p 19% and Ge s 18%) | 0.0009, 0.0009, 0.0196 | 0.0012 | 0.0011 | 0.0259 | weak |

At Γ:

| ΔE (eV) | From | To | r² along x, y, z (Å²) | f along x | f along y | f along z | Kind |
| --- | --- | --- | --- | --- | --- | --- | --- |
| 3.866 | V1 (O p 54%, Sn s 25% and Sn p 17%) | C1 (Sn p 31%, O p 23%, O s 20% and Ge s 19%) | 0.0000, 0.0947, 0.0001 | 0.0000 | 0.0961 | 0.0001 | allowed |
| 4.067 | V2 (O p 51%, Sn s 27% and Sn p 17%) | C1 (Sn p 31%, O p 23%, O s 20% and Ge s 19%) | 0.0004, 0.0012, 0.0017 | 0.0004 | 0.0013 | 0.0018 | weak |
| 4.202 | V1 (O p 54%, Sn s 25% and Sn p 17%) | C2 (Sn p 38%, O p 26%, O s 15% and Ge s 13%) | 0.0001, 0.0027, 0.0001 | 0.0001 | 0.0030 | 0.0001 | weak |
| 4.330 | V3 (O p 53%, Sn s 27% and Sn p 14%) | C1 (Sn p 31%, O p 23%, O s 20% and Ge s 19%) | 0.0011, 0.0033, 0.0054 | 0.0013 | 0.0038 | 0.0062 | weak |
| 4.403 | V2 (O p 51%, Sn s 27% and Sn p 17%) | C2 (Sn p 38%, O p 26%, O s 15% and Ge s 13%) | 0.1687, 0.0954, 0.0159 | 0.1950 | 0.1102 | 0.0184 | allowed |
| 4.534 | V1 (O p 54%, Sn s 25% and Sn p 17%) | C3 (Sn p 28%, O p 24%, O s 21% and Ge s 16%) | 0.0063, 0.0176, 0.0001 | 0.0075 | 0.0210 | 0.0001 | weak |
| 4.617 | V1 (O p 54%, Sn s 25% and Sn p 17%) | C4 (Sn p 53%, O p 22% and O s 12%) | 0.0036, 0.0006, 0.0000 | 0.0043 | 0.0007 | 0.0000 | weak |
| 4.666 | V3 (O p 53%, Sn s 27% and Sn p 14%) | C2 (Sn p 38%, O p 26%, O s 15% and Ge s 13%) | 0.3194, 0.1344, 0.0490 | 0.3911 | 0.1646 | 0.0600 | allowed |
| 4.735 | V2 (O p 51%, Sn s 27% and Sn p 17%) | C3 (Sn p 28%, O p 24%, O s 21% and Ge s 16%) | 0.0682, 0.0119, 0.0308 | 0.0847 | 0.0148 | 0.0383 | allowed |
| 4.818 | V2 (O p 51%, Sn s 27% and Sn p 17%) | C4 (Sn p 53%, O p 22% and O s 12%) | 0.5107, 0.0858, 0.0125 | 0.6459 | 0.1085 | 0.0158 | allowed |
| 4.978 | V4 (O p 56% and Sn s 23%) | C1 (Sn p 31%, O p 23%, O s 20% and Ge s 19%) | 0.0146, 0.0001, 0.3633 | 0.0190 | 0.0001 | 0.4746 | allowed |
| 4.998 | V3 (O p 53%, Sn s 27% and Sn p 14%) | C3 (Sn p 28%, O p 24%, O s 21% and Ge s 16%) | 0.0201, 0.0358, 0.0015 | 0.0263 | 0.0470 | 0.0020 | weak |

The lowest transition, at (0, 0, 0.5), goes from O p 54%, Sn s 26% and Sn p 17% to Sn p 29%, O s 27%, O p 18% and Ge s 18%. It is allowed, with f = 0.070 along y.

#### The spectrum

These are rows of VASP's imaginary part, every 0.1 eV and then every 0.5, on the 3×3×2 mesh, from just under the gap, before any shift.

```
  frequency dependent IMAGINARY DIELECTRIC FUNCTION (independent particle, no local field effects) density-density
     E(ev)      X         Y         Z        XY        YZ        ZX
    3.300000    0.000000    0.000000    0.000000    0.000000    0.000000    0.000000
    3.400000    0.000000    0.000000    0.000000    0.000000    0.000000    0.000000
    3.500000    0.000000    0.000000    0.000000    0.000000    0.000000    0.000000
    3.600000    0.000140    0.001505    0.000049   -0.000278   -0.000159    0.000051
    3.700000    0.002068    0.022244    0.000719   -0.004114   -0.002345    0.000758
    3.800000    0.007500    0.067921    0.003177   -0.012758   -0.007610    0.003156
    3.900000    0.039394    0.184981    0.015269   -0.045017   -0.020267    0.012750
    4.000000    0.091165    0.257623    0.041499   -0.071090   -0.040262    0.032969
    4.100000    0.171908    0.211982    0.118844   -0.067507   -0.069860    0.100189
    4.200000    0.167608    0.115284    0.198876   -0.058642   -0.104347    0.146998
    4.300000    0.336313    0.216954    0.164737   -0.083325   -0.102380    0.123837
    4.400000    0.086642    0.086242    0.033252    0.041569   -0.028840   -0.031408
    4.500000    1.198291    0.585331    0.303451   -0.441941   -0.331697    0.195297
    4.600000    0.862694    0.344528    0.347019    0.261867   -0.155861   -0.142510
    4.700000    0.616974    0.369302    0.703446    0.213512   -0.184977   -0.205334
    4.800000    4.259674    1.041492    1.971199   -0.140434   -0.421516    0.012326
    4.900000    2.714426    1.034920    3.084101    0.358206   -0.698660   -0.969888
    5.000000    2.469986    0.507882    0.405517   -0.584221   -0.113960    0.404771
    5.100000    1.088113    1.603973    0.098373   -0.114905   -0.028610    0.102838
    5.200000    1.317140    1.773619    3.911404    0.090067   -0.626638   -0.697129
    5.300000    0.765860    1.525468    0.912481    0.246664   -0.276734    0.012404
    5.400000    0.625945    0.700927    1.534085    0.001703   -0.279753    0.247812
    5.500000    0.947724    0.395943    0.837653    0.185426    0.004271    0.374116
    5.600000    1.946486    1.258471    3.783168    0.321717   -0.604115    0.583699
    5.700000    1.201705    0.939198    2.200940    0.591179    0.201239    0.594363
    5.800000    1.331307    1.022447    3.060952    0.405318    0.129090    0.701308
    5.900000    1.091510    0.609480    1.501074    0.261670   -0.031548    0.159205
    6.000000    0.921997    0.564548    1.258388    0.165100    0.064141    0.150869
    6.100000    1.344744    1.109124    2.986720    0.269036   -0.288136   -0.063614
    6.200000    1.219009    0.815122    1.328070    0.094696   -0.002510   -0.220717
    6.300000    1.027085    0.754877    0.829978    0.177940    0.031054   -0.250959
    6.400000    1.364710    1.445329    0.845390    0.204078   -0.082241   -0.090091
    6.500000    2.009590    1.587394    1.281119    0.338614   -0.021682   -0.071329
    6.600000    1.545654    1.068307    0.971672    0.117914    0.062668    0.203018
    6.700000    1.415852    1.262169    1.056533    0.110980    0.023040    0.139015
    6.800000    1.616468    1.334760    1.131048   -0.191746    0.137159    0.081125
    6.900000    1.600721    2.342786    1.171901   -0.019175   -0.025247    0.090529
    7.000000    1.424593    2.757327    1.223551   -0.237675    0.003260    0.003501
    7.100000    1.406848    1.960812    1.198592   -0.036075   -0.012169   -0.037015
    7.200000    1.388536    2.360306    1.326296    0.171853    0.023191    0.045523
    7.300000    1.217432    3.047671    1.843833   -0.146486    0.436786   -0.029978
    7.400000    0.999542    2.006266    1.461822   -0.083566    0.030556    0.099662
    7.500000    1.273465    1.880192    1.732757   -0.238018   -0.006231    0.064199
    7.600000    1.264629    2.256919    1.815231   -0.120321    0.053797    0.022948
    7.700000    1.253192    2.516733    1.703142    0.055003    0.110487    0.123150
    7.800000    1.331957    1.541078    1.714498   -0.143568    0.018788   -0.231677
    7.900000    1.323564    2.045913    1.628945   -0.086673    0.153595   -0.086661
    8.000000    1.262227    2.024261    1.650395    0.082876    0.122659    0.012754
    8.100000    1.132359    1.595832    1.567824   -0.175044    0.065921   -0.092684
    8.200000    1.440670    1.818260    1.744676   -0.046568   -0.101962   -0.210122
    8.300000    1.543207    1.760834    1.711505   -0.134682   -0.095098   -0.190261
    8.400000    1.497111    1.762163    1.859681   -0.073901   -0.085256   -0.246075
    8.500000    1.390306    1.606544    1.849630    0.044219   -0.201406   -0.359859
    8.600000    1.479930    1.516549    1.952645   -0.005246   -0.106536   -0.274942
    8.700000    1.302072    1.300681    1.741186    0.049985   -0.082738   -0.158394
    8.800000    1.373109    1.534346    1.843819   -0.046194   -0.035071   -0.057019
    8.900000    1.338124    1.677917    1.654148   -0.003270   -0.065491   -0.126754
    9.000000    1.235817    1.596113    1.866550   -0.016926    0.023346   -0.054817
    9.100000    1.175599    1.467380    1.771473    0.023085   -0.038905   -0.011575
    9.200000    1.347976    1.426602    1.623759    0.022585   -0.043936    0.113133
    9.300000    1.322822    1.431623    1.682059   -0.039599    0.010973    0.144295
    9.400000    1.430466    1.449174    1.912249    0.035103    0.043592    0.063707
    9.500000    1.632431    1.544695    1.997533   -0.033999    0.106021    0.140626
    9.600000    1.371006    1.318828    1.819634   -0.084754    0.157257    0.214373
    9.700000    1.512239    1.381483    2.058326   -0.019972    0.118589    0.036423
    9.800000    1.698130    1.398190    1.881837   -0.008035   -0.034357    0.131800
    9.900000    1.717564    1.593499    2.074324   -0.133321   -0.167394    0.132752
   10.000000    1.704527    1.664629    1.961773   -0.122612    0.042880    0.016634
   10.100000    2.032170    1.591565    2.011656   -0.103207    0.016908   -0.088659
   10.200000    1.932343    1.733820    1.657427   -0.036179   -0.053300   -0.177550
   10.300000    1.980990    1.769529    1.887172    0.016270    0.031224   -0.028787
   10.400000    1.903071    1.905272    1.953309   -0.083264    0.147606   -0.064302
   10.500000    2.228174    2.077239    2.204887   -0.193790    0.136629   -0.041488
   10.600000    2.224015    2.071175    2.161237   -0.108836   -0.036704    0.126546
   10.700000    2.020083    2.164567    2.067095   -0.149497   -0.012197    0.080786
   10.800000    2.231829    2.159573    2.253527   -0.029823    0.082527    0.057688
   10.900000    2.479473    2.383941    2.210754   -0.140366   -0.022049    0.137026
   11.000000    2.711657    2.708629    2.432484    0.025857    0.163833    0.135411
   11.100000    2.368974    2.675148    2.269725   -0.118087   -0.052473    0.029894
   11.200000    2.494074    2.420385    2.452935    0.021360   -0.043869    0.091780
   11.300000    2.238880    2.719915    2.493464   -0.057521   -0.114241   -0.043949
   11.400000    2.324222    2.526282    2.299138    0.054848   -0.057650    0.044409
   11.500000    2.508504    2.744273    2.275604   -0.041921    0.037269    0.050961
   11.600000    2.279735    2.470720    2.075836    0.003303   -0.012948    0.036163
   11.700000    2.473111    2.610211    2.509678    0.265254   -0.150140    0.020873
   11.800000    2.308568    2.989940    2.166661    0.072731   -0.047130   -0.060656
   11.900000    2.494793    2.904294    2.537695    0.108166    0.068838   -0.068558
   12.000000    2.287433    2.592528    2.297422    0.120244   -0.013951    0.017853
   12.100000    2.526407    2.578016    2.488047   -0.015642   -0.112122    0.016775
   12.200000    2.324265    2.637555    2.440946   -0.019793   -0.018138   -0.089875
   12.300000    2.423290    2.549264    2.491850    0.012382   -0.165893    0.036946
   12.400000    2.145970    2.312138    2.354170   -0.101834   -0.102803    0.042034
   12.500000    2.334990    2.557860    2.326595    0.016120   -0.117280   -0.094925
   12.600000    2.166462    2.487268    2.332650   -0.008997    0.000556    0.008166
   12.700000    2.073656    2.465125    2.306203   -0.088630    0.017983    0.142495
   12.800000    2.206080    2.354809    2.250040    0.044850    0.010433    0.131879
   12.900000    2.550645    2.369409    2.438351    0.026463    0.022996    0.042240
   13.000000    2.206682    2.082219    2.166677    0.004510   -0.065583    0.064118
   13.100000    2.539466    2.433036    2.381666    0.037277   -0.023307    0.024109
   13.200000    2.310784    2.147552    2.120099    0.120975   -0.005032    0.090386
   13.300000    2.327750    2.122406    2.000633   -0.049855   -0.134620    0.091429
   13.400000    2.270512    2.134851    2.078103    0.016669   -0.007457    0.215015
   13.500000    2.122302    2.137243    1.988524    0.155257   -0.116157    0.049420
   14.000000    1.974515    1.941071    1.749239    0.007761   -0.079187    0.115500
   14.500000    1.922776    2.051754    2.063361   -0.125150   -0.099117    0.214184
   15.000000    1.887309    1.806766    2.005338   -0.013605   -0.028613    0.029859
   15.500000    1.841714    1.645542    1.841901   -0.059938   -0.009371    0.015496
   16.000000    1.662480    1.532972    1.760569   -0.055239   -0.025435   -0.064349
   16.500000    1.858187    1.533997    1.641644   -0.034256   -0.040811    0.010385
   17.000000    1.706370    1.587935    1.642054   -0.011679   -0.003993    0.000439
   17.500000    1.695194    1.494111    1.635626   -0.030602    0.041575   -0.003296
   18.000000    1.666151    1.492241    1.678505    0.022809    0.071966   -0.017532
   18.500000    1.467037    1.597209    1.590868    0.080297    0.091534    0.000490
   19.000000    1.417223    1.487294    1.506188    0.042962    0.000257    0.007284
   19.500000    1.177942    1.247527    1.227642    0.032295   -0.016965   -0.026620
   20.000000    1.072808    1.064282    1.018535    0.046293    0.003598   -0.033026
   20.500000    0.964474    1.025403    0.988093    0.030003    0.009848   -0.027686
   21.000000    0.869816    0.887877    0.839453    0.039362    0.065681   -0.013352
   21.500000    0.767941    0.839056    0.830566    0.013672   -0.007126   -0.021375
   22.000000    0.740230    0.687275    0.709759    0.002160    0.015810   -0.020803
   22.500000    0.692295    0.720377    0.679246    0.002247    0.020798   -0.041335
   23.000000    0.600145    0.615671    0.587470   -0.002447    0.034713   -0.034245
   23.500000    0.593102    0.585035    0.553445   -0.015425    0.039917   -0.029539
   24.000000    0.510716    0.520783    0.485199   -0.013746    0.031806    0.006825
```

Every transition under 30 eV was moved up by the 0.748 eV that brings the gap to HSE06's, with its dipole kept, and ε₁ was found again. That takes the mean static permittivity from 2.77 to 2.65, with principal values from 2.59 to 2.70.

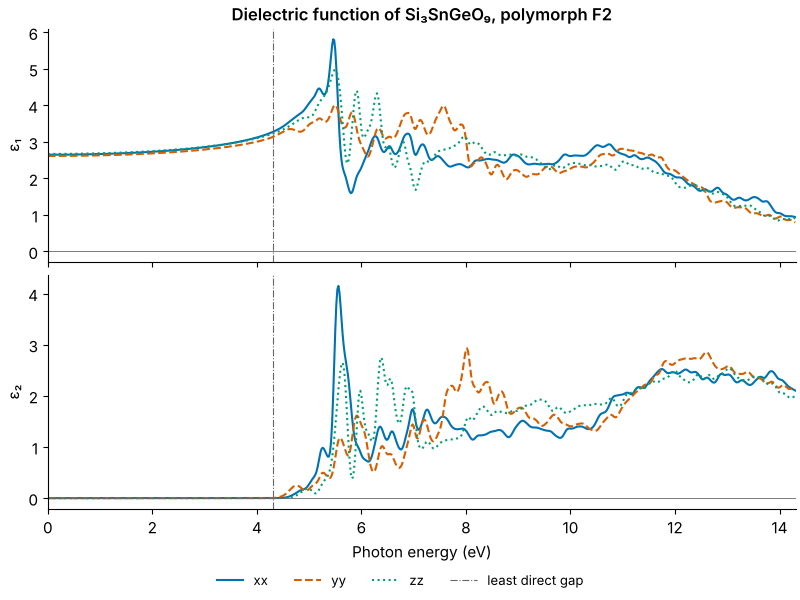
Ordering F2-123 (P1). The real (top) and imaginary (bottom) diagonal parts of the dielectric tensor from independent transitions in r²SCAN+rVV10, moved up by 0.75 eV to HSE06's gap, smoothed by 0.05 eV.

The table gives the tensor that results, in the axes above, each value as a mean over 0.02 eV. The complex index is n + ik = √ε, the absorption coefficient is α = 4πk/λ, and the reflectance face on is |(√ε − 1)/(√ε + 1)|². In the table n, k and α are those of the mean of the tensor's diagonal, and R is the mean over its three principal polarisations.

| Energy (eV) | ε₁ xx | ε₁ yy | ε₁ zz | ε₁ xy | ε₁ xz | ε₁ yz | ε₂ xx | ε₂ yy | ε₂ zz | ε₂ xy | ε₂ xz | ε₂ yz | n | k | α (1/µm) | R (%) |
| --- | --- | --- | --- | --- | --- | --- | --- | --- | --- | --- | --- | --- | --- | --- | --- | --- |
| 0.0 | 2.65 | 2.62 | 2.67 | 0.00 | 0.03 | -0.04 | 0.00 | 0.00 | 0.00 | 0.00 | 0.00 | 0.00 | 1.627 | 0.000 | 0.00 | 5.7 |
| 0.5 | 2.65 | 2.62 | 2.68 | 0.00 | 0.03 | -0.04 | 0.00 | 0.00 | 0.00 | 0.00 | 0.00 | 0.00 | 1.628 | 0.000 | 0.00 | 5.7 |
| 1.0 | 2.67 | 2.63 | 2.69 | 0.00 | 0.03 | -0.04 | 0.00 | 0.00 | 0.00 | 0.00 | 0.00 | 0.00 | 1.632 | 0.000 | 0.00 | 5.8 |
| 1.5 | 2.69 | 2.65 | 2.71 | 0.00 | 0.03 | -0.04 | 0.00 | 0.00 | 0.00 | 0.00 | 0.00 | 0.00 | 1.639 | 0.000 | 0.00 | 5.9 |
| 2.0 | 2.73 | 2.69 | 2.75 | 0.00 | 0.03 | -0.05 | 0.00 | 0.00 | 0.00 | 0.00 | 0.00 | 0.00 | 1.650 | 0.000 | 0.00 | 6.0 |
| 2.5 | 2.78 | 2.73 | 2.80 | 0.00 | 0.03 | -0.05 | 0.00 | 0.00 | 0.00 | 0.00 | 0.00 | 0.00 | 1.665 | 0.000 | 0.00 | 6.2 |
| 3.0 | 2.86 | 2.79 | 2.87 | 0.00 | 0.04 | -0.06 | 0.00 | 0.00 | 0.00 | 0.00 | 0.00 | 0.00 | 1.685 | 0.000 | 0.00 | 6.5 |
| 3.4 | 2.94 | 2.86 | 2.94 | 0.00 | 0.04 | -0.06 | 0.00 | 0.00 | 0.00 | 0.00 | 0.00 | 0.00 | 1.707 | 0.000 | 0.00 | 6.8 |
| 3.5 | 2.96 | 2.88 | 2.96 | 0.00 | 0.04 | -0.07 | 0.00 | 0.00 | 0.00 | 0.00 | 0.00 | 0.00 | 1.713 | 0.000 | 0.00 | 6.9 |
| 3.6 | 2.99 | 2.90 | 2.99 | 0.00 | 0.04 | -0.07 | 0.00 | 0.00 | 0.00 | 0.00 | 0.00 | 0.00 | 1.720 | 0.000 | 0.00 | 7.0 |
| 3.7 | 3.02 | 2.92 | 3.01 | 0.00 | 0.04 | -0.07 | 0.00 | 0.00 | 0.00 | 0.00 | 0.00 | 0.00 | 1.727 | 0.000 | 0.00 | 7.1 |
| 3.8 | 3.05 | 2.95 | 3.04 | 0.00 | 0.04 | -0.08 | 0.00 | 0.00 | 0.00 | 0.00 | 0.00 | 0.00 | 1.735 | 0.000 | 0.00 | 7.2 |
| 3.9 | 3.08 | 2.98 | 3.07 | 0.00 | 0.05 | -0.08 | 0.00 | 0.00 | 0.00 | 0.00 | 0.00 | 0.00 | 1.744 | 0.000 | 0.00 | 7.4 |
| 4.0 | 3.12 | 3.01 | 3.10 | 0.00 | 0.05 | -0.09 | 0.00 | 0.00 | 0.00 | 0.00 | 0.00 | 0.00 | 1.754 | 0.000 | 0.00 | 7.5 |
| 4.1 | 3.16 | 3.04 | 3.14 | 0.00 | 0.05 | -0.09 | 0.00 | 0.00 | 0.00 | 0.00 | 0.00 | 0.00 | 1.765 | 0.000 | 0.00 | 7.7 |
| 4.2 | 3.21 | 3.08 | 3.18 | -0.01 | 0.05 | -0.10 | 0.00 | 0.00 | 0.00 | 0.00 | 0.00 | 0.00 | 1.777 | 0.000 | 0.00 | 7.8 |
| 4.3 | 3.27 | 3.13 | 3.22 | -0.01 | 0.06 | -0.11 | 0.00 | 0.00 | 0.00 | 0.00 | 0.00 | 0.00 | 1.791 | 0.000 | 0.00 | 8.0 |
| 4.4 | 3.34 | 3.20 | 3.28 | -0.02 | 0.06 | -0.12 | 0.00 | 0.01 | 0.00 | 0.00 | 0.00 | 0.00 | 1.809 | 0.001 | 0.04 | 8.3 |
| 4.5 | 3.42 | 3.28 | 3.34 | -0.03 | 0.07 | -0.13 | 0.00 | 0.04 | 0.00 | -0.01 | 0.00 | 0.00 | 1.829 | 0.004 | 0.20 | 8.6 |
| 4.6 | 3.53 | 3.36 | 3.41 | -0.05 | 0.08 | -0.15 | 0.02 | 0.12 | 0.01 | -0.03 | 0.01 | -0.01 | 1.853 | 0.013 | 0.62 | 8.9 |
| 4.7 | 3.64 | 3.35 | 3.50 | -0.04 | 0.10 | -0.17 | 0.07 | 0.24 | 0.03 | -0.06 | 0.02 | -0.03 | 1.870 | 0.030 | 1.42 | 9.2 |
| 4.8 | 3.75 | 3.28 | 3.61 | -0.01 | 0.12 | -0.19 | 0.14 | 0.25 | 0.08 | -0.07 | 0.07 | -0.06 | 1.884 | 0.041 | 2.00 | 9.4 |
| 4.9 | 3.84 | 3.29 | 3.67 | 0.00 | 0.09 | -0.20 | 0.17 | 0.12 | 0.16 | -0.05 | 0.13 | -0.08 | 1.898 | 0.039 | 1.93 | 9.6 |
| 5.0 | 4.10 | 3.50 | 3.67 | -0.03 | 0.01 | -0.18 | 0.29 | 0.19 | 0.21 | -0.06 | 0.15 | -0.12 | 1.939 | 0.059 | 2.99 | 10.2 |
| 5.1 | 4.25 | 3.58 | 3.76 | -0.05 | -0.05 | -0.20 | 0.64 | 0.43 | 0.07 | -0.25 | 0.09 | -0.10 | 1.968 | 0.096 | 4.98 | 10.8 |
| 5.2 | 4.76 | 3.77 | 4.13 | -0.11 | 0.04 | -0.34 | 0.98 | 0.45 | 0.18 | -0.44 | 0.21 | -0.24 | 2.058 | 0.131 | 6.90 | 12.2 |
| 5.3 | 4.23 | 3.51 | 4.26 | 0.49 | -0.22 | -0.12 | 0.85 | 0.49 | 0.36 | -0.13 | 0.04 | -0.31 | 2.006 | 0.142 | 7.62 | 11.4 |
| 5.4 | 4.77 | 3.69 | 4.61 | 0.13 | -0.12 | -0.16 | 0.62 | 0.34 | 0.49 | 0.20 | -0.14 | -0.15 | 2.090 | 0.115 | 6.28 | 12.5 |
| 5.5 | 7.15 | 4.22 | 5.19 | -0.21 | 0.12 | -0.32 | 4.87 | 0.83 | 1.35 | -0.14 | 0.18 | -0.27 | 2.400 | 0.490 | 27.31 | 18.3 |
| 5.6 | 1.99 | 3.41 | 4.41 | 0.37 | -0.48 | -0.12 | 3.88 | 1.32 | 2.62 | -0.17 | -0.45 | -0.57 | 1.931 | 0.675 | 38.31 | 15.9 |
| 5.7 | 2.23 | 3.28 | 2.11 | -0.46 | 0.89 | 0.41 | 2.81 | 1.02 | 2.64 | 0.39 | -0.89 | -0.77 | 1.714 | 0.629 | 36.33 | 14.4 |
| 5.8 | 1.29 | 3.97 | 3.04 | 0.33 | 0.18 | 0.28 | 1.92 | 0.83 | 0.27 | -0.51 | 0.40 | -0.14 | 1.689 | 0.298 | 17.51 | 9.9 |
| 5.9 | 2.18 | 3.39 | 5.12 | 0.37 | -0.03 | -0.06 | 0.93 | 1.67 | 0.59 | -0.08 | -0.02 | -0.16 | 1.908 | 0.279 | 16.66 | 10.8 |
| 6.0 | 2.23 | 2.92 | 2.79 | 0.34 | 0.53 | 0.22 | 0.69 | 1.32 | 2.06 | 0.14 | -0.23 | -0.21 | 1.676 | 0.405 | 24.60 | 8.7 |
| 6.1 | 2.58 | 2.43 | 3.47 | 0.16 | 0.51 | 0.25 | 0.76 | 1.16 | 1.26 | 0.02 | 0.26 | -0.38 | 1.710 | 0.310 | 19.15 | 8.1 |
| 6.2 | 3.19 | 2.89 | 3.51 | 0.35 | 0.42 | 0.34 | 0.80 | 0.47 | 0.92 | 0.15 | 0.32 | -0.06 | 1.799 | 0.203 | 12.74 | 8.6 |
| 6.3 | 3.31 | 3.54 | 5.06 | 0.29 | 0.25 | 0.03 | 1.19 | 0.52 | 1.51 | 0.15 | 0.17 | 0.04 | 2.010 | 0.267 | 17.03 | 11.8 |
| 6.4 | 2.75 | 3.24 | 3.10 | 0.35 | 0.30 | 0.50 | 1.28 | 1.15 | 2.95 | 0.48 | 0.48 | -0.24 | 1.810 | 0.495 | 32.13 | 11.3 |
| 6.5 | 2.87 | 3.17 | 3.20 | -0.04 | 0.16 | 0.20 | 0.89 | 0.63 | 1.63 | 0.30 | 0.62 | 0.10 | 1.780 | 0.296 | 19.47 | 9.2 |
| 6.6 | 2.59 | 2.96 | 1.87 | -0.16 | -0.57 | 0.05 | 1.43 | 0.81 | 2.15 | 0.39 | 0.73 | 0.03 | 1.635 | 0.447 | 29.91 | 10.2 |
| 6.7 | 2.69 | 3.28 | 2.45 | -0.11 | -0.33 | 0.17 | 0.99 | 0.56 | 1.46 | 0.19 | 0.10 | 0.07 | 1.700 | 0.294 | 19.97 | 8.2 |
| 6.8 | 3.12 | 3.77 | 3.45 | 0.03 | -0.34 | 0.05 | 0.87 | 0.62 | 1.69 | 0.08 | 0.02 | -0.04 | 1.878 | 0.282 | 19.45 | 10.3 |
| 6.9 | 2.98 | 3.57 | 1.85 | 0.04 | -0.04 | 0.58 | 1.23 | 0.99 | 1.79 | 0.21 | -0.11 | -0.21 | 1.718 | 0.390 | 27.24 | 9.8 |
| 7.0 | 2.06 | 2.78 | 0.84 | -0.64 | -0.76 | -0.65 | 2.13 | 1.73 | 2.43 | 0.77 | 0.27 | 0.90 | 1.535 | 0.683 | 48.49 | 14.2 |
| 7.1 | 2.94 | 3.76 | 2.07 | -0.27 | -0.10 | -0.16 | 1.35 | 1.12 | 1.04 | 0.28 | -0.30 | -0.06 | 1.743 | 0.336 | 24.17 | 8.8 |
| 7.2 | 3.09 | 3.37 | 2.58 | -0.23 | 0.05 | 0.06 | 1.63 | 1.70 | 1.00 | 0.23 | -0.01 | -0.08 | 1.782 | 0.404 | 29.47 | 9.8 |
| 7.3 | 2.43 | 3.10 | 2.34 | -0.37 | 0.08 | 0.04 | 1.70 | 1.18 | 1.10 | 0.04 | 0.05 | 0.11 | 1.668 | 0.397 | 29.40 | 8.5 |
| 7.4 | 2.57 | 3.57 | 2.64 | -0.29 | -0.03 | 0.03 | 1.43 | 1.05 | 0.91 | 0.14 | 0.22 | 0.04 | 1.742 | 0.323 | 24.26 | 8.8 |
| 7.5 | 2.64 | 3.80 | 2.76 | -0.50 | -0.14 | 0.07 | 1.65 | 1.32 | 1.09 | -0.01 | 0.17 | 0.10 | 1.792 | 0.378 | 28.70 | 9.9 |
| 7.6 | 2.48 | 4.34 | 2.81 | -0.16 | -0.10 | -0.01 | 1.59 | 2.14 | 1.15 | -0.11 | 0.07 | 0.00 | 1.845 | 0.441 | 33.96 | 10.9 |
| 7.7 | 2.28 | 3.72 | 2.84 | -0.24 | -0.17 | 0.00 | 1.39 | 1.83 | 1.10 | -0.13 | 0.15 | 0.04 | 1.765 | 0.408 | 31.84 | 9.7 |
| 7.8 | 2.36 | 3.14 | 2.91 | -0.04 | -0.12 | 0.02 | 1.33 | 1.84 | 1.16 | -0.18 | -0.05 | -0.03 | 1.726 | 0.418 | 33.05 | 9.2 |
| 7.9 | 2.40 | 3.41 | 3.06 | -0.02 | -0.06 | 0.15 | 1.36 | 2.34 | 1.14 | 0.11 | -0.05 | -0.06 | 1.778 | 0.454 | 36.36 | 10.3 |
| 8.0 | 2.29 | 3.61 | 3.29 | -0.33 | -0.12 | 0.37 | 1.33 | 3.37 | 1.52 | 0.11 | -0.01 | 0.21 | 1.839 | 0.564 | 45.71 | 12.0 |
| 8.1 | 2.27 | 2.04 | 2.80 | -0.16 | -0.03 | -0.18 | 1.12 | 2.00 | 1.37 | -0.08 | 0.00 | 0.05 | 1.608 | 0.465 | 38.20 | 8.6 |
| 8.2 | 2.54 | 2.01 | 2.94 | -0.16 | -0.13 | -0.22 | 1.24 | 2.08 | 1.63 | -0.15 | 0.07 | 0.06 | 1.656 | 0.497 | 41.30 | 9.6 |
| 8.3 | 2.53 | 2.68 | 2.88 | -0.09 | -0.13 | -0.04 | 1.21 | 2.27 | 1.85 | -0.16 | 0.06 | 0.07 | 1.721 | 0.515 | 43.31 | 10.3 |
| 8.4 | 2.54 | 2.47 | 2.62 | 0.03 | -0.11 | 0.02 | 1.25 | 2.24 | 1.73 | -0.12 | 0.04 | -0.04 | 1.677 | 0.518 | 44.12 | 9.9 |
| 8.5 | 2.46 | 1.84 | 2.66 | -0.11 | -0.30 | -0.04 | 1.33 | 1.81 | 1.53 | -0.07 | -0.01 | 0.02 | 1.599 | 0.486 | 41.87 | 8.8 |
| 8.6 | 2.52 | 2.47 | 2.63 | 0.00 | -0.04 | -0.02 | 1.32 | 2.07 | 1.74 | -0.14 | -0.13 | 0.22 | 1.673 | 0.510 | 44.49 | 9.7 |
| 8.7 | 2.42 | 2.18 | 2.60 | 0.06 | -0.06 | -0.08 | 1.35 | 2.23 | 1.69 | 0.02 | 0.00 | 0.11 | 1.640 | 0.536 | 47.24 | 9.8 |
| 8.8 | 2.47 | 1.94 | 2.61 | -0.20 | -0.18 | -0.14 | 1.16 | 1.59 | 1.67 | -0.04 | -0.04 | 0.01 | 1.597 | 0.461 | 41.11 | 8.3 |
| 8.9 | 2.71 | 2.21 | 2.60 | 0.02 | -0.21 | -0.22 | 1.30 | 1.60 | 1.76 | -0.10 | -0.20 | -0.04 | 1.652 | 0.471 | 42.46 | 9.0 |
| 9.0 | 2.63 | 2.27 | 2.64 | -0.07 | -0.09 | -0.13 | 1.41 | 1.77 | 1.65 | -0.10 | -0.15 | -0.15 | 1.657 | 0.485 | 44.28 | 9.2 |
| 9.1 | 2.43 | 2.11 | 2.63 | 0.06 | -0.09 | -0.06 | 1.54 | 1.79 | 1.83 | -0.12 | -0.19 | -0.20 | 1.632 | 0.527 | 48.57 | 9.4 |
| 9.2 | 2.36 | 2.05 | 2.55 | 0.10 | -0.06 | -0.04 | 1.41 | 1.48 | 1.77 | 0.01 | -0.34 | -0.19 | 1.599 | 0.486 | 45.30 | 8.5 |
| 9.3 | 2.41 | 2.08 | 2.53 | 0.00 | 0.15 | 0.06 | 1.37 | 1.59 | 1.89 | 0.01 | -0.32 | -0.14 | 1.609 | 0.502 | 47.30 | 9.0 |
| 9.4 | 2.39 | 2.08 | 2.43 | 0.01 | 0.15 | 0.05 | 1.36 | 1.45 | 1.99 | 0.02 | -0.22 | -0.11 | 1.598 | 0.502 | 47.81 | 8.8 |
| 9.5 | 2.38 | 2.34 | 2.32 | -0.08 | 0.22 | 0.06 | 1.33 | 1.44 | 2.00 | 0.03 | -0.09 | -0.02 | 1.610 | 0.495 | 47.65 | 8.8 |
| 9.6 | 2.46 | 2.42 | 2.23 | -0.03 | 0.15 | 0.03 | 1.32 | 1.49 | 1.77 | -0.01 | -0.06 | 0.00 | 1.611 | 0.475 | 46.20 | 8.6 |
| 9.7 | 2.41 | 2.25 | 2.48 | -0.04 | 0.19 | 0.09 | 1.18 | 1.63 | 1.66 | -0.02 | -0.06 | -0.02 | 1.611 | 0.463 | 45.47 | 8.4 |
| 9.8 | 2.48 | 2.08 | 2.23 | -0.03 | 0.20 | 0.04 | 1.14 | 1.46 | 1.78 | 0.01 | 0.03 | -0.04 | 1.575 | 0.464 | 46.09 | 8.1 |
| 9.9 | 2.77 | 2.21 | 2.33 | -0.05 | 0.27 | 0.05 | 1.33 | 1.45 | 1.64 | 0.05 | 0.02 | -0.06 | 1.625 | 0.455 | 45.62 | 8.5 |
| 10.0 | 2.59 | 2.28 | 2.44 | -0.12 | 0.19 | 0.05 | 1.34 | 1.37 | 1.74 | -0.06 | 0.13 | 0.02 | 1.626 | 0.456 | 46.22 | 8.4 |
| 10.1 | 2.65 | 2.32 | 2.47 | -0.05 | 0.04 | 0.06 | 1.38 | 1.42 | 1.75 | 0.00 | 0.13 | -0.02 | 1.641 | 0.462 | 47.27 | 8.7 |
| 10.2 | 2.64 | 2.34 | 2.41 | -0.14 | 0.13 | 0.08 | 1.38 | 1.43 | 1.77 | -0.05 | 0.04 | 0.11 | 1.637 | 0.467 | 48.23 | 8.7 |
| 10.3 | 2.64 | 2.28 | 2.37 | -0.08 | 0.09 | 0.05 | 1.31 | 1.42 | 1.79 | -0.13 | 0.13 | 0.04 | 1.627 | 0.464 | 48.40 | 8.6 |
| 10.4 | 2.77 | 2.42 | 2.41 | -0.05 | -0.08 | -0.05 | 1.32 | 1.34 | 1.79 | -0.07 | 0.14 | 0.09 | 1.654 | 0.449 | 47.29 | 8.8 |
| 10.5 | 2.99 | 2.52 | 2.32 | -0.06 | 0.07 | -0.09 | 1.45 | 1.28 | 1.76 | -0.08 | 0.13 | 0.02 | 1.676 | 0.447 | 47.57 | 9.0 |
| 10.6 | 2.84 | 2.67 | 2.27 | -0.13 | -0.02 | -0.05 | 1.68 | 1.47 | 1.82 | -0.02 | 0.08 | -0.06 | 1.683 | 0.491 | 52.80 | 9.6 |
| 10.7 | 2.91 | 2.70 | 2.37 | -0.06 | -0.08 | 0.07 | 1.70 | 1.51 | 1.81 | -0.10 | 0.00 | 0.01 | 1.704 | 0.491 | 53.26 | 9.8 |
| 10.8 | 2.87 | 2.53 | 2.22 | 0.02 | -0.08 | 0.03 | 2.05 | 1.63 | 1.99 | -0.22 | 0.08 | 0.01 | 1.690 | 0.559 | 61.20 | 10.5 |
| 10.9 | 2.78 | 2.82 | 2.28 | 0.03 | -0.12 | 0.01 | 1.99 | 1.53 | 1.72 | -0.10 | -0.15 | 0.09 | 1.700 | 0.514 | 56.73 | 10.0 |
| 11.0 | 2.65 | 2.80 | 2.53 | 0.03 | 0.10 | -0.03 | 1.97 | 1.76 | 1.83 | -0.02 | -0.08 | -0.02 | 1.718 | 0.539 | 60.07 | 10.5 |
| 11.1 | 2.62 | 2.77 | 2.42 | -0.06 | 0.02 | 0.04 | 2.17 | 1.97 | 2.09 | -0.01 | -0.08 | -0.01 | 1.723 | 0.603 | 67.80 | 11.4 |
| 11.2 | 2.70 | 2.80 | 2.41 | -0.11 | 0.10 | -0.05 | 1.97 | 1.98 | 1.99 | -0.22 | 0.00 | 0.09 | 1.723 | 0.575 | 65.27 | 11.0 |
| 11.3 | 2.50 | 2.70 | 2.27 | 0.05 | 0.17 | -0.11 | 2.22 | 2.13 | 2.19 | -0.13 | -0.05 | -0.02 | 1.704 | 0.640 | 73.29 | 11.8 |
| 11.4 | 2.49 | 2.71 | 2.27 | 0.04 | 0.11 | -0.01 | 2.14 | 2.24 | 2.11 | -0.22 | 0.07 | -0.02 | 1.701 | 0.636 | 73.44 | 11.7 |
| 11.5 | 2.59 | 2.61 | 2.27 | 0.13 | 0.09 | 0.01 | 2.32 | 2.17 | 2.24 | -0.12 | 0.06 | 0.11 | 1.709 | 0.657 | 76.57 | 12.1 |
| 11.6 | 2.49 | 2.66 | 2.11 | 0.03 | 0.10 | -0.11 | 2.41 | 2.50 | 2.35 | -0.13 | 0.07 | 0.04 | 1.709 | 0.708 | 83.27 | 12.9 |
| 11.7 | 2.31 | 2.53 | 2.14 | 0.12 | 0.00 | 0.01 | 2.43 | 2.28 | 2.25 | -0.02 | 0.23 | 0.01 | 1.676 | 0.692 | 82.09 | 12.3 |
| 11.8 | 2.08 | 2.40 | 2.09 | 0.04 | 0.01 | -0.15 | 2.43 | 2.67 | 2.34 | -0.11 | 0.07 | 0.04 | 1.658 | 0.748 | 89.43 | 13.0 |
| 11.9 | 2.16 | 2.21 | 2.14 | 0.12 | -0.03 | -0.10 | 2.45 | 2.67 | 2.43 | 0.01 | 0.14 | -0.12 | 1.657 | 0.759 | 91.52 | 13.2 |
| 12.0 | 1.98 | 2.24 | 1.91 | 0.01 | -0.09 | -0.06 | 2.48 | 2.63 | 2.55 | -0.12 | 0.13 | -0.04 | 1.629 | 0.783 | 95.23 | 13.4 |
| 12.1 | 2.05 | 2.12 | 1.74 | 0.15 | 0.04 | -0.06 | 2.47 | 2.75 | 2.30 | 0.01 | 0.05 | 0.07 | 1.606 | 0.781 | 95.74 | 13.2 |
| 12.2 | 1.93 | 2.00 | 1.64 | 0.05 | -0.02 | -0.02 | 2.61 | 2.81 | 2.27 | -0.02 | 0.04 | -0.11 | 1.585 | 0.809 | 100.05 | 13.6 |
| 12.3 | 1.81 | 1.88 | 1.78 | 0.08 | -0.01 | -0.07 | 2.43 | 2.70 | 2.30 | -0.01 | 0.01 | -0.04 | 1.564 | 0.791 | 98.61 | 13.1 |
| 12.4 | 1.71 | 1.73 | 1.86 | 0.26 | 0.02 | -0.10 | 2.46 | 2.78 | 2.34 | 0.02 | 0.01 | -0.10 | 1.557 | 0.812 | 102.02 | 13.5 |
| 12.5 | 1.56 | 1.78 | 1.52 | -0.02 | -0.06 | 0.06 | 2.30 | 2.75 | 2.41 | 0.18 | 0.04 | -0.11 | 1.515 | 0.821 | 104.00 | 13.4 |
| 12.6 | 1.71 | 1.68 | 1.80 | -0.06 | -0.03 | -0.02 | 2.47 | 3.00 | 2.48 | 0.05 | 0.05 | 0.05 | 1.564 | 0.847 | 108.15 | 14.2 |
| 12.7 | 1.62 | 1.33 | 1.49 | 0.01 | -0.01 | -0.08 | 2.29 | 2.75 | 2.38 | 0.14 | -0.03 | 0.04 | 1.477 | 0.837 | 107.74 | 13.6 |
| 12.8 | 1.80 | 1.34 | 1.71 | -0.17 | 0.05 | -0.08 | 2.22 | 2.44 | 2.32 | 0.12 | -0.01 | -0.13 | 1.491 | 0.779 | 101.10 | 12.6 |
| 12.9 | 1.51 | 1.37 | 1.54 | -0.11 | -0.06 | -0.06 | 2.47 | 2.50 | 2.44 | -0.09 | 0.00 | 0.04 | 1.474 | 0.838 | 109.55 | 13.6 |
| 13.0 | 1.56 | 1.38 | 1.49 | 0.02 | 0.06 | -0.10 | 2.41 | 2.57 | 2.58 | -0.05 | -0.05 | -0.16 | 1.483 | 0.849 | 111.91 | 13.9 |
| 13.1 | 1.43 | 1.14 | 1.23 | -0.06 | 0.09 | 0.02 | 2.37 | 2.48 | 2.51 | 0.01 | 0.00 | -0.14 | 1.419 | 0.865 | 114.85 | 14.0 |
| 13.2 | 1.51 | 1.21 | 1.27 | 0.05 | 0.05 | -0.01 | 2.18 | 2.39 | 2.28 | -0.18 | 0.04 | 0.02 | 1.410 | 0.809 | 108.30 | 12.8 |
| 13.3 | 1.44 | 1.23 | 1.25 | 0.01 | 0.18 | 0.02 | 2.41 | 2.40 | 2.31 | -0.08 | -0.06 | -0.05 | 1.417 | 0.837 | 112.79 | 13.4 |
| 13.4 | 1.43 | 1.11 | 1.27 | 0.04 | 0.12 | 0.02 | 2.21 | 2.52 | 2.21 | 0.01 | 0.08 | -0.07 | 1.398 | 0.827 | 112.33 | 13.1 |
| 13.5 | 1.56 | 1.02 | 1.19 | 0.11 | 0.05 | 0.00 | 2.28 | 2.29 | 2.44 | -0.06 | 0.14 | -0.01 | 1.398 | 0.835 | 114.20 | 13.4 |
| 13.6 | 1.49 | 1.02 | 1.12 | 0.05 | -0.01 | -0.04 | 2.32 | 2.35 | 2.37 | 0.05 | 0.02 | 0.02 | 1.387 | 0.846 | 116.60 | 13.6 |
| 13.7 | 1.30 | 0.89 | 0.95 | 0.03 | 0.09 | -0.08 | 2.30 | 2.27 | 2.35 | 0.07 | 0.05 | -0.05 | 1.338 | 0.862 | 119.69 | 13.9 |
| 13.8 | 1.28 | 1.02 | 0.96 | 0.00 | 0.07 | -0.04 | 2.51 | 2.18 | 2.12 | -0.06 | 0.01 | -0.13 | 1.342 | 0.846 | 118.37 | 13.5 |
| 13.9 | 1.07 | 0.80 | 0.87 | 0.02 | 0.09 | 0.00 | 2.52 | 2.26 | 2.29 | 0.08 | 0.13 | -0.07 | 1.311 | 0.899 | 126.59 | 14.7 |
| 14.0 | 1.10 | 0.98 | 0.86 | -0.03 | 0.06 | -0.06 | 2.32 | 2.10 | 2.00 | -0.08 | 0.11 | -0.03 | 1.291 | 0.829 | 117.58 | 13.0 |
| 14.1 | 0.92 | 0.81 | 0.86 | 0.06 | 0.09 | 0.02 | 2.19 | 2.18 | 2.00 | -0.03 | 0.11 | -0.10 | 1.256 | 0.845 | 120.77 | 13.4 |
| 14.2 | 0.98 | 0.93 | 0.93 | 0.06 | -0.06 | -0.11 | 2.18 | 2.15 | 1.92 | 0.11 | 0.14 | -0.07 | 1.272 | 0.820 | 118.02 | 12.8 |
| 14.3 | 0.93 | 0.75 | 0.90 | -0.11 | -0.01 | 0.02 | 2.07 | 2.15 | 1.99 | 0.01 | 0.13 | -0.10 | 1.245 | 0.831 | 120.49 | 13.1 |
| 14.5 | 0.90 | 0.75 | 0.78 | -0.08 | 0.00 | -0.02 | 2.17 | 2.03 | 1.87 | -0.03 | 0.09 | -0.06 | 1.224 | 0.829 | 121.77 | 13.1 |
| 15.0 | 0.85 | 0.81 | 1.11 | -0.02 | -0.03 | 0.05 | 1.91 | 1.72 | 1.73 | -0.03 | 0.06 | -0.07 | 1.211 | 0.737 | 112.12 | 10.9 |
| 15.5 | 0.92 | 0.74 | 0.87 | 0.00 | -0.06 | -0.01 | 1.93 | 1.87 | 1.94 | -0.05 | 0.16 | -0.05 | 1.211 | 0.789 | 123.98 | 12.1 |
| 16.0 | 0.85 | 0.56 | 0.72 | 0.04 | -0.11 | 0.10 | 1.87 | 1.66 | 1.91 | -0.04 | 0.06 | -0.07 | 1.153 | 0.787 | 127.57 | 12.3 |
| 16.5 | 0.75 | 0.58 | 0.61 | -0.04 | -0.08 | 0.05 | 1.68 | 1.59 | 1.69 | -0.05 | 0.06 | 0.07 | 1.101 | 0.752 | 125.69 | 11.6 |
| 17.0 | 0.69 | 0.67 | 0.67 | 0.05 | -0.08 | 0.03 | 1.86 | 1.72 | 1.69 | -0.03 | -0.03 | -0.13 | 1.131 | 0.777 | 133.86 | 12.1 |
| 17.5 | 0.50 | 0.63 | 0.58 | 0.01 | 0.02 | 0.16 | 1.57 | 1.54 | 1.52 | -0.01 | 0.03 | -0.04 | 1.053 | 0.734 | 130.24 | 11.5 |
| 18.0 | 0.47 | 0.60 | 0.66 | 0.06 | -0.08 | 0.13 | 1.71 | 1.49 | 1.70 | -0.04 | 0.05 | 0.05 | 1.074 | 0.761 | 138.74 | 12.1 |
| 18.5 | 0.40 | 0.52 | 0.46 | 0.09 | -0.11 | 0.08 | 1.68 | 1.56 | 1.67 | -0.02 | 0.05 | 0.12 | 1.040 | 0.787 | 147.47 | 13.0 |
| 19.0 | 0.29 | 0.40 | 0.30 | 0.05 | -0.10 | 0.03 | 1.52 | 1.51 | 1.59 | 0.06 | -0.01 | 0.05 | 0.976 | 0.790 | 152.13 | 13.9 |
| 19.5 | 0.22 | 0.27 | 0.12 | -0.01 | 0.01 | -0.07 | 1.52 | 1.57 | 1.52 | 0.00 | -0.08 | 0.02 | 0.938 | 0.821 | 162.30 | 15.3 |
| 20.0 | 0.02 | 0.12 | 0.03 | 0.02 | -0.06 | 0.00 | 1.24 | 1.36 | 1.34 | 0.05 | -0.01 | 0.00 | 0.829 | 0.793 | 160.75 | 16.6 |
| 20.5 | 0.02 | 0.06 | 0.00 | -0.01 | -0.01 | 0.06 | 1.12 | 1.19 | 1.17 | 0.06 | -0.02 | 0.04 | 0.770 | 0.753 | 156.45 | 16.8 |
| 21.0 | 0.06 | 0.13 | 0.02 | 0.01 | -0.03 | 0.02 | 1.12 | 1.06 | 1.00 | 0.04 | 0.00 | 0.04 | 0.751 | 0.705 | 149.96 | 15.7 |
| 21.5 | 0.12 | 0.14 | 0.09 | 0.01 | -0.03 | -0.01 | 0.95 | 0.99 | 0.89 | 0.04 | -0.06 | 0.03 | 0.731 | 0.645 | 140.55 | 14.4 |
| 22.0 | 0.06 | 0.11 | 0.16 | -0.03 | -0.04 | -0.02 | 0.86 | 0.86 | 0.85 | 0.02 | -0.05 | 0.00 | 0.699 | 0.613 | 136.79 | 14.4 |
| 22.5 | 0.18 | 0.11 | 0.13 | -0.01 | 0.00 | 0.00 | 0.74 | 0.80 | 0.76 | 0.00 | -0.03 | -0.02 | 0.678 | 0.565 | 128.92 | 13.5 |
| 23.0 | 0.17 | 0.14 | 0.13 | -0.01 | -0.01 | -0.01 | 0.72 | 0.69 | 0.72 | 0.01 | -0.06 | 0.04 | 0.661 | 0.537 | 125.30 | 13.3 |
| 23.5 | 0.16 | 0.21 | 0.15 | -0.02 | 0.01 | 0.03 | 0.63 | 0.67 | 0.66 | 0.01 | 0.00 | -0.01 | 0.652 | 0.501 | 119.33 | 12.5 |
| 24.0 | 0.22 | 0.20 | 0.21 | -0.02 | 0.01 | 0.00 | 0.60 | 0.60 | 0.60 | 0.00 | -0.01 | 0.04 | 0.650 | 0.462 | 112.34 | 11.4 |
| 24.5 | 0.22 | 0.20 | 0.21 | -0.01 | 0.02 | 0.00 | 0.59 | 0.58 | 0.52 | 0.00 | -0.02 | 0.01 | 0.637 | 0.441 | 109.40 | 11.3 |
| 25.0 | 0.28 | 0.24 | 0.25 | 0.01 | -0.01 | -0.01 | 0.54 | 0.54 | 0.49 | 0.00 | -0.01 | 0.03 | 0.647 | 0.405 | 102.53 | 10.0 |

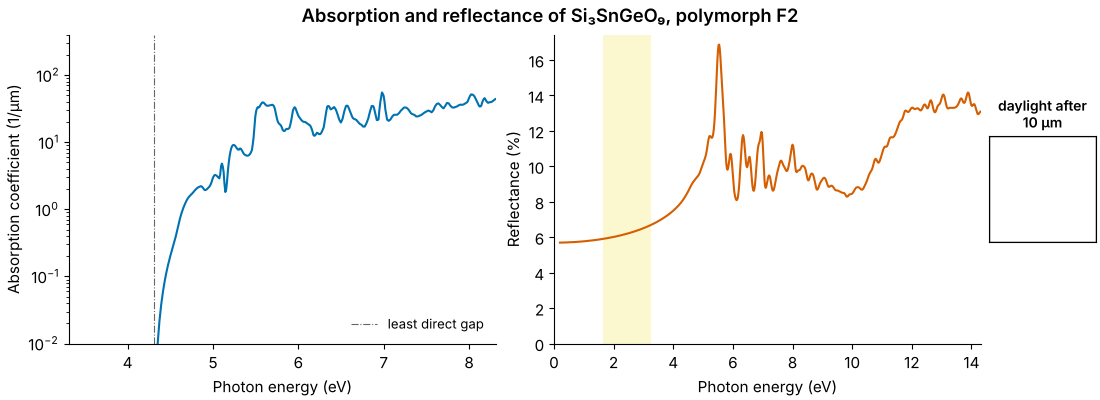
Ordering F2-123 (P1). The absorption coefficient of the mean permittivity (left), and the reflectance face on as a mean over polarisations, smoothed by 0.05 eV (middle), moved up by 0.75 eV to HSE06's gap. Yellow marks the visible range. The square is the colour of daylight after 10 µm of the crystal, with no loss to reflection.

Daylight that has passed 10 µm of the crystal has the CIELAB coordinates L* 100, a* 0, b* 0, which is colourless. With no shift it has L* 100, a* 0, b* 0, which is colourless. Daylight and the eye are the CIE's standards, D65 and the observer of 1931. Excitons, which are left out, absorb below the gap, and so could colour it.

These are the most prominent peaks of the mean ε₂ between bands below 14 eV, after smoothing by 0.1 eV. The shares are those of the transitions within 0.25 eV of each, by the shells on which they start and end.

| Energy (eV) | ε₂ | Largest shares |
| --- | --- | --- |
| 5.60 | 2.09 | O p → Sn p 22%, O p → O p 12% and Sn s → Sn p 11% |
| 6.44 | 1.50 | O p → Sn p 23%, O p → O p 15% and Sn s → Sn p 9% |
| 6.96 | 1.53 | O p → Sn p 26%, O p → O p 18% and O p → O s 9% |
| 8.02 | 1.77 | O p → Sn p 28%, O p → O p 20% and O p → O s 11% |
| 12.06 | 2.52 | O p → O p 29%, O p → Si p 13% and O p → Ge p 10% |

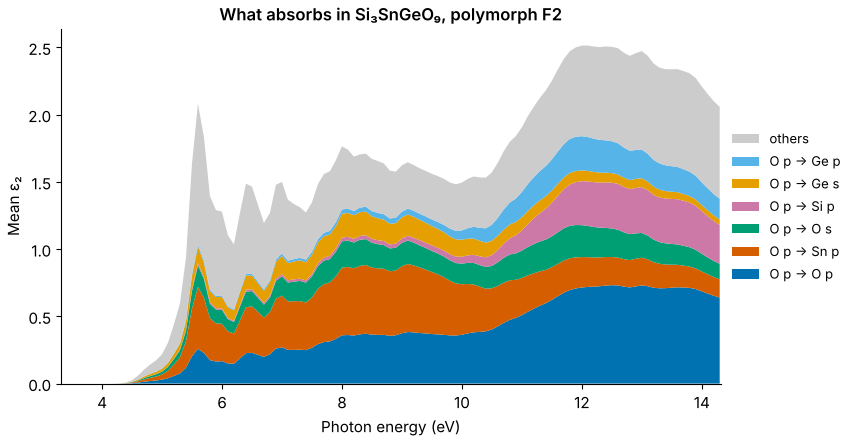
Ordering F2-123 (P1). The mean ε₂, moved up by 0.75 eV to HSE06's gap, smoothed by 0.1 eV and split by the shells on which its transitions start and end. The shares are those at the coarser mesh's points, by the states' weights in the atoms' spheres.

#### Energy loss and films

A fast electron loses energy in proportion to −Im(1/ε), which peaks at a plasmon, where ε₁ passes through zero. A peak at which ε₁ stays far from zero comes from transitions between bands, and the main plasmon can lie above the range shown. Local fields, which are left out, move such peaks, and transitions above 30 eV count here only by their static part. The curve is highest near the end of its range, and isn't reliable there, since local fields can damp such a rise strongly and the calculated bands are running out.

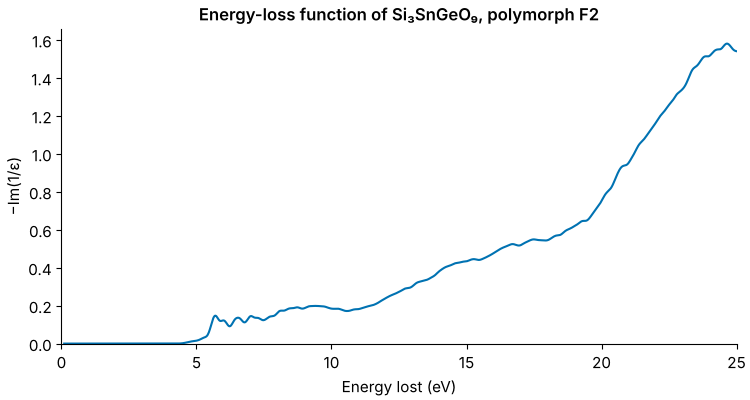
Ordering F2-123 (P1). The loss function of the mean permittivity, as fast electrons would see it at small angles, moved up by 0.75 eV to HSE06's gap, smoothed by 0.1 eV.

A free-standing film of thickness d passes the share |(1 − r²) e^(iδ) / (1 − r² e^(2iδ))|² of the light, with r = (√ε − 1)/(√ε + 1) and δ = 2π √ε d/λ. The table gives it in %, for the mean permittivity.

| Wavelength (nm) | 50 nm | 200 nm | 1000 nm |
| --- | --- | --- | --- |
| 193 | 17.4 | 0.1 | 0.0 |
| 248 | 72.5 | 47.8 | 4.1 |
| 355 | 75.9 | 98.5 | 79.7 |
| 405 | 78.1 | 81.7 | 81.5 |
| 486 | 81.9 | 80.6 | 95.0 |
| 589 | 86.0 | 96.3 | 80.5 |
| 656 | 88.0 | 100.0 | 99.9 |
| 1064 | 94.7 | 81.4 | 98.7 |
| 1550 | 97.4 | 80.5 | 97.4 |
| 2500 | 99.0 | 88.0 | 85.5 |

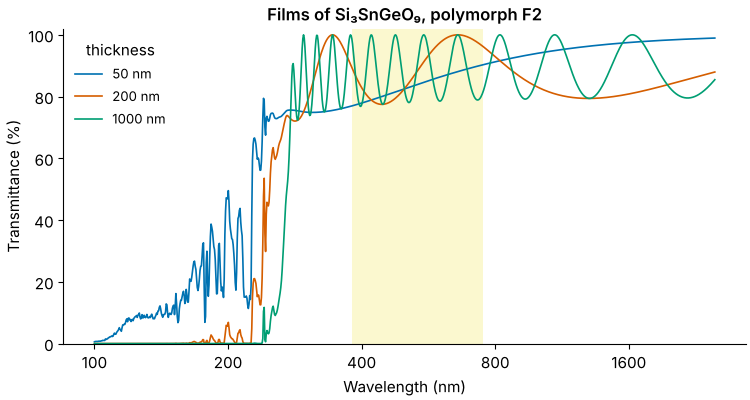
Ordering F2-123 (P1). The transmittance of free-standing films of fine grains, with their interference fringes, moved up by 0.75 eV to HSE06's gap. Yellow marks the visible range.

#### Refractive index

Under the gap the principal indices are the roots of the tensor's eigenvalues, and the birefringence is the greatest less the least. The lattice's part, which lowers the index in the infrared, is left out.

| Wavelength (nm) | Least | Middle | Greatest | Mean | Birefringence |
| --- | --- | --- | --- | --- | --- |
| 355 | 1.684 | 1.715 | 1.737 | 1.712 | 0.053 |
| 405 | 1.663 | 1.690 | 1.710 | 1.688 | 0.047 |
| 486 | 1.645 | 1.667 | 1.687 | 1.666 | 0.042 |
| 589 | 1.633 | 1.653 | 1.672 | 1.653 | 0.040 |
| 656 | 1.628 | 1.647 | 1.666 | 1.647 | 0.039 |
| 1064 | 1.616 | 1.634 | 1.652 | 1.634 | 0.036 |
| 1550 | 1.613 | 1.629 | 1.648 | 1.630 | 0.035 |
| 2500 | 1.611 | 1.627 | 1.646 | 1.628 | 0.035 |
| 5000 | 1.610 | 1.626 | 1.645 | 1.627 | 0.035 |

The Abbe number is (n₅₈₉ − 1)/(n₄₈₆ − n₆₅₆) = 0.6526/0.01921 = 34. Infrared phonons and excitons, which are missing, would both lower it.

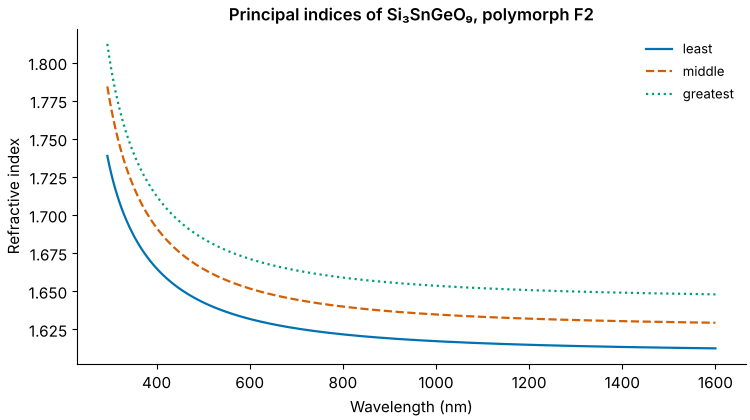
Ordering F2-123 (P1). The three principal refractive indices where the crystal doesn't absorb by direct transitions, moved up by 0.75 eV to HSE06's gap. The lattice's part is left out.

Up to 3.23 eV the mean permittivity fits Sellmeier's form n² = 1.8043 + 0.8419 λ²/(λ² − 0.03184), with λ in µm, and misses by 1.0e-04 as a root mean square. From it come the group index, n − λ dn/dλ, and the dispersion of the group velocity, λ³/(2πc²) d²n/dλ². The lattice's part, which turns the dispersion negative in the infrared, is left out.

| Wavelength (nm) | Index | Group index | Dispersion (fs²/mm) |
| --- | --- | --- | --- |
| 405 | 1.688 | 1.837 | 414 |
| 486 | 1.667 | 1.758 | 279 |
| 589 | 1.653 | 1.709 | 199 |
| 656 | 1.647 | 1.691 | 169 |
| 1064 | 1.634 | 1.650 | 90 |
| 1550 | 1.630 | 1.637 | 59 |
| 2500 | 1.628 | 1.631 | 36 |

#### Excitons

The gap is indirect, so this is the exciton between the two band edges, and not the one that light makes directly. The band structure's run gave the edges' curvatures along x, y and z, as inverse masses in units of the free electron's: 0.299, 0.383, 0.016 for holes and 1.249, 1.512, 1.165 for electrons. Their means are 0.233 and 1.309, so the reduced mass is μ = 1/(0.233 + 1.309) = 0.649. With the electronic permittivity ε = 2.65, the hydrogen model binds an exciton by 13.606 eV × μ/ε² = 1261 meV, at a radius of 0.529 Å × ε/μ = 2.2 Å. That radius is under 8 Å, the least at which the model is trusted here, so the number only says that the exciton is tightly bound.

#### Error bars

Each value was found again from the coarser mesh's spectrum, and with the gap raised by its own error bar. Its error bar is the root of the sum of the two changes' squares. That covers the sampling of the Brillouin zone alone, and not along a₃, where both meshes have the same count. The last column has each value with r²SCAN+rVV10's own gap, and so shows how much it hangs on the functional. Neither covers excitons, local fields or the lattice's motion.

|  | Finer mesh | Coarser mesh | Gap raised by its error bar | ± | With no shift |
| --- | --- | --- | --- | --- | --- |
| Mean electronic permittivity after the shift | 2.646 | 2.644 | 2.636 | 0.010 | 2.773 |
| Least principal permittivity | 2.591 | 2.588 | 2.581 | 0.010 | 2.709 |
| Greatest principal permittivity | 2.704 | 2.703 | 2.693 | 0.011 | 2.839 |
| Mean index at 589 nm | 1.6526 | 1.6518 | 1.6488 | 0.0039 | 1.7012 |
| Birefringence at 589 nm without local fields | 0.0396 | 0.0401 | 0.0391 | 0.0007 | 0.0466 |
| Abbe number | 34.0 | 34.0 | 34.8 | 0.8 | 25.1 |
| Energy at which absorption first reaches 1 per µm (eV) | 4.646 | 4.691 | 4.710 | 0.078 | 3.924 |
| Absorption 0.5 eV above the least direct gap (1/µm) | 2.07 | 2.12 | 2.10 | 0.07 | 1.73 |
| Absorption 1 eV above the least direct gap (1/µm) | 7.98 | 3.78 | 7.98 | 4.20 | 6.66 |
| Reflectance at 589 nm (%) | 6.05 | 6.04 | 6.00 | 0.05 | 6.74 |

The error bar of HSE06's gaps is the 0.0656 eV between its two meshes, and covers the mesh alone.

### Ordering F2-205 (P1)

#### Set-up

The cell has 56 atoms, and these vectors in Å, which fix the axes x, y and z and all fractional coordinates: a₁ = (9.4710, 0.0317, -0.0671); a₂ = (4.6909, 8.4915, -0.0197); a₃ = (3.8579, -1.6931, 10.2090). The ground state is that of r²SCAN+rVV10 in VASP, at 600 eV on a 2×2×2 mesh, with 376 valence electrons.

```
       N       E                     dE             d eps       ncg     rms          rms(c)
DAV:   1    -0.603533420689E+03   -0.60353E+03   -0.11084E+01  7288   0.290E+01    0.788E+00
DAV:   2    -0.603600206062E+03   -0.66785E-01   -0.13569E+00  7672   0.816E+00    0.657E+00
DAV:   3    -0.603615026486E+03   -0.14820E-01   -0.50996E-01  7680   0.645E+00    0.124E+00
DAV:   4    -0.603604158045E+03    0.10868E-01   -0.86322E-02  7680   0.305E+00    0.609E-01
DAV:   5    -0.603604102391E+03    0.55654E-04   -0.18443E-02  7680   0.105E+00    0.387E-01
DAV:   6    -0.603604379329E+03   -0.27694E-03   -0.27143E-03  7680   0.408E-01    0.182E-01
DAV:   7    -0.603604232811E+03    0.14652E-03   -0.10458E-03  6888   0.306E-01    0.547E-02
DAV:   8    -0.603604271156E+03   -0.38344E-04   -0.29203E-04  5400   0.149E-01    0.485E-02
DAV:   9    -0.603604256547E+03    0.14608E-04   -0.56458E-05  3656   0.706E-02
   1 F= -.60360426E+03 E0= -.60360426E+03  d E =-.834504E-17
```

Its density was then held while many empty bands were found on other meshes. ε₂ is the sum of the squared dipoles of all the vertical transitions at each energy, integrated by tetrahedra, and ε₁ follows from it by the Kramers–Kronig relation. This treats electrons and holes as independent, so it has no excitons, no local fields and no transitions that need a phonon. These are the optical run's main settings.

```
ENCUT = 600
NBANDS = 422
ISMEAR = -5
SIGMA = 0.03
METAGGA = R2SCAN
LUSE_VDW = True
BPARAM = 11.95
CPARAM = 0.0093
ICHARG = 11
LOPTICS = True
OMEGAMAX = 120
NEDOS = 12001
CSHIFT = 1e-06
```

#### Convergence

On the 2×2×2 mesh VASP's real part begins with the static tensor:

```
  frequency dependent      REAL DIELECTRIC FUNCTION (independent particle, no local field effects) density-density
     E(ev)        X           Y           Z          XY          YZ          ZX
    0.000000    2.793103    2.742006    2.800830   -0.000044   -0.040495    0.038965
```

On the 3×3×2 mesh VASP's real part begins with the static tensor:

```
  frequency dependent      REAL DIELECTRIC FUNCTION (independent particle, no local field effects) density-density
     E(ev)        X           Y           Z          XY          YZ          ZX
    0.000000    2.796254    2.744711    2.802607    0.000559   -0.040418    0.038711
```

| Mesh | Distinct points | Bands | Complete to (eV) | Least direct gap (eV) | ε₁(0) along x | Along y | Along z | Mean |
| --- | --- | --- | --- | --- | --- | --- | --- | --- |
| 2×2×2 | 8 | 432 | 25.01 | 3.591 | 2.793 | 2.742 | 2.801 | 2.779 |
| 3×3×2 | 10 | 432 | 24.94 | 3.591 | 2.796 | 2.745 | 2.803 | 2.781 |

A run is complete up to its top band's lowest level, measured from the valence top. VASP rounds the number of bands up to suit its processors, so two meshes can have unlike numbers. The finer mesh is the one used from here on. As a check, the static limit was also summed directly from the dipoles at the mesh's points, as ε = 1 + (8π e²/V) Σ w r²/ΔE, where r² is the squared dipole as a mean over x, y and z, with e² = 14.400 eV Å, V = 821.93 Å³ and w each point's weight with its spins. That gives 2.780, against 2.781 from VASP. Up to 22 eV, where both runs are complete, this sum is 2.683 on the coarser mesh and 2.683 on the finer. The table shows how this sum and the oscillator strengths build up with the transitions' energy.

| Up to (eV) | ε₁(0) so far | Electrons' worth of strength |
| --- | --- | --- |
| 4 | 1.000 | 0.00 |
| 5 | 1.084 | 1.15 |
| 6 | 1.242 | 3.97 |
| 7 | 1.396 | 7.80 |
| 8 | 1.538 | 12.58 |
| 9 | 1.658 | 17.71 |
| 10 | 1.760 | 23.21 |
| 11 | 1.889 | 31.68 |
| 12 | 2.031 | 42.89 |
| 14 | 2.251 | 64.87 |
| 16 | 2.412 | 86.36 |
| 18 | 2.533 | 107.19 |
| 20 | 2.628 | 127.35 |
| 22 | 2.683 | 141.68 |
| 24 | 2.717 | 152.41 |
| 26 | 2.742 | 161.64 |
| 28 | 2.758 | 168.48 |
| 30 | 2.764 | 171.59 |
| all | 2.780 | 184.90 |

A complete set of bands would give about the cell's 376 electrons, so 191 are missing, all in transitions above 24.94 eV. One electron's strength at the energy ΔE adds (4π e² ħ²/mV)/ΔE² = 1.68 eV²/ΔE² to the static permittivity. So the permittivity here is too low, by at most 191 × 1.68/24.94² = 0.52, and by less as far as those transitions lie higher.

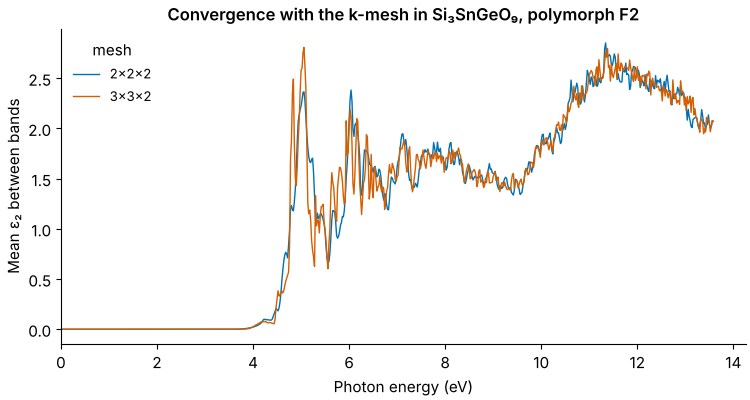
Ordering F2-205 (P1). The mean ε₂ of transitions between bands on each k-mesh, as calculated, with no shift and no further smoothing.

#### The gap

The band edges were sought on the finer mesh and in a further run at the held density, at Γ and at the band edges' own points. These are VASP's levels in eV round the gap, where the edges and the least direct gap lie.

```
 k-point     2 :       0.3333    0.0000    0.0000
  band No.  band energies     occupation
    187       1.6984      2.00000
    188       2.0157      2.00000
    189       6.0519      0.00000
    190       6.4723      0.00000
 k-point     1 :       0.0000    0.0000    0.5000
  band No.  band energies     occupation
    187       1.7750      2.00000
    188       1.9416      2.00000
    189       5.5324      0.00000
    190       6.3873      0.00000
```

So r²SCAN+rVV10 has the valence top at (0.333, 0, 0) and the conduction bottom at (0, 0, 0.5), and its gap is 5.5324 − 2.0157 = 3.517 eV. The least direct gap is 3.591 eV, at (0, 0, 0.5).

A semilocal functional tends to make gaps too narrow, so the levels were calculated again in the hybrid HSE06. A gap needs fewer k-points than a spectrum does. It was run at 500 eV on a 2×2×2 mesh, with the band edges' own points added at no weight where the mesh lacks them. r²SCAN was run first with the same settings and no rVV10, to give the starting orbitals and a gap to compare with.

```
 k-point     2 :       0.5000    0.0000    0.0000
  band No.  band energies     occupation
    187       1.6987      2.00000
    188       2.0564      2.00000
    189       6.3030      0.00000
    190       6.4854      0.00000
 k-point     5 :       0.0000    0.0000    0.5000
  band No.  band energies     occupation
    187       1.7946      2.00000
    188       1.9640      2.00000
    189       5.6016      0.00000
    190       6.4592      0.00000
```

Its gap is 5.6016 − 2.0564 = 3.545 eV, and its least direct gap among these few points 3.638 eV. The hybrid then took these settings and cycles.

```
ENCUT = 500
NBANDS = 208
GGA = PE
LHFCALC = True
HFSCREEN = 0.20787
PRECFOCK = Fast
```

```
       N       E                     dE             d eps       ncg     rms          rms(c)
DAV:   1    -0.503786024460E+03   -0.50379E+03   -0.66239E+00  7224   0.226E+01    0.561E+00
DAV:   2    -0.503942007079E+03   -0.15598E+00   -0.13170E+00  7768   0.619E+00    0.385E+00
DAV:   3    -0.503945759960E+03   -0.37529E-02   -0.10032E-01  8320   0.207E+00    0.313E+00
DAV:   4    -0.503945609011E+03    0.15095E-03   -0.22260E-02  7200   0.871E-01    0.241E+00
DAV:   5    -0.503945609361E+03   -0.34938E-06   -0.29688E-03  3280   0.454E-01    0.184E+00
DAV:   6    -0.503945437073E+03    0.17229E-03   -0.15947E-03  2880   0.605E-01    0.139E+00
DAV:   7    -0.503945374879E+03    0.62194E-04   -0.17587E-03  2680   0.449E-01
   1 F= -.50394537E+03 E0= -.50394537E+03  d E =-.957077E-27
```

These are its levels at every point that was run.

```
 k-point     1 :       0.0000    0.0000    0.0000
  band No.  band energies     occupation
    187       1.3637      2.00000
    188       1.5552      2.00000
    189       6.2903      0.00000
    190       6.7753      0.00000
 k-point     2 :       0.5000    0.0000    0.0000
  band No.  band energies     occupation
    187       1.2647      2.00000
    188       1.6500      2.00000
    189       6.6433      0.00000
    190       6.8516      0.00000
 k-point     3 :       0.0000    0.5000    0.0000
  band No.  band energies     occupation
    187       1.4328      2.00000
    188       1.4582      2.00000
    189       6.7739      0.00000
    190       6.8682      0.00000
 k-point     4 :       0.5000    0.5000    0.0000
  band No.  band energies     occupation
    187       1.4505      2.00000
    188       1.5015      2.00000
    189       6.4915      0.00000
    190       6.7379      0.00000
 k-point     5 :       0.0000    0.0000    0.5000
  band No.  band energies     occupation
    187       1.3757      2.00000
    188       1.5501      2.00000
    189       5.9273      0.00000
    190       6.7394      0.00000
 k-point     6 :       0.5000    0.0000    0.5000
  band No.  band energies     occupation
    187       1.2773      2.00000
    188       1.6474      2.00000
    189       6.5747      0.00000
    190       6.8400      0.00000
 k-point     7 :       0.0000    0.5000    0.5000
  band No.  band energies     occupation
    187       1.4361      2.00000
    188       1.4618      2.00000
    189       6.6374      0.00000
    190       6.7155      0.00000
 k-point     8 :       0.5000    0.5000    0.5000
  band No.  band energies     occupation
    187       1.4494      2.00000
    188       1.5024      2.00000
    189       6.5521      0.00000
    190       6.8088      0.00000
 k-point     9 :       0.3333    0.0000    0.0000
  band No.  band energies     occupation
    187       1.2921      2.00000
    188       1.6278      2.00000
    189       6.4587      0.00000
    190       6.8183      0.00000
 k-point    10 :       0.0000    0.0000    0.3333
  band No.  band energies     occupation
    187       1.3728      2.00000
    188       1.5514      2.00000
    189       5.9945      0.00000
    190       6.7503      0.00000
```

The valence top lies at (0.5, 0, 0) and the conduction bottom at (0, 0, 0.5), so the gap is 5.9273 − 1.6500 = 4.277 eV. Among these points the least direct gap is 4.377 eV, at (0, 0, 0.5). At the same settings the hybrid thus changes the gap by +0.732 eV. Those settings, with no rVV10, a lower cutoff and fewer points, take the gap from r²SCAN+rVV10's 3.517 to 3.545 eV, which no error bar here covers. Against the gap of the spectrum's own bands, HSE06's lies 4.2773 − 3.5167 = 0.7606 eV higher. Moving all their empty levels up by that puts their least direct gap at 3.591 + 0.761 = 4.35 eV.

For an error bar both were run again on a 2×1×1 mesh. First r²SCAN, then HSE06:

```
 k-point     2 :       0.5000    0.0000    0.0000
  band No.  band energies     occupation
    187       1.6977      2.00000
    188       2.0556      2.00000
    189       6.3036      0.00000
    190       6.4856      0.00000
 k-point     4 :       0.0000    0.0000    0.3333
  band No.  band energies     occupation
    187       1.7905      2.00000
    188       1.9647      2.00000
    189       5.6661      0.00000
    190       6.4716      0.00000
```

```
 k-point     2 :       0.5000    0.0000    0.0000
  band No.  band energies     occupation
    187       1.2631      2.00000
    188       1.6413      2.00000
    189       6.6457      0.00000
    190       6.8534      0.00000
 k-point     4 :       0.0000    0.0000    0.3333
  band No.  band energies     occupation
    187       1.3698      2.00000
    188       1.5415      2.00000
    189       5.9941      0.00000
    190       6.7521      0.00000
```

Here the gaps are 5.6661 − 2.0556 = 3.611 eV and 5.9941 − 1.6413 = 4.353 eV, so the hybrid's change is +0.742 eV. HSE06's gaps on the two meshes differ by |4.2773 − 4.3528| = 0.0755 eV.

Heavy atoms' orbitals make up part of the band edges, so r²SCAN was also run with spinors and spin–orbit coupling, self-consistently on a 2×2×1 mesh with the band edges' own points added. These are the edges without the coupling, and then with it, where each level holds one electron.

```
 k-point     2 :       0.5000    0.0000    0.0000
  band No.  band energies     occupation
    187       1.6985      2.00000
    188       2.0563      2.00000
    189       6.3029      0.00000
    190       6.4850      0.00000
 k-point     6 :       0.0000    0.0000    0.3333
  band No.  band energies     occupation
    187       1.7912      2.00000
    188       1.9654      2.00000
    189       5.6654      0.00000
    190       6.4721      0.00000
```

```
 k-point     2 :       0.5000    0.0000    0.0000
  band No.  band energies     occupation
    373       1.6957      1.00000
    374       1.6957      1.00000
    375       2.0535      1.00000
    376       2.0535      1.00000
    377       6.2837      0.00000
    378       6.2837      0.00000
    379       6.4744      0.00000
    380       6.4744      0.00000
 k-point     6 :       0.0000    0.0000    0.3333
  band No.  band energies     occupation
    373       1.7884      1.00000
    374       1.7886      1.00000
    375       1.9625      1.00000
    376       1.9626      1.00000
    377       5.6561      0.00000
    378       5.6594      0.00000
    379       6.4474      0.00000
    380       6.4496      0.00000
```

The gap goes from 5.6654 − 2.0563 = 3.609 eV to 5.6561 − 2.0535 = 3.603 eV, a change of -0.007 eV. Added to HSE06's gap, that gives 4.27 eV. The spectrum below leaves the coupling out.

#### Which transitions are allowed

A transition's oscillator strength along an axis is f = ΔE |r|² / (ħ²/2m), with r the dipole between its two states, read from VASP's file WAVEDER. It is added up over degenerate levels, for one spin. ħ²/2m is 3.810 eV Å². Here and below, physical constants are CODATA's. V1 is the highest filled band and C1 the lowest empty one. Here a transition counts as allowed if f reaches 0.05 along some axis, as forbidden if it stays under 0.001, and as weak in between. These are the lowest at the points of the further run, among those from at most the 11 highest filled bands to at most the 7 lowest empty ones, with r²SCAN+rVV10's own energies.

At (0, 0, 0.5):

| ΔE (eV) | From | To | r² along x, y, z (Å²) | f along x | f along y | f along z | Kind |
| --- | --- | --- | --- | --- | --- | --- | --- |
| 3.591 | V1 (O p 54%, Sn s 26% and Sn p 17%) | C1 (O s 29%, Sn p 25%, Ge s 20% and O p 18%) | 0.0001, 0.0035, 0.0001 | 0.0001 | 0.0033 | 0.0001 | weak |
| 3.757 | V2 (O p 51%, Sn s 27% and Sn p 17%) | C1 (O s 29%, Sn p 25%, Ge s 20% and O p 18%) | 0.0003, 0.0001, 0.0000 | 0.0003 | 0.0001 | 0.0000 | forbidden |
| 4.009 | V3 (O p 52%, Sn s 28% and Sn p 14%) | C1 (O s 29%, Sn p 25%, Ge s 20% and O p 18%) | 0.0130, 0.0119, 0.0032 | 0.0137 | 0.0126 | 0.0034 | weak |
| 4.446 | V1 (O p 54%, Sn s 26% and Sn p 17%) | C2 (Sn p 51%, O p 21% and O s 13%) | 0.0000, 0.0054, 0.0001 | 0.0001 | 0.0063 | 0.0001 | weak |
| 4.491 | V4 (O p 58%, Sn s 23% and Sn p 10%) | C1 (O s 29%, Sn p 25%, Ge s 20% and O p 18%) | 0.0046, 0.0001, 0.9311 | 0.0055 | 0.0001 | 1.0974 | allowed |
| 4.603 | V1 (O p 54%, Sn s 26% and Sn p 17%) | C3 (Sn p 45%, O p 24% and O s 13%) | 0.0042, 0.0009, 0.0002 | 0.0051 | 0.0010 | 0.0003 | weak |
| 4.612 | V2 (O p 51%, Sn s 27% and Sn p 17%) | C2 (Sn p 51%, O p 21% and O s 13%) | 0.0051, 0.0032, 0.0103 | 0.0061 | 0.0038 | 0.0125 | weak |
| 4.770 | V2 (O p 51%, Sn s 27% and Sn p 17%) | C3 (Sn p 45%, O p 24% and O s 13%) | 0.7718, 0.1485, 0.0509 | 0.9663 | 0.1859 | 0.0637 | allowed |
| 4.864 | V3 (O p 52%, Sn s 28% and Sn p 14%) | C2 (Sn p 51%, O p 21% and O s 13%) | 0.4106, 0.2478, 0.0465 | 0.5242 | 0.3164 | 0.0594 | allowed |
| 5.000 | V5 (O p 97%) | C1 (O s 29%, Sn p 25%, Ge s 20% and O p 18%) | 0.0014, 0.0013, 0.0005 | 0.0018 | 0.0017 | 0.0007 | weak |
| 5.021 | V3 (O p 52%, Sn s 28% and Sn p 14%) | C3 (Sn p 45%, O p 24% and O s 13%) | 0.0027, 0.0120, 0.0030 | 0.0035 | 0.0158 | 0.0039 | weak |
| 5.029 | V6 (O p 97%) | C1 (O s 29%, Sn p 25%, Ge s 20% and O p 18%) | 0.0264, 0.0035, 0.0256 | 0.0348 | 0.0046 | 0.0338 | weak |

At (0.333, 0, 0):

| ΔE (eV) | From | To | r² along x, y, z (Å²) | f along x | f along y | f along z | Kind |
| --- | --- | --- | --- | --- | --- | --- | --- |
| 4.036 | V1 (O p 53%, Sn s 27% and Sn p 17%) | C1 (O p 27%, Sn p 24%, O s 21% and Ge s 21%) | 0.0075, 0.0059, 0.0003 | 0.0080 | 0.0062 | 0.0004 | weak |
| 4.354 | V2 (O p 53%, Sn s 25% and Sn p 17%) | C1 (O p 27%, Sn p 24%, O s 21% and Ge s 21%) | 0.0004, 0.0011, 0.0251 | 0.0004 | 0.0012 | 0.0287 | weak |
| 4.457 | V1 (O p 53%, Sn s 27% and Sn p 17%) | C2 (Sn p 54%, O p 18% and O s 14%) | 0.1117, 0.0060, 0.0001 | 0.1307 | 0.0070 | 0.0002 | allowed |
| 4.556 | V3 (O p 54%, Sn s 26% and Sn p 14%) | C1 (O p 27%, Sn p 24%, O s 21% and Ge s 21%) | 0.0173, 0.0237, 0.0093 | 0.0207 | 0.0284 | 0.0112 | weak |
| 4.594 | V1 (O p 53%, Sn s 27% and Sn p 17%) | C3 (Sn p 38%, O p 26%, O s 14% and Ge s 13%) | 0.0027, 0.0141, 0.0005 | 0.0033 | 0.0170 | 0.0006 | weak |
| 4.774 | V2 (O p 53%, Sn s 25% and Sn p 17%) | C2 (Sn p 54%, O p 18% and O s 14%) | 0.0015, 0.0009, 0.0037 | 0.0019 | 0.0012 | 0.0047 | weak |
| 4.841 | V1 (O p 53%, Sn s 27% and Sn p 17%) | C4 (Sn p 38%, O p 26%, O s 14% and Ge s 12%) | 0.0071, 0.0054, 0.0000 | 0.0091 | 0.0068 | 0.0000 | weak |
| 4.911 | V2 (O p 53%, Sn s 25% and Sn p 17%) | C3 (Sn p 38%, O p 26%, O s 14% and Ge s 13%) | 0.0744, 0.0125, 0.0681 | 0.0959 | 0.0161 | 0.0877 | allowed |
| 4.968 | V1 (O p 53%, Sn s 27% and Sn p 17%) | C5 (O p 30%, Sn p 28%, Ge s 15% and O s 14%) | 0.1919, 0.0257, 0.0003 | 0.2502 | 0.0335 | 0.0004 | allowed |
| 4.977 | V3 (O p 54%, Sn s 26% and Sn p 14%) | C2 (Sn p 54%, O p 18% and O s 14%) | 0.1946, 0.2840, 0.0719 | 0.2541 | 0.3710 | 0.0939 | allowed |
| 5.006 | V4 (O p 54%, Sn s 26% and Sn p 11%) | C1 (O p 27%, Sn p 24%, O s 21% and Ge s 21%) | 0.0500, 0.0025, 0.3807 | 0.0657 | 0.0032 | 0.5002 | allowed |
| 5.109 | V1 (O p 53%, Sn s 27% and Sn p 17%) | C6 (Sn p 39%, O p 25%, O s 11% and Ge s 11%) | 0.3807, 0.0034, 0.0069 | 0.5105 | 0.0046 | 0.0092 | allowed |

At (0, 0, 0.333):

| ΔE (eV) | From | To | r² along x, y, z (Å²) | f along x | f along y | f along z | Kind |
| --- | --- | --- | --- | --- | --- | --- | --- |
| 3.655 | V1 (O p 54%, Sn s 26% and Sn p 17%) | C1 (O s 28%, Sn p 24%, O p 20% and Ge s 20%) | 0.0001, 0.0034, 0.0001 | 0.0001 | 0.0033 | 0.0001 | weak |
| 3.826 | V2 (O p 50%, Sn s 28% and Sn p 17%) | C1 (O s 28%, Sn p 24%, O p 20% and Ge s 20%) | 0.0002, 0.0003, 0.0001 | 0.0002 | 0.0003 | 0.0001 | forbidden |
| 4.073 | V3 (O p 52%, Sn s 28% and Sn p 14%) | C1 (O s 28%, Sn p 24%, O p 20% and Ge s 20%) | 0.0132, 0.0127, 0.0034 | 0.0141 | 0.0136 | 0.0036 | weak |
| 4.457 | V1 (O p 54%, Sn s 26% and Sn p 17%) | C2 (Sn p 52%, O p 21% and O s 13%) | 0.0001, 0.0048, 0.0000 | 0.0001 | 0.0056 | 0.0000 | weak |
| 4.586 | V4 (O p 58%, Sn s 23% and Sn p 10%) | C1 (O s 28%, Sn p 24%, O p 20% and Ge s 20%) | 0.0046, 0.0001, 0.7717 | 0.0056 | 0.0001 | 0.9289 | allowed |
| 4.609 | V1 (O p 54%, Sn s 26% and Sn p 17%) | C3 (Sn p 45%, O p 24% and O s 12%) | 0.0038, 0.0013, 0.0002 | 0.0046 | 0.0016 | 0.0002 | weak |
| 4.628 | V2 (O p 50%, Sn s 28% and Sn p 17%) | C2 (Sn p 52%, O p 21% and O s 13%) | 0.0053, 0.0031, 0.0089 | 0.0065 | 0.0037 | 0.0108 | weak |
| 4.780 | V2 (O p 50%, Sn s 28% and Sn p 17%) | C3 (Sn p 45%, O p 24% and O s 12%) | 0.7589, 0.1449, 0.0461 | 0.9522 | 0.1818 | 0.0578 | allowed |
| 4.875 | V3 (O p 52%, Sn s 28% and Sn p 14%) | C2 (Sn p 52%, O p 21% and O s 13%) | 0.4008, 0.2485, 0.0481 | 0.5128 | 0.3179 | 0.0616 | allowed |
| 4.953 | V1 (O p 54%, Sn s 26% and Sn p 17%) | C4 (Sn p 39%, O p 26%, Ge s 16% and O s 12%) | 0.0006, 0.0208, 0.0005 | 0.0008 | 0.0271 | 0.0006 | weak |
| 5.027 | V3 (O p 52%, Sn s 28% and Sn p 14%) | C3 (Sn p 45%, O p 24% and O s 12%) | 0.0043, 0.0114, 0.0033 | 0.0057 | 0.0151 | 0.0044 | weak |
| 5.055 | V5 (O p 97%) | C1 (O s 28%, Sn p 24%, O p 20% and Ge s 20%) | 0.0022, 0.0009, 0.0013 | 0.0029 | 0.0012 | 0.0018 | weak |

At Γ:

| ΔE (eV) | From | To | r² along x, y, z (Å²) | f along x | f along y | f along z | Kind |
| --- | --- | --- | --- | --- | --- | --- | --- |
| 3.931 | V1 (O p 54%, Sn s 26% and Sn p 17%) | C1 (O p 27%, O s 23%, Ge s 23% and Sn p 21%) | 0.0000, 0.0037, 0.0004 | 0.0000 | 0.0038 | 0.0004 | weak |
| 4.116 | V2 (O p 50%, Sn s 28% and Sn p 17%) | C1 (O p 27%, O s 23%, Ge s 23% and Sn p 21%) | 0.0003, 0.0001, 0.0017 | 0.0003 | 0.0001 | 0.0018 | weak |
| 4.348 | V3 (O p 52%, Sn s 28% and Sn p 14%) | C1 (O p 27%, O s 23%, Ge s 23% and Sn p 21%) | 0.0193, 0.0218, 0.0047 | 0.0220 | 0.0249 | 0.0054 | weak |
| 4.481 | V1 (O p 54%, Sn s 26% and Sn p 17%) | C2 (Sn p 57%, O p 19% and O s 14%) | 0.0001, 0.0015, 0.0004 | 0.0001 | 0.0017 | 0.0005 | weak |
| 4.582 | V1 (O p 54%, Sn s 26% and Sn p 17%) | C3 (Sn p 43%, O p 22% and O s 17%) | 0.0001, 0.0000, 0.0001 | 0.0001 | 0.0000 | 0.0001 | forbidden |
| 4.641 | V1 (O p 54%, Sn s 26% and Sn p 17%) | C4 (Sn p 46%, O p 24% and O s 12%) | 0.0025, 0.0025, 0.0001 | 0.0031 | 0.0031 | 0.0001 | weak |
| 4.665 | V2 (O p 50%, Sn s 28% and Sn p 17%) | C2 (Sn p 57%, O p 19% and O s 14%) | 0.0010, 0.0000, 0.0020 | 0.0013 | 0.0000 | 0.0024 | weak |
| 4.767 | V2 (O p 50%, Sn s 28% and Sn p 17%) | C3 (Sn p 43%, O p 22% and O s 17%) | 0.0104, 0.0001, 0.0000 | 0.0131 | 0.0001 | 0.0001 | weak |
| 4.826 | V2 (O p 50%, Sn s 28% and Sn p 17%) | C4 (Sn p 46%, O p 24% and O s 12%) | 0.7563, 0.1512, 0.0321 | 0.9580 | 0.1915 | 0.0407 | allowed |
| 4.898 | V3 (O p 52%, Sn s 28% and Sn p 14%) | C2 (Sn p 57%, O p 19% and O s 14%) | 0.2152, 0.1492, 0.0334 | 0.2766 | 0.1918 | 0.0429 | allowed |
| 4.962 | V4 (O p 56%, Sn s 23% and Sn p 10%) | C1 (O p 27%, O s 23%, Ge s 23% and Sn p 21%) | 0.0022, 0.0001, 0.2644 | 0.0028 | 0.0001 | 0.3444 | allowed |
| 4.999 | V3 (O p 52%, Sn s 28% and Sn p 14%) | C3 (Sn p 43%, O p 22% and O s 17%) | 0.1934, 0.1232, 0.0289 | 0.2538 | 0.1616 | 0.0379 | allowed |

The lowest transition, at (0, 0, 0.5), goes from O p 54%, Sn s 26% and Sn p 17% to O s 29%, Sn p 25%, Ge s 20% and O p 18%. It is weak, with f = 0.003 along y. The lowest allowed one at the points listed lies 0.866 eV higher, at (0.333, 0, 0).

#### The spectrum

These are rows of VASP's imaginary part, every 0.1 eV and then every 0.5, on the 3×3×2 mesh, from just under the gap, before any shift.

```
  frequency dependent IMAGINARY DIELECTRIC FUNCTION (independent particle, no local field effects) density-density
     E(ev)      X         Y         Z        XY        YZ        ZX
    3.300000    0.000000    0.000000    0.000000    0.000000    0.000000    0.000000
    3.400000    0.000000    0.000000    0.000000    0.000000    0.000000    0.000000
    3.500000    0.000000    0.000000    0.000000    0.000000    0.000000    0.000000
    3.600000    0.000003    0.000006    0.000001    0.000003    0.000001   -0.000000
    3.700000    0.000465    0.000849    0.000096    0.000466    0.000087   -0.000047
    3.800000    0.001861    0.003247    0.000626    0.001813    0.000280   -0.000144
    3.900000    0.005441    0.008263    0.003861    0.004896    0.000248   -0.000060
    4.000000    0.028315    0.031828    0.012072    0.025059   -0.000517   -0.001831
    4.100000    0.066889    0.064721    0.026835    0.057536   -0.002917   -0.004381
    4.200000    0.080520    0.079972    0.062495    0.066476    0.003014   -0.002368
    4.300000    0.038297    0.057325    0.094606    0.034506    0.008929    0.001520
    4.400000    0.039715    0.060024    0.079760    0.037836    0.008100   -0.007064
    4.500000    0.648920    0.182755    0.053341   -0.025074   -0.015520   -0.027349
    4.600000    0.601054    0.308565    0.249173   -0.032163   -0.048917   -0.079682
    4.700000    0.531822    0.302922    0.695636   -0.042212   -0.138766    0.042399
    4.800000    3.149642    0.597587    1.589170   -0.955541   -0.342956    0.690652
    4.900000    1.579392    0.425431    2.220662   -0.069890   -0.244252    0.042245
    5.000000    4.027897    1.578596    2.158208    0.721387   -0.708094   -0.136652
    5.100000    3.592413    2.155637    1.434500    1.138750   -1.164628   -0.542003
    5.200000    1.282535    1.152001    0.886845    0.426323   -0.342473   -0.216208
    5.300000    1.113839    0.800394    3.610304    0.243715   -0.798188   -0.743136
    5.400000    1.298663    0.483608    1.682979    0.161282   -0.260149   -0.411111
    5.500000    1.184957    0.600443    1.227168   -0.030240   -0.057244   -0.130538
    5.600000    1.000357    0.727155    1.236585    0.262450    0.104007    0.232727
    5.700000    0.906063    1.073066    1.669879    0.157560    0.055330    0.209832
    5.800000    1.028889    1.739339    2.119770   -0.332512   -0.114574    0.518916
    5.900000    0.811860    0.738947    2.173504   -0.178333   -0.307646    0.700555
    6.000000    1.563775    1.685567    2.758581   -0.393261   -0.463012    0.969084
    6.100000    1.032857    0.884214    2.085938   -0.043355   -0.016230    0.268012
    6.200000    1.417709    0.961073    2.915158   -0.081910    0.042565   -0.214075
    6.300000    1.387803    1.211706    1.871401    0.242854    0.416742    0.125745
    6.400000    1.184141    2.255955    1.309109    0.420125    0.146618    0.109764
    6.500000    1.336553    1.434061    1.042129    0.427900    0.261357    0.293000
    6.600000    1.485498    1.833913    0.933119    0.254580   -0.012456    0.032916
    6.700000    1.561611    1.396411    0.918102    0.099568   -0.039296    0.214887
    6.800000    1.739576    1.463024    0.970262    0.052518   -0.044167    0.161125
    6.900000    1.738859    1.981727    1.165575   -0.100270    0.392256    0.050404
    7.000000    1.494119    1.936469    1.126594    0.125196    0.200452    0.187677
    7.100000    1.573658    2.778104    1.045226    0.260291    0.009615    0.168680
    7.200000    1.583772    2.100558    0.961121   -0.174738    0.121718   -0.075565
    7.300000    1.326762    1.878538    1.070490   -0.021676   -0.012547   -0.081004
    7.400000    1.631937    2.360565    1.305715   -0.111329    0.294492   -0.244192
    7.500000    1.445408    2.134929    1.301740   -0.108095    0.138467    0.033100
    7.600000    1.489434    1.762188    1.548821   -0.143334    0.031381    0.105358
    7.700000    1.336659    1.847488    1.571764   -0.129194    0.093377    0.139219
    7.800000    1.578175    2.101166    1.677453   -0.242364    0.097091   -0.214938
    7.900000    1.545711    2.146048    1.511725   -0.156218    0.113383   -0.183334
    8.000000    1.550054    2.099287    1.390374   -0.099405    0.216428   -0.029996
    8.100000    1.619313    2.005721    1.663795   -0.300184    0.070973   -0.113121
    8.200000    1.600497    1.950765    1.795892   -0.257421    0.176798   -0.124455
    8.300000    1.563174    1.748344    1.875320   -0.157371   -0.027381   -0.177249
    8.400000    1.166585    1.544386    1.663197    0.020255   -0.081345   -0.115342
    8.500000    1.183553    1.754985    1.883971    0.000648   -0.118460   -0.042939
    8.600000    1.362904    1.638532    1.815913   -0.137419   -0.157027    0.046246
    8.700000    1.320302    1.513103    1.899157   -0.022402   -0.103073    0.000032
    8.800000    1.273869    1.327992    1.667903   -0.015900   -0.092741   -0.044592
    8.900000    1.254870    1.595363    1.902114   -0.044733   -0.040053   -0.080915
    9.000000    1.160553    1.408984    2.055644    0.037819   -0.053789    0.015595
    9.100000    1.203593    1.445695    1.968979   -0.051788   -0.037087    0.048949
    9.200000    1.190031    1.327442    1.899522   -0.044111   -0.020165    0.129532
    9.300000    1.139459    1.313106    1.721663    0.023791    0.019372    0.099773
    9.400000    1.304581    1.476542    1.816091   -0.062810    0.034864    0.078443
    9.500000    1.373994    1.389178    1.673352   -0.062778   -0.029819    0.120310
    9.600000    1.299649    1.449858    1.591198   -0.033752   -0.129740    0.032732
    9.700000    1.417089    1.530650    1.854799   -0.049931   -0.055280    0.055534
    9.800000    1.720609    1.585024    1.647470   -0.123356    0.029585   -0.001164
    9.900000    1.979240    1.632622    1.743218   -0.214914    0.011540   -0.109398
   10.000000    2.110348    1.574589    1.851774   -0.057396    0.088516   -0.054780
   10.100000    1.998060    1.706328    2.049288   -0.064887   -0.020436   -0.126908
   10.200000    2.027573    1.731282    1.919059   -0.155932    0.102049    0.112870
   10.300000    2.216220    1.746223    1.998186   -0.025660    0.128178    0.132283
   10.400000    2.110695    1.864816    1.934588   -0.156673    0.094476    0.087557
   10.500000    2.202420    2.000498    2.243791   -0.074842   -0.017201    0.045127
   10.600000    2.409947    1.909864    2.246972   -0.030195    0.043474    0.080208
   10.700000    2.381614    2.187287    2.252249    0.106964    0.090736    0.023031
   10.800000    2.507416    2.216669    2.413497    0.009868   -0.040402   -0.067980
   10.900000    2.377187    2.354073    2.336601   -0.160112   -0.080821   -0.082678
   11.000000    2.622713    2.421334    2.593227   -0.016715   -0.031013   -0.067860
   11.100000    2.670133    2.484677    2.493354   -0.089329   -0.081321   -0.121986
   11.200000    2.903473    2.634323    2.695484   -0.145004   -0.033886    0.106035
   11.300000    2.626278    2.487973    2.570759   -0.043906   -0.048135   -0.106171
   11.400000    2.489185    2.640621    2.565188    0.139277   -0.150357   -0.125044
   11.500000    2.259353    2.795861    2.377165   -0.053674   -0.129039   -0.169995
   11.600000    2.440490    3.041952    2.747285    0.023735   -0.029894    0.009981
   11.700000    2.521601    2.692867    2.478654    0.030028   -0.099782    0.118758
   11.800000    2.474702    2.617677    2.812487   -0.060145    0.040792    0.095859
   11.900000    2.418268    2.537939    2.739671   -0.056655   -0.017307   -0.043593
   12.000000    2.529215    2.659810    2.735689    0.041654    0.072969    0.002503
   12.100000    2.449144    2.625396    2.600929    0.065239    0.120641    0.018710
   12.200000    2.408008    2.638657    2.605433   -0.026607   -0.011737    0.238745
   12.300000    2.358442    2.415833    2.677779    0.076960   -0.020091    0.047465
   12.400000    2.355463    2.530449    2.332983    0.078518    0.120726    0.235540
   12.500000    2.379539    2.352881    2.354043   -0.002108   -0.012074    0.051258
   12.600000    2.361813    2.603019    2.303205    0.052139   -0.033723    0.115431
   12.700000    2.078310    2.428683    2.200593    0.084410    0.076044   -0.023777
   12.800000    2.452745    2.286800    2.337831    0.127563    0.088771    0.021715
   12.900000    2.621416    2.624860    2.393475    0.155789   -0.041484   -0.070314
   13.000000    2.491886    2.361524    2.210753    0.087007   -0.077856    0.043465
   13.100000    2.463245    2.308128    2.325341    0.018085    0.042861   -0.046382
   13.200000    2.198457    2.309716    2.113558    0.002993   -0.191760    0.136566
   13.300000    1.955731    1.982399    1.859522    0.014314   -0.143512    0.082979
   13.400000    2.109713    2.078627    1.913544    0.043152   -0.113286    0.052247
   13.500000    2.215651    2.070714    2.005901    0.031410   -0.124501    0.161582
   14.000000    1.920238    2.095728    1.812050   -0.019977   -0.070635    0.077534
   14.500000    2.200876    1.866402    1.991708   -0.110766   -0.189478    0.045739
   15.000000    2.148656    1.946804    2.044426   -0.166097   -0.062302    0.056788
   15.500000    1.840493    1.877578    1.605168   -0.161582    0.011283   -0.025725
   16.000000    1.752007    1.641975    1.836883   -0.074573    0.036674    0.085624
   16.500000    1.674185    1.572347    1.496388    0.016981   -0.052004    0.086867
   17.000000    1.677996    1.480563    1.574358   -0.018594   -0.048945    0.094413
   17.500000    1.560704    1.471781    1.586366   -0.004722   -0.005043    0.011825
   18.000000    1.495733    1.594807    1.703063    0.060464   -0.041808   -0.048792
   18.500000    1.420954    1.646461    1.535174    0.032709    0.080103   -0.080224
   19.000000    1.297199    1.356365    1.376839    0.018301   -0.018253   -0.036741
   19.500000    1.254803    1.263952    1.410043    0.055386    0.072350    0.006993
   20.000000    1.095378    1.151447    1.166667    0.030272    0.010473   -0.015216
   20.500000    0.982673    1.061845    0.939461    0.069736    0.015142   -0.004878
   21.000000    0.878197    0.936476    0.904390    0.019879    0.039168   -0.049045
   21.500000    0.794449    0.820410    0.795715    0.030522    0.018113   -0.029010
   22.000000    0.738208    0.755052    0.770207   -0.001972    0.030966   -0.001853
   22.500000    0.676999    0.639131    0.688191    0.017955    0.005172   -0.027902
   23.000000    0.637080    0.608751    0.582864   -0.006473    0.030520   -0.024589
   23.500000    0.587623    0.564354    0.564580    0.015175    0.047715   -0.032081
   24.000000    0.550497    0.484224    0.518334   -0.006081    0.050924    0.001850
```

Every transition under 30 eV was moved up by the 0.761 eV that brings the gap to HSE06's, with its dipole kept, and ε₁ was found again. That takes the mean static permittivity from 2.78 to 2.65, with principal values from 2.60 to 2.71.

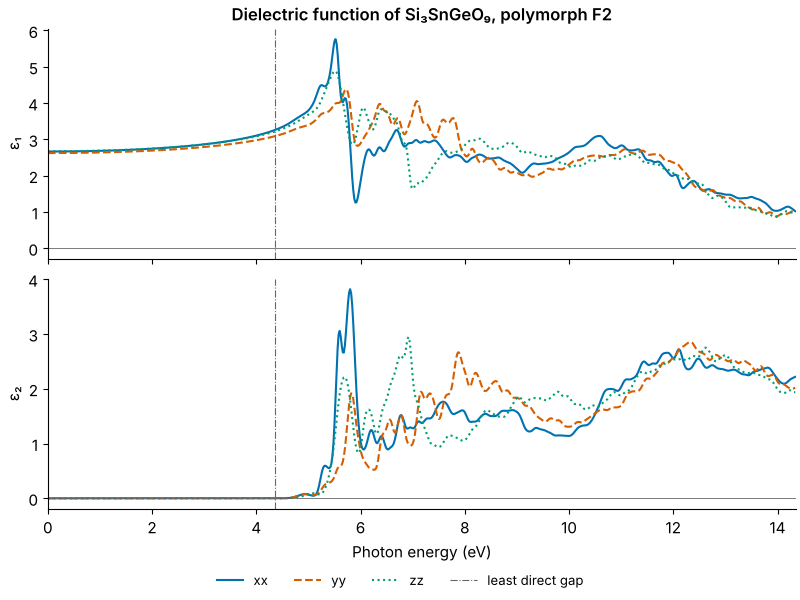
Ordering F2-205 (P1). The real (top) and imaginary (bottom) diagonal parts of the dielectric tensor from independent transitions in r²SCAN+rVV10, moved up by 0.76 eV to HSE06's gap, smoothed by 0.05 eV.

The table gives the tensor that results, in the axes above, each value as a mean over 0.02 eV. The complex index is n + ik = √ε, the absorption coefficient is α = 4πk/λ, and the reflectance face on is |(√ε − 1)/(√ε + 1)|². In the table n, k and α are those of the mean of the tensor's diagonal, and R is the mean over its three principal polarisations.

| Energy (eV) | ε₁ xx | ε₁ yy | ε₁ zz | ε₁ xy | ε₁ xz | ε₁ yz | ε₂ xx | ε₂ yy | ε₂ zz | ε₂ xy | ε₂ xz | ε₂ yz | n | k | α (1/µm) | R (%) |
| --- | --- | --- | --- | --- | --- | --- | --- | --- | --- | --- | --- | --- | --- | --- | --- | --- |
| 0.0 | 2.66 | 2.62 | 2.67 | 0.00 | 0.03 | -0.04 | 0.00 | 0.00 | 0.00 | 0.00 | 0.00 | 0.00 | 1.629 | 0.000 | 0.00 | 5.7 |
| 0.5 | 2.67 | 2.63 | 2.68 | 0.00 | 0.03 | -0.04 | 0.00 | 0.00 | 0.00 | 0.00 | 0.00 | 0.00 | 1.630 | 0.000 | 0.00 | 5.7 |
| 1.0 | 2.68 | 2.64 | 2.69 | 0.00 | 0.04 | -0.04 | 0.00 | 0.00 | 0.00 | 0.00 | 0.00 | 0.00 | 1.634 | 0.000 | 0.00 | 5.8 |
| 1.5 | 2.71 | 2.66 | 2.71 | 0.00 | 0.04 | -0.04 | 0.00 | 0.00 | 0.00 | 0.00 | 0.00 | 0.00 | 1.641 | 0.000 | 0.00 | 5.9 |
| 2.0 | 2.74 | 2.69 | 2.75 | 0.00 | 0.04 | -0.04 | 0.00 | 0.00 | 0.00 | 0.00 | 0.00 | 0.00 | 1.651 | 0.000 | 0.00 | 6.0 |
| 2.5 | 2.79 | 2.73 | 2.80 | 0.00 | 0.04 | -0.04 | 0.00 | 0.00 | 0.00 | 0.00 | 0.00 | 0.00 | 1.665 | 0.000 | 0.00 | 6.2 |
| 3.0 | 2.86 | 2.79 | 2.86 | 0.00 | 0.04 | -0.05 | 0.00 | 0.00 | 0.00 | 0.00 | 0.00 | 0.00 | 1.684 | 0.000 | 0.00 | 6.5 |
| 3.4 | 2.94 | 2.85 | 2.93 | 0.00 | 0.05 | -0.05 | 0.00 | 0.00 | 0.00 | 0.00 | 0.00 | 0.00 | 1.705 | 0.000 | 0.00 | 6.8 |
| 3.5 | 2.96 | 2.87 | 2.95 | 0.01 | 0.05 | -0.06 | 0.00 | 0.00 | 0.00 | 0.00 | 0.00 | 0.00 | 1.711 | 0.000 | 0.00 | 6.9 |
| 3.6 | 2.98 | 2.89 | 2.97 | 0.01 | 0.05 | -0.06 | 0.00 | 0.00 | 0.00 | 0.00 | 0.00 | 0.00 | 1.717 | 0.000 | 0.00 | 7.0 |
| 3.7 | 3.01 | 2.91 | 3.00 | 0.01 | 0.05 | -0.06 | 0.00 | 0.00 | 0.00 | 0.00 | 0.00 | 0.00 | 1.724 | 0.000 | 0.00 | 7.1 |
| 3.8 | 3.04 | 2.93 | 3.02 | 0.01 | 0.05 | -0.06 | 0.00 | 0.00 | 0.00 | 0.00 | 0.00 | 0.00 | 1.731 | 0.000 | 0.00 | 7.2 |
| 3.9 | 3.07 | 2.95 | 3.05 | 0.01 | 0.05 | -0.06 | 0.00 | 0.00 | 0.00 | 0.00 | 0.00 | 0.00 | 1.739 | 0.000 | 0.00 | 7.3 |
| 4.0 | 3.10 | 2.98 | 3.08 | 0.01 | 0.05 | -0.07 | 0.00 | 0.00 | 0.00 | 0.00 | 0.00 | 0.00 | 1.747 | 0.000 | 0.00 | 7.4 |
| 4.1 | 3.14 | 3.00 | 3.11 | 0.01 | 0.05 | -0.07 | 0.00 | 0.00 | 0.00 | 0.00 | 0.00 | 0.00 | 1.757 | 0.000 | 0.00 | 7.5 |
| 4.2 | 3.18 | 3.03 | 3.15 | 0.01 | 0.05 | -0.07 | 0.00 | 0.00 | 0.00 | 0.00 | 0.00 | 0.00 | 1.767 | 0.000 | 0.00 | 7.7 |
| 4.3 | 3.23 | 3.07 | 3.19 | 0.01 | 0.06 | -0.08 | 0.00 | 0.00 | 0.00 | 0.00 | 0.00 | 0.00 | 1.778 | 0.000 | 0.00 | 7.8 |
| 4.4 | 3.28 | 3.10 | 3.24 | 0.02 | 0.06 | -0.08 | 0.00 | 0.00 | 0.00 | 0.00 | 0.00 | 0.00 | 1.791 | 0.000 | 0.00 | 8.0 |
| 4.5 | 3.34 | 3.15 | 3.29 | 0.02 | 0.06 | -0.09 | 0.00 | 0.00 | 0.00 | 0.00 | 0.00 | 0.00 | 1.805 | 0.000 | 0.01 | 8.2 |
| 4.6 | 3.41 | 3.19 | 3.35 | 0.03 | 0.06 | -0.10 | 0.00 | 0.00 | 0.00 | 0.00 | 0.00 | 0.00 | 1.822 | 0.001 | 0.04 | 8.5 |
| 4.7 | 3.51 | 3.26 | 3.42 | 0.04 | 0.06 | -0.11 | 0.01 | 0.01 | 0.01 | 0.01 | 0.00 | 0.00 | 1.842 | 0.003 | 0.14 | 8.8 |
| 4.8 | 3.60 | 3.31 | 3.50 | 0.05 | 0.07 | -0.12 | 0.05 | 0.05 | 0.02 | 0.04 | 0.00 | 0.00 | 1.863 | 0.010 | 0.48 | 9.1 |
| 4.9 | 3.69 | 3.35 | 3.59 | 0.02 | 0.08 | -0.12 | 0.08 | 0.08 | 0.04 | 0.07 | 0.00 | 0.00 | 1.883 | 0.017 | 0.87 | 9.4 |
| 5.0 | 3.79 | 3.39 | 3.68 | -0.02 | 0.08 | -0.14 | 0.07 | 0.08 | 0.08 | 0.06 | 0.00 | 0.00 | 1.903 | 0.020 | 0.99 | 9.7 |
| 5.1 | 3.99 | 3.48 | 3.77 | -0.03 | 0.08 | -0.17 | 0.04 | 0.06 | 0.10 | 0.04 | 0.00 | 0.01 | 1.936 | 0.017 | 0.90 | 10.1 |
| 5.2 | 4.44 | 3.63 | 3.92 | -0.06 | 0.09 | -0.22 | 0.05 | 0.06 | 0.06 | 0.04 | -0.01 | 0.00 | 1.999 | 0.014 | 0.73 | 11.1 |
| 5.3 | 4.32 | 3.73 | 4.25 | -0.08 | 0.09 | -0.27 | 0.64 | 0.25 | 0.11 | -0.03 | -0.04 | -0.02 | 2.026 | 0.082 | 4.42 | 11.6 |
| 5.4 | 4.63 | 3.77 | 4.63 | -0.08 | 0.26 | -0.35 | 0.48 | 0.26 | 0.41 | 0.04 | -0.01 | -0.10 | 2.086 | 0.092 | 5.04 | 12.4 |
| 5.5 | 5.90 | 3.98 | 4.97 | -0.38 | 0.46 | -0.43 | 0.49 | 0.29 | 0.92 | -0.08 | 0.06 | -0.16 | 2.229 | 0.128 | 7.11 | 14.4 |
| 5.6 | 3.65 | 3.85 | 4.58 | 0.62 | -0.30 | -0.25 | 4.69 | 0.73 | 2.04 | -0.98 | 0.71 | -0.39 | 2.093 | 0.594 | 33.73 | 17.0 |
| 5.7 | 4.67 | 4.49 | 3.72 | 0.90 | -0.31 | -0.47 | 2.48 | 0.79 | 2.35 | 0.08 | 0.00 | -0.40 | 2.119 | 0.442 | 25.54 | 14.7 |
| 5.8 | 3.09 | 4.20 | 2.81 | 0.38 | -0.26 | -0.40 | 4.24 | 2.13 | 1.89 | 0.78 | -0.35 | -1.11 | 1.964 | 0.700 | 41.15 | 15.3 |
| 5.9 | 0.80 | 2.68 | 2.87 | -0.39 | 0.23 | 0.69 | 1.95 | 1.19 | 0.69 | 0.29 | -0.02 | -0.42 | 1.514 | 0.422 | 25.21 | 10.2 |
| 6.0 | 1.85 | 2.82 | 3.61 | -0.39 | 0.21 | 0.42 | 0.85 | 0.82 | 0.68 | 0.12 | 0.02 | -0.10 | 1.678 | 0.234 | 14.23 | 7.4 |
| 6.1 | 2.61 | 3.18 | 3.63 | -0.11 | 0.11 | 0.27 | 0.89 | 0.74 | 1.61 | 0.05 | -0.18 | -0.32 | 1.797 | 0.301 | 18.62 | 9.2 |
| 6.2 | 2.68 | 3.41 | 3.33 | -0.15 | 0.43 | 0.39 | 1.44 | 0.53 | 1.70 | 0.17 | -0.44 | -0.20 | 1.805 | 0.339 | 21.31 | 10.2 |
| 6.3 | 2.47 | 3.59 | 3.38 | -0.02 | 0.67 | 0.32 | 0.80 | 0.43 | 0.92 | -0.01 | 0.10 | -0.08 | 1.786 | 0.201 | 12.84 | 8.5 |
| 6.4 | 2.74 | 3.97 | 3.95 | -0.23 | 0.45 | 0.16 | 1.44 | 1.53 | 1.69 | 0.43 | 0.21 | 0.27 | 1.928 | 0.403 | 26.14 | 11.8 |
| 6.5 | 2.78 | 4.03 | 3.84 | -0.48 | 0.51 | -0.01 | 0.70 | 0.95 | 1.57 | 0.06 | 0.33 | -0.04 | 1.905 | 0.283 | 18.62 | 10.5 |
| 6.6 | 2.96 | 3.19 | 3.59 | -0.21 | 0.39 | -0.05 | 0.98 | 1.50 | 2.20 | -0.43 | 0.57 | -0.20 | 1.850 | 0.422 | 28.25 | 10.9 |
| 6.7 | 3.49 | 3.80 | 3.61 | -0.14 | 0.30 | 0.06 | 1.61 | 1.81 | 2.74 | -0.20 | 0.99 | -0.30 | 1.976 | 0.519 | 35.27 | 13.5 |
| 6.8 | 2.82 | 3.06 | 2.62 | 0.20 | -0.58 | 0.50 | 1.70 | 1.82 | 2.84 | -0.39 | 0.93 | -0.39 | 1.784 | 0.593 | 40.89 | 13.2 |
| 6.9 | 3.00 | 3.38 | 3.33 | 0.22 | -0.68 | 0.34 | 1.17 | 0.93 | 3.33 | -0.06 | -0.07 | -0.16 | 1.863 | 0.485 | 33.95 | 12.0 |
| 7.0 | 2.70 | 3.66 | 1.42 | 0.37 | 0.01 | 0.50 | 1.26 | 0.87 | 1.83 | -0.04 | -0.14 | 0.10 | 1.657 | 0.397 | 28.20 | 9.5 |
| 7.1 | 3.01 | 4.51 | 1.91 | 0.39 | 0.01 | 0.11 | 1.55 | 1.43 | 1.82 | 0.42 | 0.15 | 0.37 | 1.827 | 0.438 | 31.52 | 11.1 |
| 7.2 | 3.22 | 3.32 | 2.15 | 0.08 | 0.14 | 0.30 | 1.25 | 1.69 | 1.26 | 0.22 | -0.05 | 0.05 | 1.749 | 0.400 | 29.20 | 9.4 |
| 7.3 | 2.83 | 3.46 | 1.96 | -0.21 | -0.22 | -0.06 | 1.51 | 2.22 | 1.11 | 0.49 | 0.19 | 0.14 | 1.723 | 0.467 | 34.58 | 9.7 |
| 7.4 | 2.98 | 3.04 | 2.30 | -0.27 | -0.02 | 0.06 | 1.60 | 1.93 | 1.05 | 0.16 | 0.13 | -0.02 | 1.723 | 0.443 | 33.23 | 9.5 |
| 7.5 | 2.82 | 3.15 | 2.44 | -0.32 | -0.15 | 0.13 | 1.59 | 1.19 | 0.82 | 0.12 | 0.28 | 0.00 | 1.710 | 0.351 | 26.68 | 8.6 |
| 7.6 | 2.68 | 3.58 | 2.63 | -0.23 | -0.23 | 0.29 | 1.82 | 2.03 | 1.06 | 0.06 | 0.11 | -0.04 | 1.782 | 0.460 | 35.40 | 10.4 |
| 7.7 | 2.43 | 3.31 | 2.63 | -0.04 | -0.06 | 0.01 | 1.72 | 1.80 | 1.23 | -0.02 | 0.16 | 0.41 | 1.732 | 0.457 | 35.67 | 9.8 |
| 7.8 | 2.63 | 3.83 | 2.66 | -0.10 | -0.16 | -0.08 | 1.53 | 2.35 | 1.13 | 0.15 | 0.22 | 0.07 | 1.804 | 0.463 | 36.63 | 10.6 |
| 7.9 | 2.58 | 2.81 | 2.67 | -0.37 | -0.34 | 0.07 | 1.57 | 2.93 | 1.16 | 0.18 | 0.15 | 0.10 | 1.728 | 0.545 | 43.62 | 10.9 |
| 8.0 | 2.41 | 2.86 | 2.87 | -0.20 | -0.25 | 0.01 | 1.71 | 2.51 | 1.09 | 0.08 | -0.12 | 0.08 | 1.726 | 0.513 | 41.59 | 10.4 |
| 8.1 | 2.52 | 2.78 | 3.00 | -0.31 | -0.21 | 0.15 | 1.36 | 1.73 | 1.21 | -0.12 | -0.12 | -0.06 | 1.715 | 0.417 | 34.27 | 9.1 |
| 8.2 | 2.46 | 2.57 | 2.92 | -0.24 | 0.05 | -0.03 | 1.30 | 2.48 | 1.29 | -0.22 | -0.21 | 0.28 | 1.702 | 0.497 | 41.28 | 10.0 |
| 8.3 | 2.58 | 2.30 | 3.05 | -0.18 | -0.01 | -0.02 | 1.55 | 2.25 | 1.55 | -0.15 | 0.02 | 0.12 | 1.708 | 0.522 | 43.94 | 10.4 |
| 8.4 | 2.52 | 2.50 | 2.92 | -0.18 | -0.04 | -0.06 | 1.65 | 2.01 | 1.66 | -0.13 | 0.14 | 0.02 | 1.708 | 0.519 | 44.21 | 10.2 |
| 8.5 | 2.51 | 2.53 | 2.72 | -0.22 | -0.33 | 0.03 | 1.54 | 2.15 | 1.52 | -0.23 | 0.01 | 0.24 | 1.689 | 0.515 | 44.34 | 9.9 |
| 8.6 | 2.52 | 2.37 | 2.67 | -0.06 | -0.17 | -0.06 | 1.48 | 2.27 | 1.51 | -0.29 | -0.16 | 0.03 | 1.671 | 0.524 | 45.70 | 9.9 |
| 8.7 | 2.52 | 2.11 | 2.77 | -0.11 | -0.07 | -0.04 | 1.69 | 1.90 | 1.59 | -0.15 | -0.21 | 0.06 | 1.655 | 0.521 | 45.94 | 9.6 |
| 8.8 | 2.40 | 2.21 | 2.87 | -0.10 | -0.08 | -0.13 | 1.62 | 1.97 | 1.53 | -0.26 | -0.14 | 0.24 | 1.661 | 0.514 | 45.87 | 9.7 |
| 8.9 | 2.42 | 2.06 | 2.95 | 0.05 | -0.07 | -0.10 | 1.58 | 1.71 | 1.69 | -0.24 | -0.11 | 0.08 | 1.652 | 0.502 | 45.33 | 9.4 |
| 9.0 | 2.25 | 2.06 | 2.87 | 0.12 | -0.02 | -0.24 | 1.54 | 1.86 | 1.88 | -0.18 | -0.11 | 0.06 | 1.637 | 0.538 | 49.07 | 9.8 |
| 9.1 | 2.06 | 2.01 | 2.53 | 0.18 | 0.05 | -0.15 | 1.36 | 1.80 | 1.72 | -0.12 | -0.12 | -0.03 | 1.571 | 0.518 | 47.75 | 8.8 |
| 9.2 | 2.24 | 2.17 | 2.71 | 0.08 | 0.11 | -0.14 | 1.22 | 1.70 | 1.80 | 0.04 | -0.15 | -0.12 | 1.615 | 0.487 | 45.41 | 8.7 |
| 9.3 | 2.38 | 1.95 | 2.66 | 0.03 | 0.11 | -0.11 | 1.22 | 1.53 | 1.76 | 0.02 | -0.02 | -0.08 | 1.597 | 0.471 | 44.37 | 8.4 |
| 9.4 | 2.24 | 1.95 | 2.49 | 0.05 | 0.08 | -0.02 | 1.30 | 1.49 | 1.82 | -0.06 | 0.01 | -0.13 | 1.571 | 0.489 | 46.57 | 8.3 |
| 9.5 | 2.33 | 2.01 | 2.44 | 0.05 | 0.03 | -0.03 | 1.21 | 1.39 | 1.81 | 0.03 | 0.00 | -0.12 | 1.575 | 0.466 | 44.91 | 8.0 |
| 9.6 | 2.34 | 2.22 | 2.60 | 0.01 | 0.02 | 0.08 | 1.18 | 1.47 | 1.85 | 0.03 | -0.08 | -0.04 | 1.614 | 0.465 | 45.21 | 8.4 |
| 9.7 | 2.36 | 2.11 | 2.59 | -0.01 | 0.10 | -0.01 | 1.13 | 1.42 | 1.83 | 0.00 | -0.07 | -0.07 | 1.600 | 0.456 | 44.80 | 8.2 |
| 9.8 | 2.46 | 2.21 | 2.33 | -0.06 | 0.13 | 0.01 | 1.18 | 1.52 | 2.01 | 0.00 | -0.02 | -0.11 | 1.604 | 0.490 | 48.70 | 8.7 |
| 9.9 | 2.56 | 2.19 | 2.35 | -0.07 | 0.14 | 0.07 | 1.10 | 1.26 | 1.76 | -0.08 | 0.06 | -0.01 | 1.597 | 0.430 | 43.11 | 7.9 |
| 10.0 | 2.63 | 2.32 | 2.25 | 0.01 | 0.05 | 0.05 | 1.14 | 1.31 | 1.93 | -0.04 | 0.15 | -0.06 | 1.614 | 0.453 | 45.92 | 8.4 |
| 10.1 | 2.78 | 2.42 | 2.23 | -0.08 | 0.03 | 0.03 | 1.21 | 1.30 | 1.68 | 0.02 | 0.15 | 0.09 | 1.632 | 0.428 | 43.77 | 8.3 |
| 10.2 | 2.76 | 2.37 | 2.22 | -0.08 | 0.00 | -0.06 | 1.25 | 1.33 | 1.66 | -0.09 | 0.11 | -0.04 | 1.625 | 0.435 | 44.95 | 8.3 |
| 10.3 | 2.82 | 2.56 | 2.34 | -0.04 | -0.07 | -0.03 | 1.32 | 1.41 | 1.61 | -0.09 | 0.10 | 0.02 | 1.662 | 0.435 | 45.38 | 8.7 |
| 10.4 | 3.00 | 2.58 | 2.51 | -0.04 | 0.00 | 0.03 | 1.36 | 1.42 | 1.63 | -0.09 | 0.12 | -0.12 | 1.697 | 0.433 | 45.65 | 9.1 |
| 10.5 | 3.09 | 2.58 | 2.38 | -0.09 | -0.13 | 0.07 | 1.51 | 1.52 | 1.60 | -0.12 | 0.01 | -0.02 | 1.700 | 0.454 | 48.34 | 9.3 |
| 10.6 | 3.11 | 2.50 | 2.53 | -0.05 | -0.13 | 0.06 | 1.65 | 1.57 | 1.62 | -0.11 | -0.02 | 0.03 | 1.713 | 0.471 | 50.58 | 9.7 |
| 10.7 | 2.92 | 2.47 | 2.49 | 0.09 | -0.02 | 0.05 | 2.00 | 1.61 | 1.78 | -0.17 | -0.16 | 0.11 | 1.705 | 0.528 | 57.24 | 10.2 |
| 10.8 | 2.79 | 2.55 | 2.53 | 0.04 | 0.00 | -0.05 | 1.94 | 1.69 | 1.89 | -0.06 | -0.03 | 0.06 | 1.707 | 0.539 | 58.99 | 10.4 |
| 10.9 | 2.67 | 2.56 | 2.38 | -0.01 | 0.20 | 0.05 | 1.99 | 1.64 | 1.87 | -0.11 | -0.13 | 0.02 | 1.683 | 0.545 | 60.15 | 10.2 |
| 11.0 | 2.89 | 2.66 | 2.51 | 0.07 | 0.08 | 0.00 | 1.94 | 1.61 | 1.75 | -0.15 | 0.08 | 0.08 | 1.718 | 0.514 | 57.33 | 10.2 |
| 11.1 | 2.70 | 2.78 | 2.48 | 0.04 | 0.00 | 0.01 | 2.19 | 1.95 | 1.96 | -0.06 | 0.14 | 0.12 | 1.732 | 0.587 | 66.09 | 11.3 |
| 11.2 | 2.73 | 2.67 | 2.62 | 0.10 | -0.04 | -0.12 | 2.10 | 1.91 | 1.93 | -0.18 | 0.09 | 0.05 | 1.733 | 0.571 | 64.86 | 11.1 |
| 11.3 | 2.76 | 2.64 | 2.64 | 0.13 | -0.05 | 0.01 | 2.19 | 1.91 | 2.16 | -0.01 | 0.02 | -0.07 | 1.744 | 0.598 | 68.54 | 11.6 |
| 11.4 | 2.70 | 2.73 | 2.45 | 0.17 | -0.08 | -0.01 | 2.50 | 2.01 | 2.32 | 0.00 | 0.05 | 0.07 | 1.747 | 0.651 | 75.23 | 12.4 |
| 11.5 | 2.37 | 2.53 | 2.36 | -0.02 | -0.10 | -0.15 | 2.51 | 2.29 | 2.24 | 0.11 | 0.02 | 0.04 | 1.702 | 0.689 | 80.34 | 12.5 |
| 11.6 | 2.45 | 2.64 | 2.32 | -0.08 | -0.10 | -0.11 | 2.62 | 2.25 | 2.39 | 0.00 | -0.02 | -0.06 | 1.721 | 0.703 | 82.65 | 12.9 |
| 11.7 | 2.49 | 2.54 | 2.28 | 0.10 | -0.04 | -0.07 | 2.40 | 2.26 | 2.41 | -0.07 | -0.13 | -0.04 | 1.706 | 0.690 | 81.80 | 12.5 |
| 11.8 | 2.29 | 2.48 | 2.15 | -0.01 | -0.10 | -0.08 | 2.64 | 2.62 | 2.48 | 0.00 | -0.26 | -0.07 | 1.698 | 0.759 | 90.78 | 13.5 |
| 11.9 | 2.18 | 2.46 | 2.22 | 0.02 | 0.14 | -0.01 | 2.73 | 2.51 | 2.50 | 0.02 | -0.09 | -0.09 | 1.693 | 0.762 | 91.94 | 13.6 |
| 12.0 | 1.90 | 2.27 | 2.08 | 0.12 | -0.02 | -0.01 | 2.37 | 2.60 | 2.50 | -0.18 | 0.02 | 0.07 | 1.632 | 0.763 | 92.83 | 13.1 |
| 12.1 | 1.97 | 2.35 | 1.99 | 0.19 | 0.05 | -0.14 | 2.99 | 2.83 | 2.45 | -0.02 | -0.08 | -0.10 | 1.670 | 0.826 | 101.26 | 14.5 |
| 12.2 | 1.61 | 2.26 | 1.80 | -0.04 | 0.08 | -0.01 | 2.32 | 2.58 | 2.53 | 0.09 | -0.19 | -0.07 | 1.582 | 0.783 | 96.77 | 13.1 |
| 12.3 | 1.80 | 2.00 | 1.96 | 0.11 | 0.18 | 0.05 | 2.37 | 2.77 | 2.65 | 0.03 | -0.15 | 0.01 | 1.605 | 0.809 | 100.85 | 13.7 |
| 12.4 | 1.94 | 1.65 | 1.81 | -0.02 | 0.18 | 0.04 | 2.38 | 2.76 | 2.59 | 0.16 | 0.04 | -0.05 | 1.572 | 0.819 | 102.91 | 13.7 |
| 12.5 | 1.68 | 1.69 | 1.78 | -0.02 | 0.11 | 0.16 | 2.56 | 2.71 | 2.58 | 0.04 | 0.08 | -0.11 | 1.557 | 0.840 | 106.42 | 14.1 |
| 12.6 | 1.57 | 1.62 | 1.68 | 0.04 | 0.03 | -0.01 | 2.37 | 2.81 | 2.86 | -0.03 | 0.04 | 0.10 | 1.542 | 0.869 | 110.96 | 14.5 |
| 12.7 | 1.65 | 1.57 | 1.46 | 0.04 | 0.16 | 0.07 | 2.50 | 2.57 | 2.77 | 0.01 | 0.15 | -0.04 | 1.517 | 0.860 | 110.76 | 14.2 |
| 12.8 | 1.48 | 1.61 | 1.40 | 0.09 | 0.08 | 0.05 | 2.42 | 2.61 | 2.39 | 0.07 | 0.12 | 0.07 | 1.481 | 0.835 | 108.34 | 13.6 |
| 12.9 | 1.50 | 1.43 | 1.38 | -0.06 | 0.19 | -0.08 | 2.37 | 2.59 | 2.62 | 0.03 | -0.04 | 0.05 | 1.474 | 0.857 | 112.02 | 14.0 |
| 13.0 | 1.46 | 1.36 | 1.34 | 0.11 | -0.01 | -0.03 | 2.34 | 2.61 | 2.77 | 0.01 | 0.11 | -0.02 | 1.468 | 0.876 | 115.38 | 14.4 |
| 13.1 | 1.47 | 1.41 | 1.06 | 0.01 | 0.16 | 0.04 | 2.33 | 2.56 | 2.40 | 0.05 | 0.05 | -0.03 | 1.427 | 0.851 | 113.03 | 13.8 |
| 13.2 | 1.35 | 1.26 | 1.18 | -0.03 | -0.07 | -0.07 | 2.35 | 2.53 | 2.37 | 0.06 | 0.16 | 0.05 | 1.413 | 0.856 | 114.55 | 13.8 |
| 13.3 | 1.34 | 1.46 | 1.14 | 0.00 | -0.01 | 0.01 | 2.31 | 2.51 | 2.45 | -0.02 | -0.03 | 0.03 | 1.426 | 0.849 | 114.46 | 13.7 |
| 13.4 | 1.36 | 1.15 | 1.12 | 0.05 | -0.04 | -0.03 | 2.28 | 2.38 | 2.26 | 0.08 | 0.06 | 0.07 | 1.382 | 0.835 | 113.40 | 13.2 |
| 13.5 | 1.48 | 1.10 | 1.16 | 0.07 | 0.01 | -0.06 | 2.41 | 2.61 | 2.41 | 0.07 | -0.07 | 0.02 | 1.417 | 0.874 | 119.60 | 14.3 |
| 13.6 | 1.33 | 1.15 | 1.05 | 0.02 | -0.02 | -0.19 | 2.32 | 2.28 | 2.23 | 0.13 | 0.10 | 0.07 | 1.368 | 0.832 | 114.64 | 13.2 |
| 13.7 | 1.29 | 0.90 | 1.02 | -0.09 | 0.09 | -0.12 | 2.36 | 2.48 | 2.27 | 0.12 | -0.03 | -0.01 | 1.355 | 0.875 | 121.43 | 14.2 |
| 13.8 | 1.27 | 1.00 | 0.96 | -0.07 | 0.04 | -0.06 | 2.43 | 2.25 | 2.26 | 0.04 | 0.04 | -0.04 | 1.346 | 0.859 | 120.19 | 13.8 |
| 13.9 | 1.11 | 1.04 | 0.93 | -0.07 | 0.12 | -0.20 | 2.37 | 2.36 | 2.14 | 0.06 | 0.09 | 0.00 | 1.329 | 0.861 | 121.30 | 13.9 |
| 14.0 | 1.05 | 0.82 | 0.83 | -0.04 | 0.04 | -0.09 | 2.23 | 2.07 | 1.98 | 0.09 | 0.11 | -0.11 | 1.261 | 0.830 | 117.72 | 13.1 |
| 14.1 | 1.11 | 0.94 | 0.95 | -0.03 | 0.00 | -0.08 | 2.11 | 2.19 | 1.98 | 0.09 | -0.04 | -0.16 | 1.288 | 0.813 | 116.12 | 12.6 |
| 14.2 | 1.24 | 0.97 | 1.10 | -0.07 | 0.14 | -0.01 | 2.20 | 2.07 | 2.06 | 0.00 | 0.11 | -0.04 | 1.320 | 0.798 | 114.85 | 12.3 |
| 14.3 | 1.14 | 1.06 | 1.02 | -0.03 | 0.04 | -0.04 | 2.21 | 1.97 | 1.88 | 0.05 | 0.23 | -0.05 | 1.296 | 0.779 | 112.83 | 11.8 |
| 14.5 | 1.13 | 0.84 | 1.03 | -0.05 | 0.00 | -0.06 | 2.01 | 2.35 | 1.97 | 0.08 | 0.11 | -0.03 | 1.290 | 0.818 | 120.15 | 12.7 |
| 15.0 | 1.02 | 0.88 | 1.02 | -0.10 | -0.10 | 0.00 | 2.05 | 1.81 | 1.96 | -0.10 | 0.16 | -0.15 | 1.254 | 0.774 | 117.63 | 11.7 |
| 15.5 | 0.84 | 0.85 | 0.74 | 0.01 | -0.16 | 0.06 | 2.03 | 1.82 | 2.07 | -0.16 | -0.01 | -0.05 | 1.214 | 0.814 | 127.83 | 12.8 |
| 16.0 | 0.83 | 0.79 | 0.74 | 0.00 | -0.17 | 0.07 | 2.04 | 1.91 | 1.85 | -0.12 | 0.02 | -0.07 | 1.200 | 0.805 | 130.60 | 12.6 |
| 16.5 | 0.52 | 0.53 | 0.66 | 0.03 | -0.07 | 0.02 | 1.62 | 1.75 | 1.72 | -0.14 | -0.03 | -0.13 | 1.086 | 0.781 | 130.59 | 12.4 |
| 17.0 | 0.58 | 0.57 | 0.56 | 0.12 | 0.02 | 0.05 | 1.68 | 1.50 | 1.67 | -0.02 | 0.06 | -0.06 | 1.068 | 0.756 | 130.30 | 11.9 |
| 17.5 | 0.45 | 0.59 | 0.62 | 0.05 | -0.02 | 0.08 | 1.75 | 1.57 | 1.62 | -0.02 | 0.16 | -0.07 | 1.070 | 0.770 | 136.50 | 12.2 |
| 18.0 | 0.42 | 0.61 | 0.53 | 0.09 | -0.13 | 0.06 | 1.67 | 1.59 | 1.73 | -0.12 | 0.02 | -0.01 | 1.063 | 0.781 | 142.42 | 12.7 |
| 18.5 | 0.10 | 0.50 | 0.39 | 0.08 | -0.11 | 0.06 | 1.67 | 1.55 | 1.66 | 0.04 | 0.05 | 0.02 | 0.997 | 0.816 | 152.91 | 14.5 |
| 19.0 | 0.30 | 0.48 | 0.32 | 0.10 | -0.11 | 0.13 | 1.49 | 1.60 | 1.60 | 0.12 | -0.08 | 0.03 | 0.994 | 0.787 | 151.49 | 13.8 |
| 19.5 | 0.24 | 0.31 | 0.24 | 0.02 | 0.01 | 0.05 | 1.41 | 1.54 | 1.50 | -0.01 | -0.07 | 0.04 | 0.941 | 0.789 | 155.86 | 14.3 |
| 20.0 | 0.08 | 0.09 | 0.09 | 0.01 | 0.00 | 0.04 | 1.32 | 1.35 | 1.37 | 0.08 | -0.01 | 0.02 | 0.848 | 0.794 | 160.99 | 16.2 |
| 20.5 | -0.01 | 0.02 | 0.00 | 0.01 | -0.06 | 0.04 | 1.15 | 1.23 | 1.22 | 0.08 | -0.02 | 0.01 | 0.776 | 0.773 | 160.54 | 17.3 |
| 21.0 | 0.11 | 0.09 | 0.05 | -0.04 | 0.01 | 0.04 | 1.04 | 1.00 | 0.93 | 0.02 | -0.03 | 0.02 | 0.733 | 0.675 | 143.59 | 15.3 |
| 21.5 | 0.11 | 0.08 | 0.12 | -0.04 | -0.04 | 0.02 | 0.98 | 0.95 | 0.94 | 0.03 | -0.01 | 0.05 | 0.729 | 0.656 | 142.98 | 14.8 |
| 22.0 | 0.06 | 0.04 | 0.11 | -0.02 | -0.01 | -0.01 | 0.89 | 0.87 | 0.87 | -0.01 | 0.00 | 0.03 | 0.690 | 0.634 | 141.41 | 15.3 |
| 22.5 | 0.10 | 0.05 | 0.10 | 0.01 | 0.00 | 0.00 | 0.76 | 0.72 | 0.81 | -0.01 | -0.04 | 0.00 | 0.651 | 0.585 | 133.35 | 15.2 |
| 23.0 | 0.16 | 0.12 | 0.09 | 0.01 | -0.02 | 0.01 | 0.70 | 0.72 | 0.78 | 0.02 | -0.05 | 0.00 | 0.660 | 0.556 | 129.61 | 13.9 |
| 23.5 | 0.12 | 0.15 | 0.11 | -0.02 | 0.01 | 0.03 | 0.66 | 0.64 | 0.65 | 0.03 | -0.04 | 0.03 | 0.628 | 0.518 | 123.46 | 14.0 |
| 24.0 | 0.24 | 0.20 | 0.20 | 0.01 | -0.01 | 0.02 | 0.58 | 0.60 | 0.57 | 0.02 | -0.03 | 0.03 | 0.646 | 0.450 | 109.46 | 11.3 |
| 24.5 | 0.24 | 0.22 | 0.23 | 0.01 | 0.01 | 0.00 | 0.58 | 0.56 | 0.52 | 0.00 | -0.03 | 0.03 | 0.643 | 0.428 | 106.34 | 10.8 |
| 25.0 | 0.25 | 0.23 | 0.26 | -0.02 | 0.01 | -0.02 | 0.50 | 0.49 | 0.50 | 0.00 | 0.01 | 0.02 | 0.634 | 0.392 | 99.32 | 10.2 |

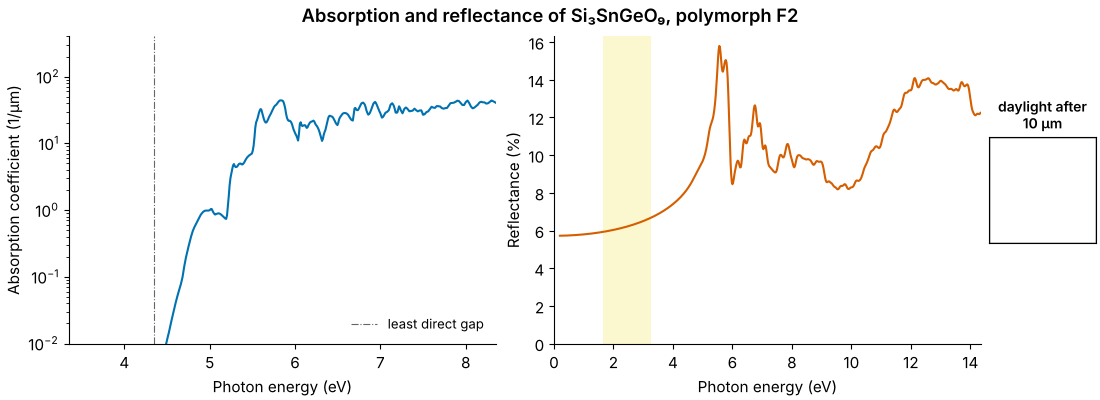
Ordering F2-205 (P1). The absorption coefficient of the mean permittivity (left), and the reflectance face on as a mean over polarisations, smoothed by 0.05 eV (middle), moved up by 0.76 eV to HSE06's gap. Yellow marks the visible range. The square is the colour of daylight after 10 µm of the crystal, with no loss to reflection.

Daylight that has passed 10 µm of the crystal has the CIELAB coordinates L* 100, a* 0, b* 0, which is colourless. With no shift it has L* 100, a* 0, b* 0, which is colourless. Daylight and the eye are the CIE's standards, D65 and the observer of 1931. Excitons, which are left out, absorb below the gap, and so could colour it.

These are the most prominent peaks of the mean ε₂ between bands below 14 eV, after smoothing by 0.1 eV. The shares are those of the transitions within 0.25 eV of each, by the shells on which they start and end.

| Energy (eV) | ε₂ | Largest shares |
| --- | --- | --- |
| 5.76 | 2.12 | O p → Sn p 22%, O p → O p 13% and Sn s → Sn p 11% |
| 6.80 | 1.75 | O p → Sn p 24%, O p → O p 16% and Sn s → Sn p 9% |
| 8.94 | 1.72 | O p → Sn p 31%, O p → O p 23% and O p → O s 11% |
| 12.14 | 2.61 | O p → O p 28%, O p → Si p 13% and O p → Ge p 10% |

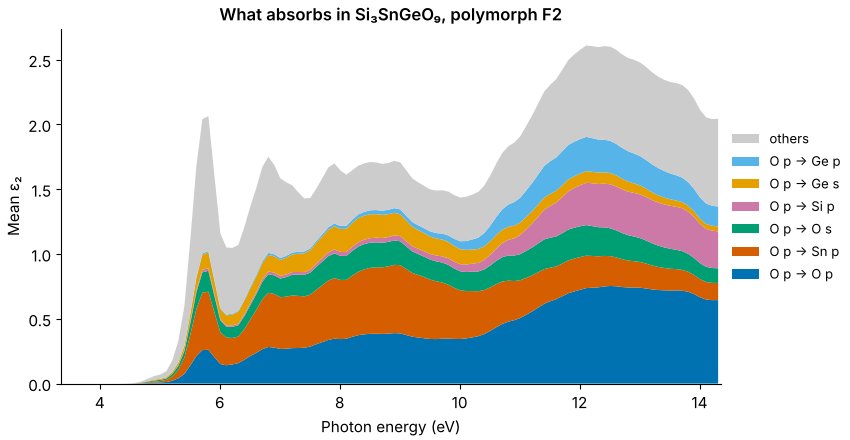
Ordering F2-205 (P1). The mean ε₂, moved up by 0.76 eV to HSE06's gap, smoothed by 0.1 eV and split by the shells on which its transitions start and end. The shares are those at the coarser mesh's points, by the states' weights in the atoms' spheres.

#### Energy loss and films

A fast electron loses energy in proportion to −Im(1/ε), which peaks at a plasmon, where ε₁ passes through zero. A peak at which ε₁ stays far from zero comes from transitions between bands, and the main plasmon can lie above the range shown. Local fields, which are left out, move such peaks, and transitions above 30 eV count here only by their static part. The curve is highest near the end of its range, and isn't reliable there, since local fields can damp such a rise strongly and the calculated bands are running out.

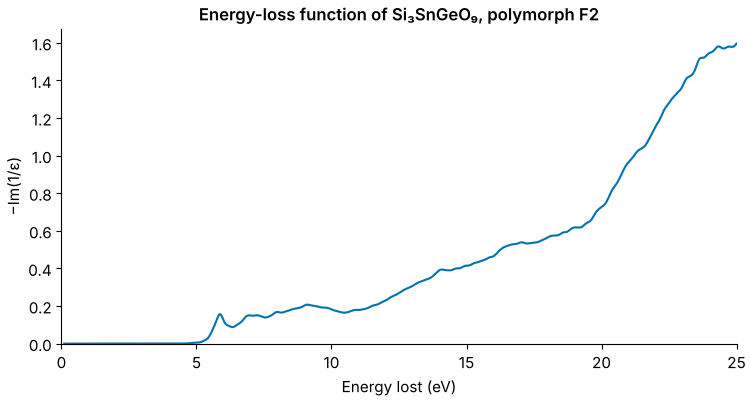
Ordering F2-205 (P1). The loss function of the mean permittivity, as fast electrons would see it at small angles, moved up by 0.76 eV to HSE06's gap, smoothed by 0.1 eV.

A free-standing film of thickness d passes the share |(1 − r²) e^(iδ) / (1 − r² e^(2iδ))|² of the light, with r = (√ε − 1)/(√ε + 1) and δ = 2π √ε d/λ. The table gives it in %, for the mean permittivity.

| Wavelength (nm) | 50 nm | 200 nm | 1000 nm |
| --- | --- | --- | --- |
| 193 | 24.7 | 0.5 | 0.0 |
| 248 | 79.0 | 77.4 | 29.0 |
| 355 | 76.0 | 98.4 | 79.1 |
| 405 | 78.2 | 81.6 | 81.7 |
| 486 | 81.9 | 80.6 | 95.1 |
| 589 | 85.9 | 96.2 | 80.6 |
| 656 | 88.0 | 100.0 | 99.8 |
| 1064 | 94.6 | 81.3 | 98.6 |
| 1550 | 97.3 | 80.4 | 97.3 |
| 2500 | 98.9 | 87.9 | 85.3 |

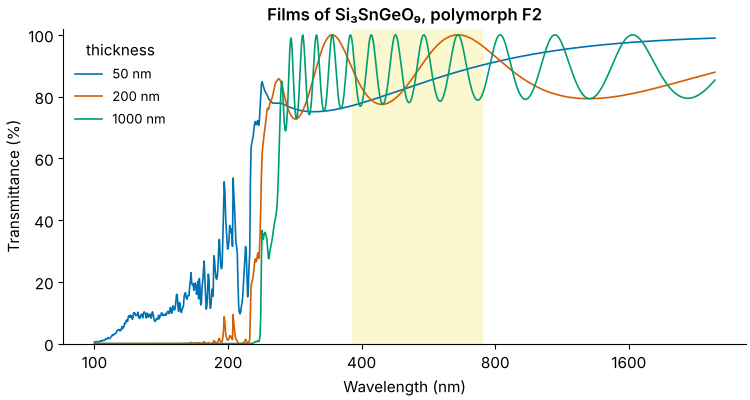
Ordering F2-205 (P1). The transmittance of free-standing films of fine grains, with their interference fringes, moved up by 0.76 eV to HSE06's gap. Yellow marks the visible range.

#### Refractive index

Under the gap the principal indices are the roots of the tensor's eigenvalues, and the birefringence is the greatest less the least. The lattice's part, which lowers the index in the infrared, is left out.

| Wavelength (nm) | Least | Middle | Greatest | Mean | Birefringence |
| --- | --- | --- | --- | --- | --- |
| 355 | 1.683 | 1.712 | 1.735 | 1.710 | 0.052 |
| 405 | 1.664 | 1.688 | 1.710 | 1.687 | 0.046 |
| 486 | 1.646 | 1.667 | 1.688 | 1.667 | 0.042 |
| 589 | 1.635 | 1.653 | 1.674 | 1.654 | 0.039 |
| 656 | 1.630 | 1.648 | 1.668 | 1.649 | 0.038 |
| 1064 | 1.619 | 1.635 | 1.654 | 1.636 | 0.036 |
| 1550 | 1.615 | 1.631 | 1.650 | 1.632 | 0.035 |
| 2500 | 1.613 | 1.628 | 1.648 | 1.630 | 0.035 |
| 5000 | 1.613 | 1.627 | 1.647 | 1.629 | 0.034 |

The Abbe number is (n₅₈₉ − 1)/(n₄₈₆ − n₆₅₆) = 0.6537/0.01838 = 36. Infrared phonons and excitons, which are missing, would both lower it.

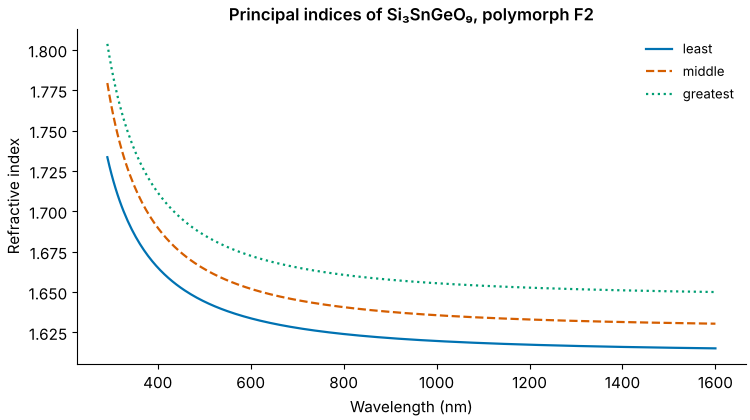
Ordering F2-205 (P1). The three principal refractive indices where the crystal doesn't absorb by direct transitions, moved up by 0.76 eV to HSE06's gap. The lattice's part is left out.

Up to 3.26 eV the mean permittivity fits Sellmeier's form n² = 1.7709 + 0.8819 λ²/(λ² − 0.02957), with λ in µm, and misses by 8.0e-05 as a root mean square. From it come the group index, n − λ dn/dλ, and the dispersion of the group velocity, λ³/(2πc²) d²n/dλ². The lattice's part, which turns the dispersion negative in the infrared, is left out.

| Wavelength (nm) | Index | Group index | Dispersion (fs²/mm) |
| --- | --- | --- | --- |
| 405 | 1.687 | 1.828 | 382 |
| 486 | 1.667 | 1.754 | 262 |
| 589 | 1.654 | 1.708 | 189 |
| 656 | 1.649 | 1.691 | 161 |
| 1064 | 1.636 | 1.651 | 87 |
| 1550 | 1.632 | 1.639 | 57 |
| 2500 | 1.630 | 1.633 | 35 |

#### Excitons

The gap is indirect, so this is the exciton between the two band edges, and not the one that light makes directly. The band structure's run gave the edges' curvatures along x, y and z, as inverse masses in units of the free electron's: 0.299, 0.341, 0.026 for holes and 1.459, 1.701, 1.307 for electrons. Their means are 0.222 and 1.489, so the reduced mass is μ = 1/(0.222 + 1.489) = 0.584. With the electronic permittivity ε = 2.65, the hydrogen model binds an exciton by 13.606 eV × μ/ε² = 1130 meV, at a radius of 0.529 Å × ε/μ = 2.4 Å. That radius is under 8 Å, the least at which the model is trusted here, so the number only says that the exciton is tightly bound.

#### Error bars

Each value was found again from the coarser mesh's spectrum, and with the gap raised by its own error bar. Its error bar is the root of the sum of the two changes' squares. That covers the sampling of the Brillouin zone alone, and not along a₃, where both meshes have the same count. The last column has each value with r²SCAN+rVV10's own gap, and so shows how much it hangs on the functional. Neither covers excitons, local fields or the lattice's motion.

|  | Finer mesh | Coarser mesh | Gap raised by its error bar | ± | With no shift |
| --- | --- | --- | --- | --- | --- |
| Mean electronic permittivity after the shift | 2.653 | 2.650 | 2.641 | 0.012 | 2.781 |
| Least principal permittivity | 2.599 | 2.597 | 2.589 | 0.011 | 2.719 |
| Greatest principal permittivity | 2.711 | 2.710 | 2.699 | 0.012 | 2.847 |
| Mean index at 589 nm | 1.6537 | 1.6530 | 1.6495 | 0.0043 | 1.7019 |
| Birefringence at 589 nm without local fields | 0.0389 | 0.0391 | 0.0384 | 0.0006 | 0.0458 |
| Abbe number | 35.6 | 35.6 | 36.5 | 0.9 | 26.7 |
| Energy at which absorption first reaches 1 per µm (eV) | 5.002 | 4.948 | 5.037 | 0.065 | 4.454 |
| Absorption 0.5 eV above the least direct gap (1/µm) | 0.66 | 0.50 | 0.67 | 0.16 | 0.55 |
| Absorption 1 eV above the least direct gap (1/µm) | 4.97 | 5.52 | 5.02 | 0.55 | 4.24 |
| Reflectance at 589 nm (%) | 6.07 | 6.06 | 6.01 | 0.06 | 6.75 |

The error bar of HSE06's gaps is the 0.0755 eV between its two meshes, and covers the mesh alone.

### Means over the orderings

The weights are scaled to add to one: 0.546, 0.266 and 0.188. The spread is the weighted standard deviation, and the error bar is the weighted mean of the orderings' own.

|  | F2-19 (P1) | F2-123 (P1) | F2-205 (P1) | Weighted mean | Spread |
| --- | --- | --- | --- | --- | --- |
| Gap in r²SCAN+rVV10 (eV) | 3.60 | 3.50 | 3.52 | 3.56 | 0.05 |
| Least direct gap in r²SCAN+rVV10 (eV) | 3.66 | 3.56 | 3.59 | 3.62 | 0.04 |
| Gap in HSE06 (eV) | 4.33 | 4.24 | 4.28 | 4.30 ± 0.07 | 0.04 |
| Least direct gap after the shift (eV) | 4.39 | 4.31 | 4.35 | 4.36 ± 0.07 | 0.03 |
| Change of the gap by spin–orbit coupling (eV) | -0.01 | -0.01 | -0.01 | -0.01 | 0.00 |
| Gap in HSE06 with r²SCAN's spin–orbit change (eV) | 4.32 | 4.23 | 4.27 | 4.29 ± 0.07 | 0.04 |
| Mean electronic permittivity after the shift | 2.65 | 2.65 | 2.65 | 2.65 ± 0.01 | 0.00 |
| Most that the missing bands could add to it, by the sum rule | 0.52 | 0.52 | 0.52 | 0.52 | 0.00 |
| Least principal permittivity | 2.60 | 2.59 | 2.60 | 2.59 ± 0.01 | 0.00 |
| Greatest principal permittivity | 2.71 | 2.70 | 2.71 | 2.71 ± 0.01 | 0.00 |
| Mean permittivity with no shift | 2.78 | 2.77 | 2.78 | 2.78 | 0.00 |
| Mean index at 589 nm | 1.654 | 1.653 | 1.654 | 1.654 ± 0.004 | 0.001 |
| Birefringence at 589 nm without local fields | 0.040 | 0.040 | 0.039 | 0.040 ± 0.001 | 0.000 |
| Abbe number | 34 | 34 | 36 | 34 ± 1 | 1 |
| Energy at which absorption first reaches 1 per µm (eV) | 4.82 | 4.65 | 5.00 | 4.81 ± 0.08 | 0.12 |
| Absorption 0.5 eV above the least direct gap (1/µm) | 1.3 | 2.1 | 0.7 | 1.4 ± 0.2 | 0.5 |
| Absorption 1 eV above the least direct gap (1/µm) | 11.0 | 8.0 | 5.0 | 9.1 ± 2.6 | 2.4 |
| Exciton's radius in the hydrogen model (Å) | 2.2 | 2.2 | 2.4 | 2.2 | 0.1 |
| Reflectance at 589 nm (%) | 6.1 | 6.1 | 6.1 | 6.1 ± 0.1 | 0.0 |

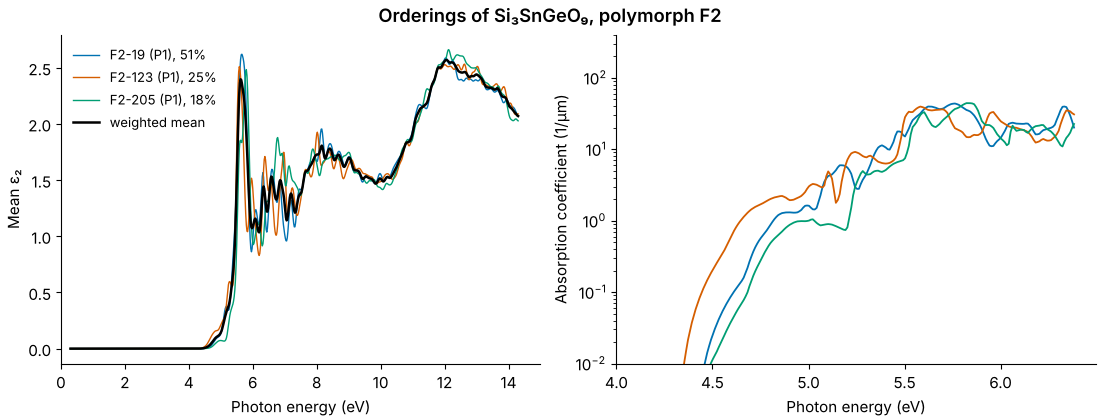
The mean ε₂ of each ordering, with the weight that it stands for at 300 K, and their weighted mean, smoothed by 0.05 eV (left), and each one's absorption near its edge (right). Any shift is each ordering's own.

### Limits

The least gap is 0.06 eV under the least direct one, and absorption between the two, which needs a phonon, is left out.

The shift rests on HSE06. Another hybrid can give another gap, which the error bars don't cover.

The exciton's radius is too small for the hydrogen model, so its binding is only a rough size.

Local fields differ between the axes, so they can change the birefringence by far more than its error bar here. A self-consistent response to a field includes them, and this spectrum doesn't.



Further known sources of error: the limited number of empty bands.

## Carrier masses

The bands are VASP's, in r²SCAN, with a Hubbard U where the polymorph has one.

### Carrier masses of Si3SnGeO9 (F2)

The values are means over the orderings F2-1 (6%), F2-19 (51%) and F2-123 (25%), by the shares that they stand for at 300 K. The other 18% of the polymorph is left out, and may differ. Each is treated as a perfect crystal, so the scattering by disorder among them is left out.

### Ordering F2-1

#### The bands

The cell, in Å, is the one relaxed in r²SCAN+rVV10, with 28 atoms. Tensors below are in its Cartesian frame, directions in square brackets are the nearest short multiples of its vectors, within 8°, and k-points are fractions of its reciprocal vectors.

```
    4.8780    -0.0013    -0.0069
    0.2801     8.3149     0.0099
    0.7599     4.0378    10.2427
```

The density was found in r²SCAN without spin–orbit coupling, in VASP, with plane waves to 500 eV on a 5×4×3 mesh. rVV10, which serves the forces, is left out.

VASP printed these iterations, with the energy, its change and the residuals:

```
       N       E                     dE             d eps       ncg     rms          rms(c)
DAV:   1    -0.307936564031E+03   -0.30794E+03   -0.56691E+00 13168   0.256E+01    0.531E+00
DAV:   2    -0.307904770557E+03    0.31793E-01   -0.68942E-01 14528   0.878E+00    0.427E+00
DAV:   3    -0.307909727202E+03   -0.49566E-02   -0.26880E-01 14568   0.492E+00    0.118E+00
DAV:   4    -0.307904226957E+03    0.55002E-02   -0.55015E-02 14808   0.326E+00    0.530E-01
DAV:   5    -0.307904127475E+03    0.99482E-04   -0.48638E-03 14296   0.527E-01    0.191E-01
DAV:   6    -0.307904148165E+03   -0.20690E-04   -0.63295E-04 10648   0.287E-01    0.864E-02
DAV:   7    -0.307904098937E+03    0.49228E-04   -0.21458E-04  7928   0.174E-01    0.449E-02
DAV:   8    -0.307904041293E+03    0.57644E-04   -0.13138E-04  7416   0.155E-01    0.216E-02
DAV:   9    -0.307904004944E+03    0.36350E-04   -0.75267E-05  6680   0.106E-01    0.142E-02
DAV:  10    -0.307903996845E+03    0.80987E-05   -0.32174E-05  5840   0.980E-02    0.302E-03
DAV:  11    -0.307903995342E+03    0.15030E-05   -0.27577E-05  5536   0.857E-02
   1 F= -.30790400E+03 E0= -.30790400E+03  d E =-.710881E-20
```

Transport needs the bands' slopes within a few kT of each edge, which a uniform mesh smooths over where a valley is narrow. So the levels were found on an 8×6×4 mesh, and its spacing was then halved, up to three times, wherever a band bends sharply near an edge. That gave 153 distinct k-points, 100 of them on the uniform mesh. 2 valence and 3 conduction bands come within 1.2 eV of the edges, and BoltzTraP2 fitted each by a Fourier series that reaches 86 Å in real space. The density, the levels and the fit took 1547 s on 16 CPUs (AMD EPYC).

These are the levels in eV that VASP returned at those k-points, beginning with the nearest to either edge. V1 is the highest valence level and C1 the lowest conduction level.

| k | V2 | V1 | C1 | C2 | C3 |
| --- | --- | --- | --- | --- | --- |
| (0, 0, 0.5) | 0.8633 | 1.6131 | 5.7092 | 6.5151 | 7.1280 |
| (0.5, 0, 0) | 1.4687 | 2.0094 | 6.3977 | 6.7691 | 7.3576 |
| (0.5, 0, 0.25) | 1.4734 | 2.0082 | 6.4235 | 6.7872 | 7.3216 |
| (0.5, 0, 0.5) | 1.4781 | 2.0070 | 6.4507 | 6.8074 | 7.2922 |
| (0.5, 0.167, 0.25) | 1.4809 | 1.9957 | 6.3660 | 6.8662 | 7.2553 |
| (0.5, 0.167, 0) | 1.4768 | 1.9944 | 6.3488 | 6.8461 | 7.2942 |
| (0.5, 0.167, 0.5) | 1.4851 | 1.9937 | 6.3913 | 6.9008 | 7.2422 |
| (0.5, 0.167, −0.25) | 1.4810 | 1.9925 | 6.3733 | 6.8783 | 7.2885 |
| (0, 0.083, 0.5) | 0.8652 | 1.6088 | 5.7345 | 6.5253 | 7.0667 |
| (0, 0, 0.375) | 0.8487 | 1.6111 | 5.7418 | 6.5116 | 7.0493 |
| (0, 0.083, −0.375) | 0.8581 | 1.6096 | 5.7470 | 6.5173 | 7.0938 |
| (0.062, 0, 0.5) | 0.8877 | 1.6280 | 5.7482 | 6.5237 | 7.0492 |
| (0.5, 0.333, 0.5) | 1.5000 | 1.9667 | 6.3327 | 6.9632 | 7.2652 |
| (0.5, 0.333, 0.25) | 1.4970 | 1.9666 | 6.3114 | 6.9278 | 7.2773 |
| (0.5, 0.333, −0.25) | 1.4975 | 1.9630 | 6.3122 | 6.9615 | 7.2700 |
| (0.5, 0.333, 0) | 1.4944 | 1.9629 | 6.2917 | 6.9243 | 7.2830 |
| (0.062, −0.083, 0.5) | 0.8913 | 1.6266 | 5.7631 | 6.5395 | 7.1297 |
| (0.062, 0, −0.375) | 0.8782 | 1.6264 | 5.7646 | 6.5296 | 7.1284 |
| (0.5, 0.5, 0.5) | 1.5078 | 1.9528 | 6.3175 | 6.9560 | 7.2990 |
| (0.5, 0.5, 0.25) | 1.5061 | 1.9495 | 6.2947 | 6.9473 | 7.3004 |
| (0.375, 0, −0.25) | 1.3881 | 1.9487 | 6.3632 | 6.7723 | 7.0874 |
| (0.375, 0, 0) | 1.3776 | 1.9482 | 6.3506 | 6.7765 | 7.1591 |
| (0.375, 0, 0.5) | 1.3928 | 1.9475 | 6.4217 | 6.7823 | 6.9909 |
| (0.375, 0, 0.25) | 1.3826 | 1.9469 | 6.4047 | 6.7906 | 7.0384 |
| (0.5, 0.5, 0) | 1.5042 | 1.9462 | 6.2728 | 6.9375 | 7.2997 |
| (0.375, −0.167, −0.25) | 1.3913 | 1.9432 | 6.2975 | 7.0098 | 7.0685 |
| (0.375, −0.167, 0.5) | 1.3962 | 1.9423 | 6.3475 | 6.9365 | 7.0705 |
| (0.375, −0.167, 0) | 1.3827 | 1.9411 | 6.2977 | 7.0301 | 7.0751 |
| (0.375, −0.167, 0.25) | 1.3875 | 1.9402 | 6.3474 | 6.9578 | 7.0687 |
| (0.062, 0.083, −0.375) | 0.8852 | 1.6220 | 5.7800 | 6.5286 | 7.0269 |
| (0.062, 0.083, 0.5) | 0.8881 | 1.6210 | 5.7827 | 6.5271 | 6.9583 |
| (0, 0.083, 0.375) | 0.8452 | 1.6045 | 5.7850 | 6.5237 | 6.9773 |
| (0.062, −0.083, 0.375) | 0.8807 | 1.6270 | 5.7903 | 6.5206 | 7.0369 |
| (0.375, 0.167, 0) | 1.3905 | 1.9270 | 6.4057 | 6.6301 | 7.2229 |
| (0.375, 0.167, 0.25) | 1.3935 | 1.9270 | 6.4278 | 6.6735 | 7.1160 |
| (0.375, 0.167, 0.5) | 1.4034 | 1.9264 | 6.4525 | 6.6972 | 7.0369 |
| (0.375, 0.167, −0.25) | 1.4004 | 1.9263 | 6.4305 | 6.6435 | 7.1295 |
| (0.062, 0, 0.375) | 0.8704 | 1.6258 | 5.7946 | 6.5090 | 6.9524 |
| (0.062, −0.083, −0.375) | 0.8768 | 1.6227 | 5.7969 | 6.5485 | 7.0888 |
| (0, 0.167, −0.375) | 0.8709 | 1.6004 | 5.8005 | 6.5412 | 7.0152 |
| (0.375, −0.333, 0.5) | 1.4100 | 1.9161 | 6.3325 | 6.8827 | 7.3375 |
| (0.375, −0.333, −0.25) | 1.4074 | 1.9147 | 6.2923 | 6.9386 | 7.3276 |
| (0.375, −0.333, 0.25) | 1.4041 | 1.9131 | 6.3307 | 6.8684 | 7.3292 |
| (0.375, −0.333, 0) | 1.4015 | 1.9119 | 6.2900 | 6.9231 | 7.3187 |
| (0, 0.167, 0.5) | 0.8708 | 1.5970 | 5.8080 | 6.5537 | 6.9744 |
| (0.375, 0.333, 0.25) | 1.4107 | 1.8994 | 6.3916 | 6.6925 | 7.2421 |
| (0.375, 0.333, 0.5) | 1.4184 | 1.8991 | 6.3940 | 6.7616 | 7.1674 |
| (0, 0.083, −0.25) | 0.8274 | 1.6066 | 5.8199 | 6.4996 | 6.9893 |
| (0.375, 0.333, 0) | 1.4103 | 1.8969 | 6.3741 | 6.6756 | 7.2850 |
| (0.375, 0.333, −0.25) | 1.4179 | 1.8966 | 6.3767 | 6.7402 | 7.2013 |
| (0.375, 0.5, 0.5) | 1.4218 | 1.8939 | 6.3560 | 6.8180 | 7.3318 |
| (0.062, −0.167, 0.5) | 0.8981 | 1.6170 | 5.8250 | 6.5719 | 7.0851 |
| (0.375, 0.5, 0.25) | 1.4164 | 1.8922 | 6.3543 | 6.7686 | 7.3475 |
| (0.375, 0.5, −0.25) | 1.4217 | 1.8905 | 6.3239 | 6.8486 | 7.3303 |
| (0.375, 0.5, 0) | 1.4165 | 1.8888 | 6.3212 | 6.7967 | 7.3493 |
| (0, 0, 0.25) | 0.8129 | 1.6063 | 5.8322 | 6.4928 | 6.9148 |
| (0.062, −0.167, 0.375) | 0.8943 | 1.6199 | 5.8327 | 6.5478 | 7.0824 |
| (0.062, 0.083, −0.25) | 0.8588 | 1.6194 | 5.8369 | 6.5224 | 7.0734 |
| (0.062, 0, −0.25) | 0.8473 | 1.6220 | 5.8389 | 6.5236 | 6.9958 |
| (0.062, 0.167, −0.375) | 0.8961 | 1.6107 | 5.8424 | 6.5466 | 6.9224 |
| (0.062, 0.083, 0.375) | 0.8660 | 1.6168 | 5.8457 | 6.5127 | 6.8796 |
| (0, 0.167, −0.25) | 0.8485 | 1.6000 | 5.8516 | 6.5200 | 7.0244 |
| (0.125, 0, −0.375) | 0.9527 | 1.6692 | 5.8570 | 6.5660 | 7.0157 |
| (0.125, 0, 0.5) | 0.9577 | 1.6702 | 5.8592 | 6.5495 | 6.9461 |
| (0.125, −0.083, 0.5) | 0.9615 | 1.6711 | 5.8620 | 6.5683 | 7.0463 |
| (0.062, 0.167, 0.5) | 0.8928 | 1.6074 | 5.8639 | 6.5479 | 6.8715 |
| (0, 0.167, 0.375) | 0.8485 | 1.5917 | 5.8721 | 6.5473 | 6.9165 |
| (0.062, −0.167, −0.375) | 0.8813 | 1.6119 | 5.8725 | 6.5787 | 7.0236 |
| (0.062, −0.083, 0.25) | 0.8505 | 1.6238 | 5.8739 | 6.4881 | 6.9295 |
| (0.062, 0.167, −0.25) | 0.8770 | 1.6106 | 5.8783 | 6.5364 | 6.9707 |
| (0.125, 0.083, −0.375) | 0.9577 | 1.6623 | 5.8832 | 6.5586 | 6.9207 |
| (0, 0.083, 0.25) | 0.8088 | 1.5994 | 5.8863 | 6.4958 | 6.8691 |
| (0.062, 0, 0.25) | 0.8355 | 1.6212 | 5.8942 | 6.4743 | 6.8528 |
| (0.062, −0.167, 0.25) | 0.8716 | 1.6191 | 5.8956 | 6.5126 | 7.0160 |
| (0, 0.25, −0.375) | 0.8839 | 1.5856 | 5.8970 | 6.5795 | 6.9038 |
| (0.125, 0.083, 0.5) | 0.9579 | 1.6612 | 5.9019 | 6.5463 | 6.8569 |
| (0.125, −0.083, 0.375) | 0.9502 | 1.6710 | 5.9036 | 6.5347 | 6.9677 |
| (0.125, 0, −0.25) | 0.9295 | 1.6657 | 5.9085 | 6.5711 | 7.0257 |
| (0.125, −0.167, 0.5) | 0.9686 | 1.6637 | 5.9086 | 6.5991 | 7.1452 |
| (0.25, 0, 0.5) | 1.1811 | 1.8074 | 6.2062 | 6.6688 | 6.8019 |
| (0.25, 0, −0.25) | 1.1699 | 1.8067 | 6.1570 | 6.7316 | 6.8914 |
| (0.25, −0.167, 0.5) | 1.1869 | 1.8051 | 6.1851 | 6.6890 | 7.0695 |
| (0.25, 0, 0.25) | 1.1576 | 1.8039 | 6.3152 | 6.5938 | 6.7853 |
| (0.25, −0.167, 0.25) | 1.1700 | 1.8034 | 6.2830 | 6.5882 | 7.0364 |
| (0.25, 0, 0) | 1.1461 | 1.8031 | 6.2325 | 6.7290 | 6.8393 |
| (0.25, −0.167, −0.25) | 1.1749 | 1.8022 | 6.1661 | 6.7780 | 7.0915 |
| (0.125, 0, 0.375) | 0.9414 | 1.6680 | 5.9172 | 6.5195 | 6.8730 |
| (0.25, −0.167, 0) | 1.1578 | 1.8005 | 6.2445 | 6.6995 | 7.0372 |
| (0, 0.25, 0.5) | 0.8787 | 1.5805 | 5.9225 | 6.5921 | 6.8773 |
| (0, 0.25, −0.25) | 0.8705 | 1.5877 | 5.9240 | 6.5528 | 6.9282 |
| (0, 0.083, −0.125) | 0.7899 | 1.6015 | 5.9341 | 6.4576 | 6.8611 |
| (0.25, 0.167, −0.25) | 1.1850 | 1.7840 | 6.2665 | 6.6195 | 6.8190 |
| (0.25, 0.167, 0.5) | 1.1898 | 1.7825 | 6.3518 | 6.6303 | 6.6672 |
| (0.25, 0.167, 0) | 1.1612 | 1.7814 | 6.2968 | 6.6225 | 6.8744 |
| (0.25, 0.167, 0.25) | 1.1662 | 1.7799 | 6.3960 | 6.6317 | 6.6804 |
| (0.062, 0.083, −0.125) | 0.8232 | 1.6146 | 5.9389 | 6.4958 | 6.9047 |
| (0.25, −0.333, 0.25) | 1.1920 | 1.7782 | 6.3379 | 6.5864 | 7.2824 |
| (0.25, −0.333, 0.5) | 1.2017 | 1.7775 | 6.2737 | 6.6939 | 7.2443 |
| (0.25, −0.333, 0) | 1.1857 | 1.7750 | 6.3207 | 6.6333 | 7.2933 |
| (0.25, −0.333, −0.25) | 1.1955 | 1.7744 | 6.2658 | 6.7364 | 7.2380 |
| (0.062, 0.25, −0.375) | 0.9082 | 1.5950 | 5.9467 | 6.5804 | 6.8171 |
| (0, 0.167, −0.125) | 0.8157 | 1.5959 | 5.9489 | 6.4837 | 6.9545 |
| (0.062, 0, −0.125) | 0.8117 | 1.6174 | 5.9505 | 6.4842 | 6.8446 |
| (0, 0, 0.125) | 0.7754 | 1.6015 | 5.9534 | 6.4391 | 6.8035 |
| (0.062, 0.083, 0.25) | 0.8307 | 1.6121 | 5.9541 | 6.4693 | 6.8086 |
| (0.062, 0.25, −0.25) | 0.8970 | 1.5972 | 5.9595 | 6.5653 | 6.8549 |
| (0.062, 0.167, −0.125) | 0.8456 | 1.6070 | 5.9622 | 6.5144 | 7.0069 |
| (0.25, 0.333, 0) | 1.1902 | 1.7552 | 6.4201 | 6.5316 | 6.9472 |
| (0.25, 0.333, −0.25) | 1.2074 | 1.7551 | 6.4566 | 6.5209 | 6.8421 |
| (0.25, 0.333, 0.25) | 1.1886 | 1.7542 | 6.4532 | 6.5739 | 6.8600 |
| (0.25, 0.333, 0.5) | 1.2057 | 1.7540 | 6.4854 | 6.5952 | 6.7404 |
| (0.25, 0.5, 0.25) | 1.2022 | 1.7529 | 6.4323 | 6.5651 | 7.0865 |
| (0.25, 0.5, 0) | 1.2032 | 1.7513 | 6.4281 | 6.5475 | 7.0919 |
| (0.25, 0.5, 0.5) | 1.2118 | 1.7513 | 6.4010 | 6.6617 | 6.9924 |
| (0.25, 0.5, −0.25) | 1.2129 | 1.7497 | 6.3958 | 6.6378 | 7.0087 |
| (0.125, 0.167, −0.25) | 0.9523 | 1.6493 | 5.9700 | 6.5676 | 6.8835 |
| (0, 0.167, 0.25) | 0.8164 | 1.5875 | 5.9754 | 6.5007 | 6.8633 |
| (0.062, 0.25, 0.5) | 0.9006 | 1.5904 | 5.9846 | 6.5781 | 6.7882 |
| (0.188, 0, 0.5) | 1.0616 | 1.7330 | 6.0235 | 6.5944 | 6.8599 |
| (0.188, 0, −0.375) | 1.0594 | 1.7328 | 6.0007 | 6.6248 | 6.9136 |
| (0.125, 0.167, 0.5) | 0.9626 | 1.6464 | 5.9876 | 6.5579 | 6.7789 |
| (0.188, 0.083, −0.375) | 1.0636 | 1.7242 | 6.0388 | 6.6110 | 6.8238 |
| (0.188, 0.083, 0.5) | 1.0629 | 1.7230 | 6.0745 | 6.5870 | 6.7700 |
| (0, 0.25, −0.125) | 0.8458 | 1.5857 | 5.9975 | 6.5173 | 6.9514 |
| (0.125, −0.167, −0.25) | 0.9373 | 1.6559 | 6.0014 | 6.6059 | 7.0239 |
| (0.125, −0.167, 0.25) | 0.9427 | 1.6644 | 6.0039 | 6.5097 | 7.0035 |
| (0.125, 0, 0.25) | 0.9129 | 1.6640 | 6.0183 | 6.4692 | 6.8140 |
| (0.062, 0.25, −0.125) | 0.8731 | 1.5957 | 6.0192 | 6.5428 | 6.8956 |
| (0, 0, 0) | 0.7593 | 1.5996 | 6.0254 | 6.3898 | 6.7652 |
| (0, 0.333, −0.25) | 0.8880 | 1.5728 | 6.0289 | 6.5939 | 6.8085 |
| (0, 0.167, 0) | 0.7922 | 1.5905 | 6.0538 | 6.4295 | 6.8728 |
| (0.125, 0, 0) | 0.8834 | 1.6596 | 6.0951 | 6.4752 | 6.7996 |
| (0.125, −0.167, 0) | 0.9104 | 1.6566 | 6.1444 | 6.4544 | 6.9297 |
| (0, 0.333, 0.5) | 0.8872 | 1.5636 | 6.0656 | 6.6212 | 6.7802 |
| (0.125, 0.167, 0) | 0.9047 | 1.6425 | 6.1219 | 6.5249 | 6.8505 |
| (0.125, 0.167, 0.25) | 0.9159 | 1.6396 | 6.1679 | 6.4621 | 6.7464 |
| (0.125, −0.333, 0.25) | 0.9771 | 1.6387 | 6.1265 | 6.5693 | 7.0143 |
| (0.125, −0.333, 0) | 0.9597 | 1.6346 | 6.2454 | 6.4781 | 7.0433 |
| (0.125, −0.333, 0.5) | 0.9856 | 1.6323 | 6.1038 | 6.6607 | 6.9758 |
| (0.125, −0.333, −0.25) | 0.9686 | 1.6282 | 6.1984 | 6.5841 | 7.0201 |
| (0.125, 0.333, −0.25) | 0.9846 | 1.6210 | 6.1719 | 6.6166 | 6.6985 |
| (0.125, 0.333, 0) | 0.9550 | 1.6203 | 6.2254 | 6.5900 | 6.7815 |
| (0.125, 0.5, 0) | 0.9832 | 1.6150 | 6.3119 | 6.5458 | 6.8023 |
| (0.125, 0.333, 0.5) | 0.9800 | 1.6149 | 6.2526 | 6.5836 | 6.6644 |
| (0.125, 0.333, 0.25) | 0.9506 | 1.6142 | 6.3346 | 6.5274 | 6.7364 |
| (0.125, 0.5, 0.25) | 0.9820 | 1.6128 | 6.2976 | 6.6226 | 6.7772 |
| (0.125, 0.5, −0.25) | 0.9934 | 1.6096 | 6.3698 | 6.5081 | 6.7822 |
| (0.125, 0.5, 0.5) | 0.9921 | 1.6072 | 6.3406 | 6.6255 | 6.7198 |
| (0, 0.333, 0) | 0.8567 | 1.5701 | 6.1465 | 6.5144 | 6.8607 |
| (0, 0.333, 0.25) | 0.8564 | 1.5608 | 6.2059 | 6.4954 | 6.8623 |
| (0, 0.5, 0) | 0.8891 | 1.5584 | 6.2232 | 6.6153 | 6.6552 |
| (0, 0.5, 0.25) | 0.8928 | 1.5523 | 6.2574 | 6.5733 | 6.6974 |
| (0, 0.5, 0.5) | 0.8961 | 1.5462 | 6.3093 | 6.5192 | 6.7241 |

BoltzTraP2 returned 2.0093 eV for the valence band's top and 5.7094 eV for the conduction band's bottom. Their difference is a gap of 3.700 eV, against 3.642 eV in the run that relaxed the cell, which had rVV10 and other settings. A semilocal gap is too narrow, and a hybrid functional widens it by mixing in exact exchange. In separate runs in our DFT code, the dielectric-dependent hybrid of r²SCAN made this state's gap 2.361 eV wider than r²SCAN did, so for transport the two sides were moved that much further apart. That matters only for carriers that heat excites across it, and leaves the masses as they are.

A series can swing between its points, so 40 further k-points beside the edges were calculated and kept out of the fit:

| k | V1 calculated | V1 fitted | C1 calculated | C1 fitted |
| --- | --- | --- | --- | --- |
| (−0.004, 0.007, 0.268) | 1.6068 | 1.6068 | 5.8181 | 5.8181 |
| (0.02, −0.019, 0.263) | 1.6091 | 1.6091 | 5.8256 | 5.8256 |
| (0.012, 0.047, 0.202) | 1.6015 | 1.6015 | 5.9121 | 5.9120 |
| (0.051, −0.038, 0.162) | 1.6146 | 1.6147 | 5.9489 | 5.9485 |
| (−0.004, 0.007, −0.482) | 1.6131 | 1.6131 | 5.7101 | 5.7100 |
| (0.02, −0.019, −0.487) | 1.6144 | 1.6145 | 5.7141 | 5.7140 |
| (0.012, 0.047, 0.452) | 1.6110 | 1.6110 | 5.7301 | 5.7301 |
| (0.051, −0.038, 0.412) | 1.6230 | 1.6230 | 5.7555 | 5.7556 |
| (−0.004, 0.174, −0.482) | 1.5968 | 1.5967 | 5.8106 | 5.8106 |
| (0.02, 0.148, −0.487) | 1.6007 | 1.6007 | 5.7930 | 5.7930 |
| (0.012, 0.214, 0.452) | 1.5854 | 1.5854 | 5.8966 | 5.8970 |
| (0.051, 0.129, 0.412) | 1.6066 | 1.6066 | 5.8495 | 5.8498 |
| (−0.004, 0.174, −0.232) | 1.5990 | 1.5991 | 5.8682 | 5.8680 |
| (0.02, 0.148, −0.237) | 1.6019 | 1.6020 | 5.8492 | 5.8491 |
| (0.012, 0.214, −0.298) | 1.5932 | 1.5932 | 5.8690 | 5.8695 |
| (0.051, 0.129, −0.338) | 1.6124 | 1.6123 | 5.8045 | 5.8047 |
| (0.121, 0.007, −0.482) | 1.6667 | 1.6667 | 5.8490 | 5.8492 |
| (0.145, −0.019, −0.487) | 1.6892 | 1.6892 | 5.8991 | 5.8991 |
| (0.137, 0.047, 0.452) | 1.6757 | 1.6757 | 5.9274 | 5.9275 |
| (0.176, −0.038, 0.412) | 1.7217 | 1.7217 | 6.0199 | 6.0228 |
| (0.496, 0.007, 0.018) | 2.0094 | 2.0093 | 6.3978 | 6.3977 |
| (−0.48, −0.019, 0.013) | 2.0075 | 2.0074 | 6.3976 | 6.3970 |
| (−0.488, 0.047, −0.048) | 2.0076 | 2.0075 | 6.3910 | 6.3906 |
| (−0.449, −0.038, −0.088) | 1.9968 | 1.9968 | 6.4012 | 6.3974 |
| (0.496, 0.007, 0.268) | 2.0080 | 2.0080 | 6.4263 | 6.4261 |
| (−0.48, −0.019, 0.263) | 2.0061 | 2.0061 | 6.4254 | 6.4255 |
| (−0.488, 0.047, 0.202) | 2.0076 | 2.0075 | 6.4040 | 6.4044 |
| (−0.449, −0.038, 0.162) | 1.9965 | 1.9964 | 6.4077 | 6.4061 |
| (0.496, 0.007, −0.482) | 2.0069 | 2.0069 | 6.4505 | 6.4504 |
| (−0.48, −0.019, −0.487) | 2.0051 | 2.0051 | 6.4508 | 6.4502 |
| (−0.488, 0.047, 0.452) | 2.0057 | 2.0057 | 6.4391 | 6.4395 |
| (−0.449, −0.038, 0.412) | 1.9950 | 1.9950 | 6.4470 | 6.4463 |
| (0.496, 0.174, 0.018) | 1.9931 | 1.9931 | 6.3473 | 6.3477 |
| (−0.48, 0.148, 0.013) | 1.9972 | 1.9971 | 6.3471 | 6.3464 |
| (−0.488, 0.214, −0.048) | 1.9858 | 1.9857 | 6.3260 | 6.3254 |
| (−0.449, 0.129, −0.088) | 1.9913 | 1.9913 | 6.3491 | 6.3479 |
| (0.496, 0.174, 0.268) | 1.9942 | 1.9943 | 6.3670 | 6.3670 |
| (−0.48, 0.148, 0.263) | 1.9980 | 1.9981 | 6.3666 | 6.3674 |
| (−0.488, 0.214, 0.202) | 1.9882 | 1.9882 | 6.3348 | 6.3350 |
| (−0.449, 0.129, 0.162) | 1.9933 | 1.9932 | 6.3451 | 6.3465 |

Over all the bands, weighted by how near each level is to its edge, the root mean square miss is 0.2 meV. The series doesn't overshoot the calculated edges.

#### Valleys and band edges

A valley is a minimum of a band's distance from the gap. Minima with a barrier of under 15 meV between them count as one valley, which is placed at a point of symmetry if it holds one, and its depth is that of its lowest point. These lie within 0.3 eV of their edge. Copies are those that symmetry makes, less any that are joined in that way, and more copies or bands hold more carriers at the same energy.

| Carriers | k | Depth (eV) | Copies | Bands |
| --- | --- | --- | --- | --- |
| holes | (0.5, 0, 0) | 0.000 | 1 | 1 |
| electrons | (0, 0, 0.5) | 0.000 | 1 | 1 |

The highest valence band is 0.46 eV wide among the calculated points, and the lowest conduction band 0.78 eV.

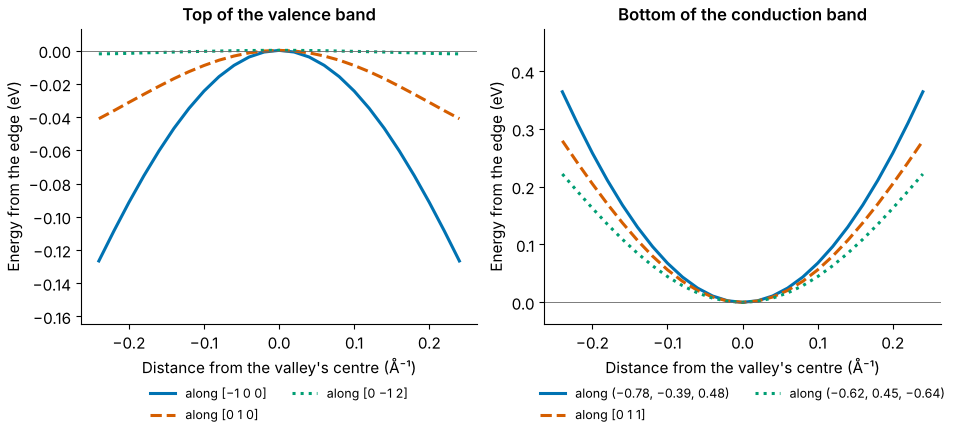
The interpolated bands of ordering F2-1 of Si3SnGeO9 (F2) near each edge, in r²SCAN, along the three principal axes of that side's conductivity. Thick lines are the band at the edge, and thin ones any of the next three that come into view. The two panels have their own scales.

The band at the holes' edge, in eV from that edge, through k = (0.5, 0, 0):

| Distance (Å⁻¹) | Along [−1 0 0] | Along [0 1 0] | Along [0 −1 2] |
| --- | --- | --- | --- |
| −0.24 | −0.1266 | −0.0410 | −0.0020 |
| −0.22 | −0.1086 | −0.0362 | −0.0019 |
| −0.20 | −0.0914 | −0.0312 | −0.0017 |
| −0.18 | −0.0753 | −0.0263 | −0.0014 |
| −0.16 | −0.0604 | −0.0215 | −0.0012 |
| −0.14 | −0.0468 | −0.0169 | −0.0009 |
| −0.12 | −0.0348 | −0.0127 | −0.0007 |
| −0.10 | −0.0244 | −0.0090 | −0.0005 |
| −0.08 | −0.0157 | −0.0058 | −0.0003 |
| −0.06 | −0.0089 | −0.0033 | −0.0001 |
| −0.04 | −0.0039 | −0.0014 | 0.0000 |
| −0.02 | −0.0009 | −0.0003 | 0.0001 |
| 0.00 | 0.0001 | 0.0001 | 0.0001 |
| 0.02 | −0.0009 | −0.0003 | 0.0001 |
| 0.04 | −0.0039 | −0.0014 | 0.0000 |
| 0.06 | −0.0089 | −0.0033 | −0.0001 |
| 0.08 | −0.0157 | −0.0058 | −0.0003 |
| 0.10 | −0.0244 | −0.0090 | −0.0005 |
| 0.12 | −0.0348 | −0.0127 | −0.0007 |
| 0.14 | −0.0468 | −0.0169 | −0.0009 |
| 0.16 | −0.0604 | −0.0215 | −0.0012 |
| 0.18 | −0.0753 | −0.0263 | −0.0014 |
| 0.20 | −0.0914 | −0.0312 | −0.0017 |
| 0.22 | −0.1086 | −0.0362 | −0.0019 |
| 0.24 | −0.1266 | −0.0410 | −0.0020 |

Its rise is its mean move away from the gap at ±0.04 Å⁻¹, and a parabola has m/mₑ = 3.81 eV Å² × k² over that rise. These masses are the fitted series' at this one point, and the next section's average over all the warm carriers.

| Along | Rise (meV) | Mass (mₑ) |
| --- | --- | --- |
| [−1 0 0] | 4.00 | 1.5 |
| [0 1 0] | 1.50 | 4.1 |
| [0 −1 2] | 0.10 | flat |

The band at the electrons' edge, in eV from that edge, through k = (0, 0, 0.5):

| Distance (Å⁻¹) | Along (−0.78, −0.39, 0.48) | Along [0 1 1] | Along (−0.62, 0.45, −0.64) |
| --- | --- | --- | --- |
| −0.24 | 0.3644 | 0.2795 | 0.2220 |
| −0.22 | 0.3098 | 0.2416 | 0.1920 |
| −0.20 | 0.2583 | 0.2050 | 0.1628 |
| −0.18 | 0.2111 | 0.1701 | 0.1350 |
| −0.16 | 0.1683 | 0.1374 | 0.1089 |
| −0.14 | 0.1301 | 0.1072 | 0.0848 |
| −0.12 | 0.0965 | 0.0799 | 0.0632 |
| −0.10 | 0.0676 | 0.0561 | 0.0444 |
| −0.08 | 0.0435 | 0.0362 | 0.0286 |
| −0.06 | 0.0245 | 0.0204 | 0.0161 |
| −0.04 | 0.0108 | 0.0090 | 0.0071 |
| −0.02 | 0.0025 | 0.0021 | 0.0016 |
| 0.00 | −0.0002 | −0.0002 | −0.0002 |
| 0.02 | 0.0025 | 0.0021 | 0.0016 |
| 0.04 | 0.0108 | 0.0090 | 0.0071 |
| 0.06 | 0.0245 | 0.0204 | 0.0161 |
| 0.08 | 0.0435 | 0.0362 | 0.0286 |
| 0.10 | 0.0676 | 0.0561 | 0.0444 |
| 0.12 | 0.0965 | 0.0799 | 0.0632 |
| 0.14 | 0.1301 | 0.1072 | 0.0848 |
| 0.16 | 0.1683 | 0.1374 | 0.1089 |
| 0.18 | 0.2111 | 0.1701 | 0.1350 |
| 0.20 | 0.2583 | 0.2050 | 0.1628 |
| 0.22 | 0.3098 | 0.2416 | 0.1920 |
| 0.24 | 0.3644 | 0.2795 | 0.2220 |

Its rises and masses are found in the same way.

| Along | Rise (meV) | Mass (mₑ) |
| --- | --- | --- |
| (−0.78, −0.39, 0.48) | 11.00 | 0.55 |
| [0 1 1] | 9.20 | 0.66 |
| (−0.62, 0.45, −0.64) | 7.30 | 0.84 |

#### Effective masses

The mass that counts for conduction averages over every valley and band that the carriers occupy. With one time τ between collisions, σ = ne²τ/m, so the calculated σ/τ and n give the tensor 1/m without any knowledge of τ.

For holes at 300 K, BoltzTraP2 returned these densities and conductivities, with σ/τ in 10¹⁶ S/(m s):

| Fermi level into the band (eV) | Holes per cm³ | xx | xy | xz | yy | yz | zz |
| --- | --- | --- | --- | --- | --- | --- | --- |
| −0.260 | 1.26×10¹⁶ | 0.0211 | −0.0009 | 0.0000 | 0.0046 | 0.0000 | 0.0000 |
| −0.240 | 2.73×10¹⁶ | 0.0458 | −0.0020 | −0.0001 | 0.0099 | 0.0000 | 0.0001 |
| −0.220 | 5.92×10¹⁶ | 0.0992 | −0.0044 | −0.0002 | 0.0215 | 0.0000 | 0.0001 |
| −0.200 | 1.28×10¹⁷ | 0.2151 | −0.0096 | −0.0004 | 0.0466 | 0.0000 | 0.0003 |
| −0.180 | 2.78×10¹⁷ | 0.4660 | −0.0207 | −0.0008 | 0.1010 | −0.0001 | 0.0006 |
| −0.160 | 6.03×10¹⁷ | 1.0097 | −0.0449 | −0.0018 | 0.2188 | −0.0002 | 0.0013 |
| −0.140 | 1.31×10¹⁸ | 2.1862 | −0.0972 | −0.0039 | 0.4735 | −0.0004 | 0.0028 |
| −0.120 | 2.82×10¹⁸ | 4.7275 | −0.2099 | −0.0084 | 1.0229 | −0.0009 | 0.0060 |
| −0.100 | 6.09×10¹⁸ | 10.1945 | −0.4516 | −0.0181 | 2.2010 | −0.0018 | 0.0130 |
| −0.080 | 1.31×10¹⁹ | 21.8546 | −0.9628 | −0.0387 | 4.6965 | −0.0038 | 0.0277 |
| −0.060 | 2.77×10¹⁹ | 46.2811 | −2.0160 | −0.0818 | 9.8483 | −0.0078 | 0.0582 |
| −0.040 | 5.73×10¹⁹ | 95.6557 | −4.0698 | −0.1679 | 19.9442 | −0.0149 | 0.1180 |

Between those rows, the 1.0×10¹⁷ holes per cm³ of a net doping of 10¹⁷ have this σ/τ, in the same unit:

```
    0.167478    -0.007452    -0.000298
   -0.007452     0.036302    -0.000031
   -0.000298    -0.000031     0.000214
```

Dividing by ne²/mₑ = 0.2818, also in that unit, gives 1/m in 1/mₑ:

```
    0.59433    -0.02645    -0.00106
   -0.02645     0.12882    -0.00011
   -0.00106    -0.00011     0.00076
```

Its principal masses are 1.7 along [1 0 0], 7.9 along [0 1 0] and over 30 along [0 −1 2]. The conductivity mass of grains side by side is their harmonic mean, 4.14 mₑ. The Fermi level lies 0.206 eV from the edge, inside the gap, where one parabolic band of free electrons would hold 8.53×10¹⁵ per cm³. The density-of-states mass is therefore (1.00×10¹⁷/8.53×10¹⁵)^(2/3) = 5.16 mₑ.

With four different tenths of the k-points left out of the fit, though never the two at the edges, the conductivity mass is 4.144, 4.147, 4.145 and 4.147. Its largest change, 0.0030 mₑ, is taken as the error from the sampling.

For electrons at 300 K, BoltzTraP2 returned these densities and conductivities, with σ/τ in 10¹⁶ S/(m s):

| Fermi level into the band (eV) | Electrons per cm³ | xx | xy | xz | yy | yz | zz |
| --- | --- | --- | --- | --- | --- | --- | --- |
| −0.180 | 1.37×10¹⁶ | 0.0579 | 0.0070 | −0.0093 | 0.0546 | 0.0013 | 0.0531 |
| −0.160 | 2.97×10¹⁶ | 0.1255 | 0.0152 | −0.0201 | 0.1184 | 0.0028 | 0.1151 |
| −0.140 | 6.43×10¹⁶ | 0.2717 | 0.0329 | −0.0436 | 0.2564 | 0.0060 | 0.2493 |
| −0.120 | 1.39×10¹⁷ | 0.5879 | 0.0713 | −0.0943 | 0.5548 | 0.0130 | 0.5394 |
| −0.100 | 3.01×10¹⁷ | 1.2692 | 0.1539 | −0.2036 | 1.1978 | 0.0280 | 1.1645 |
| −0.080 | 6.46×10¹⁷ | 2.7278 | 0.3309 | −0.4376 | 2.5743 | 0.0602 | 2.5024 |
| −0.060 | 1.38×10¹⁸ | 5.8073 | 0.7050 | −0.9321 | 5.4806 | 0.1280 | 5.3264 |
| −0.040 | 2.88×10¹⁸ | 12.1315 | 1.4749 | −1.9490 | 11.4496 | 0.2669 | 11.1222 |
| −0.020 | 5.82×10¹⁸ | 24.4742 | 2.9840 | −3.9396 | 23.1001 | 0.5359 | 22.4193 |
| 0.000 | 1.11×10¹⁹ | 46.6659 | 5.7185 | −7.5388 | 44.0503 | 1.0123 | 42.6813 |
| +0.020 | 1.98×10¹⁹ | 82.4514 | 10.1853 | −13.4004 | 77.8380 | 1.7573 | 75.2159 |
| +0.040 | 3.24×10¹⁹ | 133.8810 | 16.7259 | −21.9575 | 126.3910 | 2.7688 | 121.6600 |
| +0.060 | 4.91×10¹⁹ | 200.8640 | 25.4565 | −33.3550 | 189.5840 | 3.9731 | 181.5770 |
| +0.080 | 6.97×10¹⁹ | 282.0520 | 36.3559 | −47.5692 | 266.0550 | 5.2759 | 253.3100 |
| +0.100 | 9.42×10¹⁹ | 375.8460 | 49.3597 | −64.5239 | 354.1360 | 6.6116 | 334.8980 |

Between those rows, the 1.0×10¹⁷ electrons per cm³ of a net doping of 10¹⁷ have this σ/τ, in the same unit:

```
    0.4224     0.0512    -0.0677
    0.0512     0.3986     0.0093
   -0.0677     0.0093     0.3875
```

Dividing by ne²/mₑ = 0.2818, also in that unit, gives 1/m in 1/mₑ:

```
    1.499     0.182    -0.240
    0.182     1.414     0.033
   -0.240     0.033     1.375
```

Its principal masses are 0.58 along (0.78, 0.39, −0.48), 0.70 along [0 1 1] and 0.89 along (0.62, −0.45, 0.64). The conductivity mass of grains side by side is their harmonic mean, 0.700 mₑ. The Fermi level lies 0.129 eV from the edge, inside the gap, where one parabolic band of free electrons would hold 1.73×10¹⁷ per cm³. The density-of-states mass is therefore (1.00×10¹⁷/1.73×10¹⁷)^(2/3) = 0.693 mₑ.

With four different tenths of the k-points left out of the fit, though never the two at the edges, the conductivity mass is 0.7002, 0.7000, 0.6992 and 0.6998. Its largest change, 6.7×10⁻⁴ mₑ, is taken as the error from the sampling. BoltzTraP2's four fits and sums, for both carriers, took 10 s on 4 CPUs (AMD EPYC).

Hotter carriers reach further from the edge, where a band is no longer a parabola and other valleys begin:

| Carriers | T (K) | Lightest | Middle | Heaviest | Conductivity mass | Density-of-states mass |
| --- | --- | --- | --- | --- | --- | --- |
| holes | 300 | 1.68 | 7.85 | over 30 | 4.14 | 5.16 |
| holes | 600 | 1.84 | 13.9 | over 30 | 4.88 | 4.20 |
| holes | 900 | 2.05 | 20.3 | over 30 | 5.59 | 3.61 |
| electrons | 300 | 0.575 | 0.698 | 0.894 | 0.700 | 0.693 |
| electrons | 600 | 0.609 | 0.760 | 0.990 | 0.756 | 0.717 |
| electrons | 900 | 0.663 | 0.860 | 1.15 | 0.847 | 0.753 |

#### The undoped crystal

A band holds carriers as N = 2(m kT/2πħ²)^(3/2) levels at its edge would, with m the density-of-states mass above. Heat then excites nᵢ = √(N_c N_v) exp(−E_g/2kT) of each kind. The gap is 3.700 + 2.361 = 6.061 eV, with the correction from the dielectric-dependent hybrid of r²SCAN, and is kept at its value for atoms at rest. Hybrids differ in how much exact exchange they mix in, and so in the gap. In the calculation of this polymorph's optics, HSE06 widens it by 4.295 − 3.555 = 0.740 eV. That would multiply nᵢ at 300 K by exp((2.361 − 0.740) eV/2kT), which is about 4.1×10¹³, and shows how uncertain nᵢ is.

| T (K) | N_c (per cm³) | N_v (per cm³) | E_g/2kT | nᵢ (per cm³) | Fermi level above the valence top (eV) |
| --- | --- | --- | --- | --- | --- |
| 300 | 1.45×10¹⁹ | 2.94×10²⁰ | 117.23 | 8.01×10⁻³² | 3.069 |
| 600 | 4.31×10¹⁹ | 6.11×10²⁰ | 58.61 | 5.69×10⁻⁶ | 3.099 |
| 900 | 8.52×10¹⁹ | 8.95×10²⁰ | 39.08 | 2960 | 3.122 |

#### The Hall effect

With one kind of carrier alone, a Hall measurement gives n/r in place of the carriers' density n. With one time between collisions, the factor r is 1 for a single parabolic band, and departs from it where bands are warped or where light and heavy carriers conduct together. The sums were taken on a mesh of 99×63×49. For each carrier, S is the sum of v²(−∂f/∂E) along an axis, in 1/mₑ, and A is that of the slopes times the band's curvature in the plane of two axes, in 1/mₑ². For a field along axis 3, r₃ = A₁₂/(S₁S₂), and likewise for the others. None is given where the carriers would have to move along an axis with a mass over 3, since they would hop. A time that changes with energy would raise r. The fit and these sums took 4 s on 16 CPUs (AMD EPYC).

For electrons, axes 1, 2 and 3 lie along (−0.78, −0.39, 0.48), [0 1 1] and (−0.62, 0.45, −0.64).

| T (K) | Per cm³ | S₁ | S₂ | S₃ | A₂₃ | A₁₃ | A₁₂ | r₁ | r₂ | r₃ |
| --- | --- | --- | --- | --- | --- | --- | --- | --- | --- | --- |
| 300 | 10¹⁷ | 1.737 | 1.432 | 1.118 | 1.606 | 1.947 | 2.492 | 1.00 | 1.00 | 1.00 |
| 300 | 10¹⁹ | 1.728 | 1.421 | 1.108 | 1.578 | 1.917 | 2.458 | 1.00 | 1.00 | 1.00 |
| 300 | 10²⁰ | 1.652 | 1.327 | 1.019 | 1.357 | 1.688 | 2.197 | 1.00 | 1.00 | 1.00 |
| 600 | 10¹⁷ | 1.641 | 1.317 | 1.012 | 1.352 | 1.680 | 2.182 | 1.02 | 1.01 | 1.01 |
| 600 | 10¹⁹ | 1.633 | 1.308 | 1.003 | 1.333 | 1.660 | 2.158 | 1.02 | 1.01 | 1.01 |
| 600 | 10²⁰ | 1.569 | 1.231 | 0.9328 | 1.171 | 1.489 | 1.957 | 1.02 | 1.02 | 1.01 |
| 900 | 10¹⁷ | 1.498 | 1.164 | 0.8797 | 1.085 | 1.386 | 1.820 | 1.06 | 1.05 | 1.05 |
| 900 | 10¹⁹ | 1.490 | 1.156 | 0.8727 | 1.071 | 1.370 | 1.801 | 1.06 | 1.05 | 1.05 |
| 900 | 10²⁰ | 1.425 | 1.086 | 0.8120 | 0.9467 | 1.233 | 1.634 | 1.08 | 1.07 | 1.06 |

### Ordering F2-19

#### The bands

The cell, in Å, is the one relaxed in r²SCAN+rVV10, with 56 atoms. Tensors below are in its Cartesian frame, directions in square brackets are the nearest short multiples of its vectors, within 8°, and k-points are fractions of its reciprocal vectors.

```
    9.4832     0.0249    -0.0414
    4.7070     8.5397    -0.0067
    3.9926    -1.6502    10.2431
```

The density was found in r²SCAN without spin–orbit coupling, in VASP, with plane waves to 500 eV on a 4×3×3 mesh. rVV10, which serves the forces, is left out.

VASP printed these iterations, with the energy, its change and the residuals:

```
       N       E                     dE             d eps       ncg     rms          rms(c)
DAV:   1    -0.615629718170E+03   -0.61563E+03   -0.10306E+01 15112   0.255E+01    0.625E+00
DAV:   2    -0.615762226508E+03   -0.13251E+00   -0.19212E+00 18128   0.906E+00    0.641E+00
DAV:   3    -0.615764709188E+03   -0.24827E-02   -0.10941E-01 17816   0.168E+00    0.597E+00
DAV:   4    -0.615756007384E+03    0.87018E-02   -0.22097E-01 17240   0.252E+00    0.164E+00
DAV:   5    -0.615758141259E+03   -0.21339E-02   -0.36534E-02 18240   0.157E+00    0.148E+00
DAV:   6    -0.615752643379E+03    0.54979E-02   -0.27914E-02 17192   0.933E-01    0.442E-01
DAV:   7    -0.615752834766E+03   -0.19139E-03   -0.24854E-03 17216   0.342E-01    0.335E-01
DAV:   8    -0.615752790526E+03    0.44240E-04   -0.13544E-03 14864   0.200E-01    0.504E-02
DAV:   9    -0.615752715848E+03    0.74678E-04   -0.52534E-05  7320   0.152E-01    0.273E-02
DAV:  10    -0.615752710805E+03    0.50430E-05   -0.54067E-05  7304   0.103E-01
   1 F= -.61575271E+03 E0= -.61575271E+03  d E =-.114118E-14
```

Transport needs the bands' slopes within a few kT of each edge, which a uniform mesh smooths over where a valley is narrow. So the levels were found on a 6×6×4 mesh, and its spacing was then halved, up to three times, wherever a band bends sharply near an edge. That gave 129 distinct k-points, 76 of them on the uniform mesh. 4 valence and 5 conduction bands come within 1.2 eV of the edges, and BoltzTraP2 fitted each by a Fourier series that reaches 93 Å in real space. The density, the levels and the fit took 12214 s on 16 CPUs (AMD EPYC).

These are the levels in eV that VASP returned at those k-points, beginning with the nearest to either edge. V1 is the highest valence level and C1 the lowest conduction level.

| k | V3 | V2 | V1 | C1 | C2 | C3 |
| --- | --- | --- | --- | --- | --- | --- |
| (0, 0, 0.5) | 1.4964 | 1.6669 | 1.9431 | 5.6576 | 6.3117 | 6.5066 |
| (0.5, 0, 0) | 1.4563 | 1.5844 | 2.0227 | 6.1995 | 6.4532 | 6.5910 |
| (0.5, 0, 0.25) | 1.4610 | 1.5886 | 2.0212 | 6.1760 | 6.4588 | 6.5942 |
| (0.5, 0, 0.5) | 1.4657 | 1.5928 | 2.0198 | 6.1578 | 6.4552 | 6.5955 |
| (0.333, 0, 0) | 1.4673 | 1.6029 | 2.0047 | 6.0863 | 6.3967 | 6.6173 |
| (0.333, 0, 0.25) | 1.4732 | 1.6078 | 2.0034 | 6.1145 | 6.4061 | 6.5782 |
| (0.333, 0, −0.25) | 1.4658 | 1.6084 | 2.0031 | 5.9752 | 6.3880 | 6.6339 |
| (0.333, 0, 0.5) | 1.4717 | 1.6132 | 2.0018 | 5.9941 | 6.3962 | 6.5999 |
| (0, 0.083, 0.5) | 1.4872 | 1.6699 | 1.9378 | 5.6810 | 6.3192 | 6.5120 |
| (0.083, 0.083, 0.5) | 1.4857 | 1.6714 | 1.9400 | 5.6814 | 6.3177 | 6.5156 |
| (0.083, 0, 0.5) | 1.4937 | 1.6624 | 1.9488 | 5.6834 | 6.3164 | 6.5166 |
| (0.5, 0.167, 0) | 1.4198 | 1.6151 | 1.9970 | 6.1616 | 6.4114 | 6.6580 |
| (0.5, 0.167, 0.25) | 1.4283 | 1.6183 | 1.9963 | 6.1996 | 6.4291 | 6.5806 |
| (0.5, 0.167, −0.25) | 1.4200 | 1.6196 | 1.9950 | 6.1132 | 6.4249 | 6.6508 |
| (0.5, 0.167, 0.5) | 1.4285 | 1.6228 | 1.9944 | 6.1454 | 6.4347 | 6.6014 |
| (0, 0, 0.375) | 1.4970 | 1.6653 | 1.9439 | 5.6891 | 6.3161 | 6.5113 |
| (0.333, −0.167, 0) | 1.4213 | 1.6089 | 1.9895 | 6.2144 | 6.4564 | 6.6006 |
| (0.333, −0.167, −0.25) | 1.4260 | 1.6128 | 1.9893 | 6.1533 | 6.4428 | 6.6124 |
| (0.333, −0.167, 0.25) | 1.4288 | 1.6124 | 1.9883 | 6.2130 | 6.4649 | 6.5986 |
| (0.333, −0.167, 0.5) | 1.4332 | 1.6164 | 1.9880 | 6.1539 | 6.4498 | 6.6048 |
| (0.083, 0, −0.375) | 1.4933 | 1.6607 | 1.9492 | 5.6927 | 6.3168 | 6.5215 |
| (0.083, 0.083, −0.375) | 1.4864 | 1.6699 | 1.9406 | 5.6939 | 6.3173 | 6.5207 |
| (0.25, 0, −0.375) | 1.4760 | 1.6306 | 1.9834 | 5.8420 | 6.3530 | 6.5852 |
| (0.25, 0, 0.5) | 1.4787 | 1.6322 | 1.9831 | 5.8670 | 6.3585 | 6.5752 |
| (0, 0.083, 0.375) | 1.4867 | 1.6682 | 1.9384 | 5.7085 | 6.3243 | 6.5160 |
| (0.25, 0.083, −0.375) | 1.4690 | 1.6480 | 1.9711 | 5.7986 | 6.3368 | 6.5787 |
| (0.25, 0.083, 0.5) | 1.4710 | 1.6496 | 1.9710 | 5.8241 | 6.3446 | 6.5680 |
| (0.333, 0.167, 0) | 1.4393 | 1.6490 | 1.9702 | 6.0205 | 6.3527 | 6.6390 |
| (0.333, 0.167, 0.25) | 1.4428 | 1.6536 | 1.9692 | 6.0661 | 6.3738 | 6.5594 |
| (0.333, 0.167, −0.25) | 1.4336 | 1.6541 | 1.9681 | 5.8967 | 6.3448 | 6.6364 |
| (0.167, 0, 0) | 1.4896 | 1.6388 | 1.9677 | 5.9737 | 6.3525 | 6.5547 |
| (0.333, 0.167, 0.5) | 1.4371 | 1.6586 | 1.9671 | 5.9243 | 6.3647 | 6.5935 |
| (0.167, 0, 0.25) | 1.4911 | 1.6447 | 1.9662 | 5.9196 | 6.3494 | 6.5456 |
| (0, 0.083, −0.375) | 1.4889 | 1.6685 | 1.9387 | 5.7152 | 6.3227 | 6.5169 |
| (0.167, 0, −0.25) | 1.4855 | 1.6441 | 1.9651 | 5.7917 | 6.3321 | 6.5624 |
| (0.167, 0, 0.375) | 1.4894 | 1.6486 | 1.9646 | 5.8218 | 6.3401 | 6.5445 |
| (0.167, 0, −0.375) | 1.4853 | 1.6482 | 1.9639 | 5.7461 | 6.3281 | 6.5493 |
| (0.167, −0.083, −0.375) | 1.4735 | 1.6419 | 1.9638 | 5.8118 | 6.3492 | 6.5630 |
| (0.167, 0, 0.5) | 1.4869 | 1.6500 | 1.9637 | 5.7570 | 6.3315 | 6.5428 |
| (0.167, −0.083, 0.5) | 1.4763 | 1.6437 | 1.9637 | 5.8239 | 6.3510 | 6.5571 |
| (0.167, 0.083, −0.375) | 1.4789 | 1.6625 | 1.9527 | 5.7229 | 6.3208 | 6.5438 |
| (0.083, 0.167, 0.5) | 1.4597 | 1.6863 | 1.9213 | 5.7249 | 6.3340 | 6.5249 |
| (0.167, −0.167, 0) | 1.4432 | 1.6367 | 1.9548 | 6.0946 | 6.4019 | 6.5695 |
| (0.167, −0.167, 0.25) | 1.4499 | 1.6417 | 1.9542 | 6.0587 | 6.3923 | 6.5791 |
| (0.167, −0.167, −0.25) | 1.4405 | 1.6417 | 1.9536 | 5.9488 | 6.3855 | 6.5921 |
| (0.167, 0.083, 0.375) | 1.4813 | 1.6627 | 1.9534 | 5.7964 | 6.3360 | 6.5381 |
| (0.167, −0.167, 0.5) | 1.4473 | 1.6466 | 1.9529 | 5.9259 | 6.3812 | 6.5783 |
| (0.083, 0, −0.125) | 1.4963 | 1.6529 | 1.9527 | 5.8652 | 6.3370 | 6.5411 |
| (0.167, 0.083, 0.5) | 1.4794 | 1.6642 | 1.9524 | 5.7317 | 6.3256 | 6.5371 |
| (0.083, 0, 0.25) | 1.4973 | 1.6572 | 1.9516 | 5.8326 | 6.3350 | 6.5289 |
| (0.083, 0, −0.25) | 1.4944 | 1.6567 | 1.9508 | 5.7602 | 6.3251 | 6.5329 |
| (0.083, 0.083, 0.375) | 1.4864 | 1.6699 | 1.9409 | 5.7300 | 6.3263 | 6.5192 |
| (0.083, 0, 0.375) | 1.4954 | 1.6610 | 1.9498 | 5.7348 | 6.3238 | 6.5208 |
| (0.083, −0.083, 0.5) | 1.4835 | 1.6600 | 1.9467 | 5.7310 | 6.3298 | 6.5278 |
| (0, 0, 0) | 1.5009 | 1.6561 | 1.9485 | 5.9470 | 6.3427 | 6.5151 |
| (0, 0, 0.125) | 1.5003 | 1.6576 | 1.9477 | 5.8866 | 6.3381 | 6.5270 |
| (0.083, −0.083, 0.375) | 1.4859 | 1.6587 | 1.9477 | 5.7828 | 6.3357 | 6.5321 |
| (0.25, 0.167, −0.375) | 1.4446 | 1.6736 | 1.9477 | 5.7956 | 6.3339 | 6.5797 |
| (0.25, 0.167, 0.5) | 1.4456 | 1.6749 | 1.9476 | 5.8208 | 6.3440 | 6.5682 |
| (0.083, −0.083, −0.375) | 1.4818 | 1.6581 | 1.9470 | 5.7368 | 6.3311 | 6.5320 |
| (0, 0, 0.25) | 1.4987 | 1.6614 | 1.9458 | 5.7756 | 6.3270 | 6.5219 |
| (0.083, 0.083, −0.125) | 1.4900 | 1.6625 | 1.9442 | 5.8693 | 6.3367 | 6.5423 |
| (0.083, 0.083, 0.25) | 1.4882 | 1.6661 | 1.9428 | 5.8267 | 6.3384 | 6.5259 |
| (0.083, 0.083, −0.25) | 1.4882 | 1.6662 | 1.9423 | 5.7638 | 6.3251 | 6.5326 |
| (0, 0.083, 0.125) | 1.4898 | 1.6607 | 1.9420 | 5.9002 | 6.3466 | 6.5277 |
| (0.083, 0.167, −0.375) | 1.4618 | 1.6852 | 1.9219 | 5.7396 | 6.3326 | 6.5302 |
| (0, 0.083, −0.25) | 1.4909 | 1.6649 | 1.9406 | 5.8018 | 6.3324 | 6.5278 |
| (0, 0.083, 0.25) | 1.4878 | 1.6644 | 1.9401 | 5.7911 | 6.3356 | 6.5251 |
| (0.167, 0.167, −0.375) | 1.4550 | 1.6835 | 1.9310 | 5.7436 | 6.3283 | 6.5478 |
| (0.167, 0.167, 0) | 1.4607 | 1.6753 | 1.9349 | 5.9749 | 6.3526 | 6.5608 |
| (0.083, −0.167, 0.5) | 1.4550 | 1.6650 | 1.9346 | 5.8198 | 6.3562 | 6.5480 |
| (0.083, −0.167, −0.375) | 1.4519 | 1.6633 | 1.9346 | 5.8227 | 6.3586 | 6.5512 |
| (0.333, −0.333, −0.25) | 1.3223 | 1.6700 | 1.9338 | 6.2325 | 6.4490 | 6.5915 |
| (0.167, 0.167, 0.25) | 1.4578 | 1.6799 | 1.9332 | 5.9106 | 6.3570 | 6.5370 |
| (0.333, −0.333, 0.5) | 1.3291 | 1.6720 | 1.9329 | 6.2526 | 6.4550 | 6.5739 |
| (0.167, 0.167, −0.25) | 1.4572 | 1.6802 | 1.9324 | 5.7928 | 6.3311 | 6.5609 |
| (0.333, −0.333, 0) | 1.3088 | 1.6687 | 1.9324 | 6.2437 | 6.4501 | 6.6603 |
| (0.333, −0.333, 0.25) | 1.3158 | 1.6707 | 1.9316 | 6.2600 | 6.4760 | 6.5990 |
| (0.167, 0.167, 0.375) | 1.4554 | 1.6833 | 1.9316 | 5.8123 | 6.3462 | 6.5403 |
| (0, 0.167, 0.5) | 1.4599 | 1.6792 | 1.9227 | 5.7491 | 6.3411 | 6.5276 |
| (0.167, 0.167, 0.5) | 1.4543 | 1.6848 | 1.9306 | 5.7503 | 6.3344 | 6.5409 |
| (0.5, 0.333, 0.25) | 1.3334 | 1.6963 | 1.9280 | 6.1836 | 6.3817 | 6.6050 |
| (0.5, 0.333, 0) | 1.3223 | 1.6946 | 1.9274 | 6.1293 | 6.3506 | 6.7226 |
| (0.5, 0.333, 0.5) | 1.3278 | 1.6992 | 1.9268 | 6.1582 | 6.3967 | 6.5947 |
| (0, 0.167, 0) | 1.4631 | 1.6693 | 1.9267 | 6.0120 | 6.3670 | 6.5301 |
| (0.5, 0.333, −0.25) | 1.3168 | 1.6977 | 1.9263 | 6.1036 | 6.3755 | 6.6838 |
| (0, 0.167, −0.25) | 1.4647 | 1.6747 | 1.9251 | 5.8663 | 6.3508 | 6.5428 |
| (0, 0.167, 0.25) | 1.4581 | 1.6738 | 1.9243 | 5.8476 | 6.3580 | 6.5368 |
| (0, 0.167, −0.375) | 1.4627 | 1.6781 | 1.9236 | 5.7839 | 6.3431 | 6.5326 |
| (0, 0.167, 0.375) | 1.4580 | 1.6775 | 1.9230 | 5.7721 | 6.3469 | 6.5303 |
| (0.083, 0.167, 0.375) | 1.4593 | 1.6847 | 1.9219 | 5.7691 | 6.3433 | 6.5272 |
| (0.25, 0.25, 0.5) | 1.4048 | 1.7056 | 1.9151 | 5.8568 | 6.3573 | 6.5767 |
| (0.25, 0.25, −0.375) | 1.4049 | 1.7048 | 1.9151 | 5.8325 | 6.3453 | 6.5894 |
| (0.167, −0.333, 0.5) | 1.3412 | 1.6818 | 1.9065 | 6.1758 | 6.4361 | 6.5844 |
| (0.167, −0.333, −0.25) | 1.3274 | 1.6796 | 1.9061 | 6.1894 | 6.4399 | 6.5842 |
| (0.167, −0.333, 0.25) | 1.3379 | 1.6789 | 1.9054 | 6.2447 | 6.4598 | 6.6025 |
| (0.167, −0.333, 0) | 1.3240 | 1.6767 | 1.9050 | 6.2620 | 6.4760 | 6.5900 |
| (0.167, 0.25, 0.375) | 1.4132 | 1.7086 | 1.9012 | 5.8679 | 6.3703 | 6.5510 |
| (0.167, 0.25, 0.5) | 1.4131 | 1.7101 | 1.9005 | 5.8105 | 6.3575 | 6.5541 |
| (0, 0.25, 0.5) | 1.4154 | 1.6948 | 1.8997 | 5.8555 | 6.3746 | 6.5518 |
| (0, 0.25, 0.375) | 1.4118 | 1.6932 | 1.8996 | 5.8743 | 6.3813 | 6.5527 |
| (0.333, 0.333, 0.25) | 1.3496 | 1.7276 | 1.8960 | 6.1130 | 6.3854 | 6.5633 |
| (0.333, 0.333, 0) | 1.3500 | 1.7257 | 1.8959 | 6.0573 | 6.3537 | 6.6714 |
| (0.083, 0.25, −0.375) | 1.4204 | 1.7054 | 1.8952 | 5.8248 | 6.3609 | 6.5492 |
| (0.333, 0.333, 0.5) | 1.3417 | 1.7307 | 1.8949 | 5.9874 | 6.3789 | 6.6086 |
| (0.333, 0.333, −0.25) | 1.3422 | 1.7288 | 1.8947 | 5.9528 | 6.3493 | 6.6609 |
| (0.083, 0.25, 0.5) | 1.4172 | 1.7062 | 1.8946 | 5.8097 | 6.3638 | 6.5437 |
| (0, 0.333, −0.25) | 1.3620 | 1.7121 | 1.8727 | 6.0761 | 6.4141 | 6.5897 |
| (0, 0.333, 0) | 1.3529 | 1.7084 | 1.8721 | 6.1758 | 6.4318 | 6.5738 |
| (0, 0.333, 0.5) | 1.3563 | 1.7152 | 1.8720 | 5.9889 | 6.4130 | 6.5806 |
| (0, 0.333, 0.25) | 1.3471 | 1.7116 | 1.8714 | 6.0595 | 6.4331 | 6.5743 |
| (0.167, 0.333, 0) | 1.3654 | 1.7310 | 1.8685 | 6.0892 | 6.4012 | 6.5910 |
| (0.167, 0.333, 0.25) | 1.3583 | 1.7331 | 1.8677 | 6.0395 | 6.4165 | 6.5564 |
| (0.167, 0.333, −0.25) | 1.3655 | 1.7345 | 1.8677 | 5.9416 | 6.3835 | 6.5935 |
| (0.167, 0.333, 0.5) | 1.3584 | 1.7366 | 1.8669 | 5.9060 | 6.3929 | 6.5755 |
| (0.5, 0.5, 0.5) | 1.2006 | 1.7655 | 1.8643 | 6.1828 | 6.3830 | 6.5968 |
| (0.333, 0.5, 0.5) | 1.2154 | 1.7509 | 1.8642 | 6.1420 | 6.4297 | 6.6091 |
| (0.333, 0.5, −0.25) | 1.2205 | 1.7509 | 1.8634 | 6.1000 | 6.3973 | 6.7065 |
| (0.5, 0.5, 0.25) | 1.2068 | 1.7656 | 1.8628 | 6.1468 | 6.3605 | 6.6845 |
| (0.333, 0.5, 0.25) | 1.2189 | 1.7513 | 1.8621 | 6.2112 | 6.4294 | 6.5947 |
| (0.5, 0.5, 0) | 1.2028 | 1.7658 | 1.8613 | 6.1260 | 6.3267 | 6.7834 |
| (0.333, 0.5, 0) | 1.2245 | 1.7513 | 1.8612 | 6.1571 | 6.3928 | 6.7050 |
| (0.167, 0.5, 0.5) | 1.2273 | 1.7409 | 1.8493 | 6.1507 | 6.4654 | 6.5741 |
| (0.167, 0.5, −0.25) | 1.2336 | 1.7411 | 1.8481 | 6.1601 | 6.4534 | 6.6197 |
| (0.167, 0.5, 0.25) | 1.2165 | 1.7404 | 1.8463 | 6.2362 | 6.5002 | 6.5451 |
| (0.167, 0.5, 0) | 1.2240 | 1.7405 | 1.8452 | 6.2453 | 6.4729 | 6.6049 |
| (0, 0.5, 0.5) | 1.2267 | 1.7479 | 1.8326 | 6.2108 | 6.4177 | 6.5434 |
| (0, 0.5, 0.25) | 1.2192 | 1.7467 | 1.8302 | 6.2510 | 6.4490 | 6.5645 |
| (0, 0.5, 0) | 1.2053 | 1.7455 | 1.8279 | 6.2982 | 6.4948 | 6.5683 |

BoltzTraP2 returned 2.0227 eV for the valence band's top and 5.6578 eV for the conduction band's bottom. Their difference is a gap of 3.635 eV, against 3.655 eV in the run that relaxed the cell, which had rVV10 and other settings. A semilocal gap is too narrow, and a hybrid functional widens it by mixing in exact exchange. In separate runs in our DFT code, the dielectric-dependent hybrid of r²SCAN made this state's gap 2.371 eV wider than r²SCAN did, so for transport the two sides were moved that much further apart. That matters only for carriers that heat excites across it, and leaves the masses as they are.

A series can swing between its points, so 40 further k-points beside the edges were calculated and kept out of the fit:

| k | V1 calculated | V1 fitted | C1 calculated | C1 fitted |
| --- | --- | --- | --- | --- |
| (−0.012, −0.019, 0.257) | 1.9454 | 1.9454 | 5.7662 | 5.7663 |
| (−0.009, 0.01, 0.211) | 1.9464 | 1.9464 | 5.8061 | 5.8059 |
| (0.032, −0.015, 0.226) | 1.9473 | 1.9473 | 5.8177 | 5.8178 |
| (0.059, 0.097, 0.148) | 1.9401 | 1.9401 | 5.9055 | 5.9046 |
| (−0.012, −0.019, −0.493) | 1.9428 | 1.9428 | 5.6587 | 5.6588 |
| (−0.009, 0.01, 0.461) | 1.9432 | 1.9432 | 5.6608 | 5.6608 |
| (0.032, −0.015, 0.476) | 1.9441 | 1.9441 | 5.6670 | 5.6670 |
| (0.059, 0.097, 0.398) | 1.9366 | 1.9365 | 5.7111 | 5.7112 |
| (−0.012, 0.148, −0.493) | 1.9280 | 1.9279 | 5.7372 | 5.7371 |
| (−0.009, 0.177, 0.461) | 1.9211 | 1.9210 | 5.7660 | 5.7662 |
| (0.032, 0.151, 0.476) | 1.9245 | 1.9245 | 5.7216 | 5.7215 |
| (0.059, 0.263, 0.398) | 1.8904 | 1.8902 | 5.8589 | 5.8588 |
| (0.155, −0.019, −0.493) | 1.9620 | 1.9621 | 5.7530 | 5.7531 |
| (0.158, 0.01, 0.461) | 1.9613 | 1.9613 | 5.7569 | 5.7567 |
| (0.199, −0.015, 0.476) | 1.9719 | 1.9719 | 5.8156 | 5.8156 |
| (0.226, 0.097, 0.398) | 1.9630 | 1.9629 | 5.8461 | 5.8468 |
| (0.155, 0.148, −0.493) | 1.9344 | 1.9344 | 5.7331 | 5.7330 |
| (0.158, 0.177, 0.461) | 1.9261 | 1.9262 | 5.7642 | 5.7641 |
| (0.199, 0.151, 0.476) | 1.9415 | 1.9414 | 5.7767 | 5.7768 |
| (0.226, 0.263, 0.398) | 1.9050 | 1.9051 | 5.9004 | 5.9013 |
| (0.322, −0.019, 0.007) | 2.0031 | 2.0031 | 6.0924 | 6.0923 |
| (0.325, 0.01, −0.039) | 2.0022 | 2.0022 | 6.0505 | 6.0518 |
| (0.365, −0.015, −0.024) | 2.0111 | 2.0109 | 6.1163 | 6.1191 |
| (0.392, 0.097, −0.102) | 2.0016 | 2.0014 | 6.0392 | 6.0425 |
| (0.322, −0.019, 0.257) | 2.0018 | 2.0017 | 6.1102 | 6.1105 |
| (0.325, 0.01, 0.211) | 2.0013 | 2.0013 | 6.1129 | 6.1110 |
| (0.365, −0.015, 0.226) | 2.0100 | 2.0098 | 6.1578 | 6.1564 |
| (0.392, 0.097, 0.148) | 2.0018 | 2.0016 | 6.1381 | 6.1364 |
| (0.488, −0.019, 0.007) | 2.0223 | 2.0223 | 6.1998 | 6.1996 |
| (0.491, 0.01, −0.039) | 2.0224 | 2.0224 | 6.1950 | 6.1952 |
| (−0.468, −0.015, −0.024) | 2.0216 | 2.0214 | 6.1923 | 6.1913 |
| (−0.441, 0.097, −0.102) | 2.0133 | 2.0128 | 6.2037 | 6.2011 |
| (0.488, −0.019, 0.257) | 2.0208 | 2.0207 | 6.1756 | 6.1758 |
| (0.491, 0.01, 0.211) | 2.0215 | 2.0214 | 6.1884 | 6.1862 |
| (−0.468, −0.015, 0.226) | 2.0203 | 2.0200 | 6.1461 | 6.1482 |
| (−0.441, 0.097, 0.148) | 2.0136 | 2.0132 | 6.1994 | 6.1928 |
| (0.488, −0.019, −0.493) | 2.0195 | 2.0194 | 6.1583 | 6.1581 |
| (0.491, 0.01, 0.461) | 2.0197 | 2.0196 | 6.1589 | 6.1587 |
| (−0.468, −0.015, 0.476) | 2.0186 | 2.0185 | 6.1427 | 6.1428 |
| (−0.441, 0.097, 0.398) | 2.0118 | 2.0113 | 6.1730 | 6.1709 |

Over all the bands, weighted by how near each level is to its edge, the root mean square miss is 0.2 meV. The series doesn't overshoot the calculated edges.

#### Valleys and band edges

A valley is a minimum of a band's distance from the gap. Minima with a barrier of under 15 meV between them count as one valley, which is placed at a point of symmetry if it holds one, and its depth is that of its lowest point. These lie within 0.3 eV of their edge. Copies are those that symmetry makes, less any that are joined in that way, and more copies or bands hold more carriers at the same energy.

| Carriers | k | Depth (eV) | Copies | Bands |
| --- | --- | --- | --- | --- |
| holes | (0.5, 0, 0) | 0.000 | 1 | 1 |
| holes | (0.5, 0.5, 0) | 0.257 | 1 | 1 |
| electrons | (0, 0, 0.5) | 0.000 | 1 | 1 |

The highest valence band is 0.19 eV wide among the calculated points, and the lowest conduction band 0.64 eV.

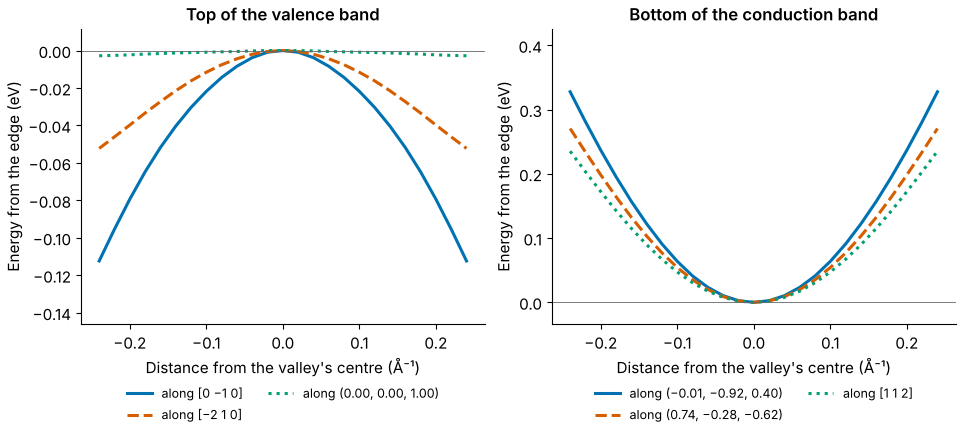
The interpolated bands of ordering F2-19 of Si3SnGeO9 (F2) near each edge, in r²SCAN, along the three principal axes of that side's conductivity. Thick lines are the band at the edge, and thin ones any of the next three that come into view. The two panels have their own scales.

The band at the holes' edge, in eV from that edge, through k = (0.5, 0, 0):

| Distance (Å⁻¹) | Along [0 −1 0] | Along [−2 1 0] | Along (0.00, 0.00, 1.00) |
| --- | --- | --- | --- |
| −0.24 | −0.1124 | −0.0523 | −0.0028 |
| −0.22 | −0.0954 | −0.0461 | −0.0026 |
| −0.20 | −0.0794 | −0.0398 | −0.0023 |
| −0.18 | −0.0648 | −0.0334 | −0.0019 |
| −0.16 | −0.0518 | −0.0273 | −0.0016 |
| −0.14 | −0.0404 | −0.0215 | −0.0013 |
| −0.12 | −0.0304 | −0.0162 | −0.0011 |
| −0.10 | −0.0218 | −0.0116 | −0.0009 |
| −0.08 | −0.0144 | −0.0076 | −0.0007 |
| −0.06 | −0.0084 | −0.0044 | −0.0005 |
| −0.04 | −0.0038 | −0.0020 | −0.0002 |
| −0.02 | −0.0009 | −0.0005 | 0.0000 |
| 0.00 | 0.0000 | 0.0000 | 0.0000 |
| 0.02 | −0.0009 | −0.0005 | 0.0000 |
| 0.04 | −0.0038 | −0.0020 | −0.0002 |
| 0.06 | −0.0084 | −0.0044 | −0.0005 |
| 0.08 | −0.0144 | −0.0076 | −0.0007 |
| 0.10 | −0.0218 | −0.0116 | −0.0009 |
| 0.12 | −0.0304 | −0.0162 | −0.0011 |
| 0.14 | −0.0404 | −0.0215 | −0.0013 |
| 0.16 | −0.0518 | −0.0273 | −0.0016 |
| 0.18 | −0.0648 | −0.0334 | −0.0019 |
| 0.20 | −0.0794 | −0.0398 | −0.0023 |
| 0.22 | −0.0954 | −0.0461 | −0.0026 |
| 0.24 | −0.1124 | −0.0523 | −0.0028 |

Its rise is its mean move away from the gap at ±0.04 Å⁻¹, and a parabola has m/mₑ = 3.81 eV Å² × k² over that rise. These masses are the fitted series' at this one point, and the next section's average over all the warm carriers.

| Along | Rise (meV) | Mass (mₑ) |
| --- | --- | --- |
| [0 −1 0] | 3.80 | 1.6 |
| [−2 1 0] | 2.00 | 3.0 |
| (0.00, 0.00, 1.00) | 0.20 | flat |

The band at the electrons' edge, in eV from that edge, through k = (0, 0, 0.5):

| Distance (Å⁻¹) | Along (−0.01, −0.92, 0.40) | Along (0.74, −0.28, −0.62) | Along [1 1 2] |
| --- | --- | --- | --- |
| −0.24 | 0.3276 | 0.2704 | 0.2351 |
| −0.22 | 0.2810 | 0.2338 | 0.2032 |
| −0.20 | 0.2367 | 0.1982 | 0.1722 |
| −0.18 | 0.1953 | 0.1642 | 0.1425 |
| −0.16 | 0.1569 | 0.1322 | 0.1149 |
| −0.14 | 0.1220 | 0.1030 | 0.0895 |
| −0.12 | 0.0907 | 0.0768 | 0.0668 |
| −0.10 | 0.0636 | 0.0540 | 0.0470 |
| −0.08 | 0.0409 | 0.0349 | 0.0303 |
| −0.06 | 0.0231 | 0.0197 | 0.0171 |
| −0.04 | 0.0102 | 0.0087 | 0.0075 |
| −0.02 | 0.0024 | 0.0020 | 0.0017 |
| 0.00 | −0.0002 | −0.0002 | −0.0002 |
| 0.02 | 0.0024 | 0.0020 | 0.0017 |
| 0.04 | 0.0102 | 0.0087 | 0.0075 |
| 0.06 | 0.0231 | 0.0197 | 0.0171 |
| 0.08 | 0.0409 | 0.0349 | 0.0303 |
| 0.10 | 0.0636 | 0.0540 | 0.0470 |
| 0.12 | 0.0907 | 0.0768 | 0.0668 |
| 0.14 | 0.1220 | 0.1030 | 0.0895 |
| 0.16 | 0.1569 | 0.1322 | 0.1149 |
| 0.18 | 0.1953 | 0.1642 | 0.1425 |
| 0.20 | 0.2367 | 0.1982 | 0.1722 |
| 0.22 | 0.2810 | 0.2338 | 0.2032 |
| 0.24 | 0.3276 | 0.2704 | 0.2351 |

Its rises and masses are found in the same way.

| Along | Rise (meV) | Mass (mₑ) |
| --- | --- | --- |
| (−0.01, −0.92, 0.40) | 10.40 | 0.59 |
| (0.74, −0.28, −0.62) | 8.90 | 0.68 |
| [1 1 2] | 7.70 | 0.79 |

#### Effective masses

The mass that counts for conduction averages over every valley and band that the carriers occupy. With one time τ between collisions, σ = ne²τ/m, so the calculated σ/τ and n give the tensor 1/m without any knowledge of τ.

For holes at 300 K, BoltzTraP2 returned these densities and conductivities, with σ/τ in 10¹⁶ S/(m s):

| Fermi level into the band (eV) | Holes per cm³ | xx | xy | xz | yy | yz | zz |
| --- | --- | --- | --- | --- | --- | --- | --- |
| −0.260 | 1.17×10¹⁶ | 0.0095 | 0.0048 | 0.0000 | 0.0128 | 0.0000 | 0.0000 |
| −0.240 | 2.53×10¹⁶ | 0.0207 | 0.0104 | −0.0001 | 0.0278 | 0.0000 | 0.0000 |
| −0.220 | 5.48×10¹⁶ | 0.0448 | 0.0224 | −0.0001 | 0.0602 | 0.0000 | 0.0001 |
| −0.200 | 1.19×10¹⁷ | 0.0972 | 0.0487 | −0.0003 | 0.1306 | −0.0001 | 0.0002 |
| −0.180 | 2.57×10¹⁷ | 0.2106 | 0.1054 | −0.0007 | 0.2829 | −0.0002 | 0.0004 |
| −0.160 | 5.58×10¹⁷ | 0.4563 | 0.2285 | −0.0014 | 0.6130 | −0.0004 | 0.0009 |
| −0.140 | 1.21×10¹⁸ | 0.9877 | 0.4947 | −0.0031 | 1.3273 | −0.0008 | 0.0020 |
| −0.120 | 2.61×10¹⁸ | 2.1351 | 1.0701 | −0.0067 | 2.8702 | −0.0018 | 0.0044 |
| −0.100 | 5.63×10¹⁸ | 4.6002 | 2.3089 | −0.0143 | 6.1892 | −0.0038 | 0.0094 |
| −0.080 | 1.21×10¹⁹ | 9.8439 | 4.9557 | −0.0307 | 13.2676 | −0.0082 | 0.0199 |
| −0.060 | 2.56×10¹⁹ | 20.7661 | 10.5221 | −0.0648 | 28.0939 | −0.0170 | 0.0415 |
| −0.040 | 5.32×10¹⁹ | 42.5786 | 21.8645 | −0.1328 | 58.0539 | −0.0340 | 0.0830 |

Between those rows, the 1.0×10¹⁷ holes per cm³ of a net doping of 10¹⁷ have this σ/τ, in the same unit:

```
    0.081841     0.040969    -0.000255
    0.040969     0.109942    -0.000069
   -0.000255    -0.000069     0.000168
```

Dividing by ne²/mₑ = 0.2818, also in that unit, gives 1/m in 1/mₑ:

```
    0.29043     0.14539    -0.00091
    0.14539     0.39015    -0.00024
   -0.00091    -0.00024     0.00059
```

Its principal masses are 2.0 along [0 1 0], 5.4 along [2 −1 0] and over 30 along (0.00, 0.00, 1.00). The conductivity mass of grains side by side is their harmonic mean, 4.40 mₑ. The Fermi level lies 0.204 eV from the edge, inside the gap, where one parabolic band of free electrons would hold 9.23×10¹⁵ per cm³. The density-of-states mass is therefore (1.00×10¹⁷/9.23×10¹⁵)^(2/3) = 4.90 mₑ.

With four different tenths of the k-points left out of the fit, though never the two at the edges, the conductivity mass is 4.372, 4.393, 4.402 and 4.403. Its largest change, 0.032 mₑ, is taken as the error from the sampling.

For electrons at 300 K, BoltzTraP2 returned these densities and conductivities, with σ/τ in 10¹⁶ S/(m s):

| Fermi level into the band (eV) | Electrons per cm³ | xx | xy | xz | yy | yz | zz |
| --- | --- | --- | --- | --- | --- | --- | --- |
| −0.180 | 1.40×10¹⁶ | 0.0508 | −0.0014 | −0.0036 | 0.0620 | −0.0051 | 0.0524 |
| −0.160 | 3.04×10¹⁶ | 0.1101 | −0.0030 | −0.0077 | 0.1343 | −0.0111 | 0.1136 |
| −0.140 | 6.59×10¹⁶ | 0.2385 | −0.0065 | −0.0167 | 0.2909 | −0.0241 | 0.2460 |
| −0.120 | 1.42×10¹⁷ | 0.5161 | −0.0141 | −0.0361 | 0.6293 | −0.0521 | 0.5322 |
| −0.100 | 3.08×10¹⁷ | 1.1142 | −0.0304 | −0.0780 | 1.3587 | −0.1124 | 1.1490 |
| −0.080 | 6.61×10¹⁷ | 2.3946 | −0.0653 | −0.1676 | 2.9202 | −0.2416 | 2.4691 |
| −0.060 | 1.41×10¹⁸ | 5.0979 | −0.1393 | −0.3570 | 6.2174 | −0.5146 | 5.2554 |
| −0.040 | 2.95×10¹⁸ | 10.6495 | −0.2915 | −0.7461 | 12.9906 | −1.0760 | 10.9734 |
| −0.020 | 5.96×10¹⁸ | 21.4840 | −0.5906 | −1.5068 | 26.2163 | −2.1744 | 22.1166 |
| 0.000 | 1.14×10¹⁹ | 40.9609 | −1.1344 | −2.8784 | 50.0165 | −4.1591 | 42.0932 |
| +0.020 | 2.03×10¹⁹ | 72.3531 | −2.0267 | −5.1005 | 88.4446 | −7.3860 | 74.1345 |
| +0.040 | 3.32×10¹⁹ | 117.4130 | −3.3402 | −8.3119 | 143.7510 | −12.0812 | 119.7740 |
| +0.060 | 5.04×10¹⁹ | 175.9590 | −5.1061 | −12.5129 | 215.8600 | −18.3018 | 178.4330 |
| +0.080 | 7.16×10¹⁹ | 246.6480 | −7.3364 | −17.6172 | 303.3020 | −26.0118 | 248.2610 |
| +0.100 | 9.68×10¹⁹ | 327.8670 | −10.0537 | −23.5112 | 404.2960 | −35.1544 | 327.0310 |

Between those rows, the 1.0×10¹⁷ electrons per cm³ of a net doping of 10¹⁷ have this σ/τ, in the same unit:

```
    0.3622    -0.0099    -0.0254
   -0.0099     0.4417    -0.0365
   -0.0254    -0.0365     0.3735
```

Dividing by ne²/mₑ = 0.2818, also in that unit, gives 1/m in 1/mₑ:

```
    1.285    -0.035    -0.090
   -0.035     1.567    -0.130
   -0.090    -0.130     1.326
```

Its principal masses are 0.62 along (0.01, 0.92, −0.40), 0.73 along (0.74, −0.28, −0.62) and 0.85 along [1 1 2]. The conductivity mass of grains side by side is their harmonic mean, 0.718 mₑ. The Fermi level lies 0.129 eV from the edge, inside the gap, where one parabolic band of free electrons would hold 1.69×10¹⁷ per cm³. The density-of-states mass is therefore (1.00×10¹⁷/1.69×10¹⁷)^(2/3) = 0.704 mₑ.

With four different tenths of the k-points left out of the fit, though never the two at the edges, the conductivity mass is 0.7183, 0.7179, 0.7180 and 0.7190. Its largest change, 9.4×10⁻⁴ mₑ, is taken as the error from the sampling. BoltzTraP2's four fits and sums, for both carriers, took 10 s on 4 CPUs (AMD EPYC).

Hotter carriers reach further from the edge, where a band is no longer a parabola and other valleys begin:

| Carriers | T (K) | Lightest | Middle | Heaviest | Conductivity mass | Density-of-states mass |
| --- | --- | --- | --- | --- | --- | --- |
| holes | 300 | 2.02 | 5.36 | over 30 | 4.40 | 4.90 |
| holes | 600 | 2.55 | 9.29 | over 30 | 6.00 | 4.13 |
| holes | 900 | 3.26 | 13.9 | over 30 | 7.92 | 3.62 |
| electrons | 300 | 0.616 | 0.728 | 0.847 | 0.718 | 0.704 |
| electrons | 600 | 0.660 | 0.799 | 0.948 | 0.785 | 0.732 |
| electrons | 900 | 0.729 | 0.915 | 1.14 | 0.897 | 0.770 |

#### The undoped crystal

A band holds carriers as N = 2(m kT/2πħ²)^(3/2) levels at its edge would, with m the density-of-states mass above. Heat then excites nᵢ = √(N_c N_v) exp(−E_g/2kT) of each kind. The gap is 3.635 + 2.371 = 6.006 eV, with the correction from the dielectric-dependent hybrid of r²SCAN, and is kept at its value for atoms at rest. Hybrids differ in how much exact exchange they mix in, and so in the gap. In the calculation of this polymorph's optics, HSE06 widens it by 4.295 − 3.555 = 0.740 eV. That would multiply nᵢ at 300 K by exp((2.371 − 0.740) eV/2kT), which is about 5.0×10¹³, and shows how uncertain nᵢ is.

| T (K) | N_c (per cm³) | N_v (per cm³) | E_g/2kT | nᵢ (per cm³) | Fermi level above the valence top (eV) |
| --- | --- | --- | --- | --- | --- |
| 300 | 1.48×10¹⁹ | 2.72×10²⁰ | 116.16 | 2.26×10⁻³¹ | 3.041 |
| 600 | 4.44×10¹⁹ | 5.96×10²⁰ | 58.08 | 9.70×10⁻⁶ | 3.070 |
| 900 | 8.81×10¹⁹ | 8.97×10²⁰ | 38.72 | 4290 | 3.093 |

#### The Hall effect

With one kind of carrier alone, a Hall measurement gives n/r in place of the carriers' density n. With one time between collisions, the factor r is 1 for a single parabolic band, and departs from it where bands are warped or where light and heavy carriers conduct together. The sums were taken on a mesh of 63×63×49. For each carrier, S is the sum of v²(−∂f/∂E) along an axis, in 1/mₑ, and A is that of the slopes times the band's curvature in the plane of two axes, in 1/mₑ². For a field along axis 3, r₃ = A₁₂/(S₁S₂), and likewise for the others. None is given where the carriers would have to move along an axis with a mass over 3, since they would hop. A time that changes with energy would raise r. The fit and these sums took 4 s on 16 CPUs (AMD EPYC).

For electrons, axes 1, 2 and 3 lie along (−0.01, −0.92, 0.40), (0.74, −0.28, −0.62) and [1 1 2].

| T (K) | Per cm³ | S₁ | S₂ | S₃ | A₂₃ | A₁₃ | A₁₂ | r₁ | r₂ | r₃ |
| --- | --- | --- | --- | --- | --- | --- | --- | --- | --- | --- |
| 300 | 10¹⁷ | 1.624 | 1.374 | 1.180 | 1.626 | 1.920 | 2.234 | 1.00 | 1.00 | 1.00 |
| 300 | 10¹⁹ | 1.613 | 1.363 | 1.169 | 1.597 | 1.890 | 2.203 | 1.00 | 1.00 | 1.00 |
| 300 | 10²⁰ | 1.529 | 1.269 | 1.077 | 1.372 | 1.652 | 1.945 | 1.00 | 1.00 | 1.00 |
| 600 | 10¹⁷ | 1.514 | 1.249 | 1.059 | 1.351 | 1.629 | 1.917 | 1.02 | 1.02 | 1.01 |
| 600 | 10¹⁹ | 1.506 | 1.239 | 1.050 | 1.330 | 1.607 | 1.894 | 1.02 | 1.02 | 1.02 |
| 600 | 10²⁰ | 1.434 | 1.157 | 0.9710 | 1.158 | 1.425 | 1.694 | 1.03 | 1.02 | 1.02 |
| 900 | 10¹⁷ | 1.360 | 1.082 | 0.9035 | 1.061 | 1.313 | 1.563 | 1.09 | 1.07 | 1.06 |
| 900 | 10¹⁹ | 1.353 | 1.074 | 0.8957 | 1.046 | 1.297 | 1.545 | 1.09 | 1.07 | 1.07 |
| 900 | 10²⁰ | 1.285 | 1.000 | 0.8266 | 0.9157 | 1.155 | 1.386 | 1.12 | 1.09 | 1.08 |

### Ordering F2-123

#### The bands

The cell, in Å, is the one relaxed in r²SCAN+rVV10, with 56 atoms. Tensors below are in its Cartesian frame, directions in square brackets are the nearest short multiples of its vectors, within 8°, and k-points are fractions of its reciprocal vectors.

```
    9.4750     0.0197     0.0136
    4.6944     8.5203    -0.0220
    3.8691    -1.6523    10.3156
```

The density was found in r²SCAN without spin–orbit coupling, in VASP, with plane waves to 500 eV on a 4×3×3 mesh. rVV10, which serves the forces, is left out.

VASP printed these iterations, with the energy, its change and the residuals:

```
       N       E                     dE             d eps       ncg     rms          rms(c)
DAV:   1    -0.615589941248E+03   -0.61559E+03   -0.10359E+01 15328   0.259E+01    0.607E+00
DAV:   2    -0.615719742582E+03   -0.12980E+00   -0.19014E+00 18088   0.947E+00    0.649E+00
DAV:   3    -0.615746659605E+03   -0.26917E-01   -0.13090E-01 17848   0.182E+00    0.751E+00
DAV:   4    -0.615709695123E+03    0.36964E-01   -0.18740E-01 17304   0.445E+00    0.238E+00
DAV:   5    -0.615708555761E+03    0.11394E-02   -0.39425E-02 17992   0.106E+00    0.140E+00
DAV:   6    -0.615707662823E+03    0.89294E-03   -0.92855E-03 18128   0.468E-01    0.882E-01
DAV:   7    -0.615707903736E+03   -0.24091E-03   -0.39780E-04  9064   0.279E-01    0.572E-01
DAV:   8    -0.615707290178E+03    0.61356E-03   -0.29595E-03 14672   0.491E-01    0.796E-02
DAV:   9    -0.615707351947E+03   -0.61770E-04   -0.43576E-04  9256   0.146E-01    0.668E-02
DAV:  10    -0.615707357552E+03   -0.56047E-05   -0.78088E-05  7296   0.145E-01
   1 F= -.61570736E+03 E0= -.61570736E+03  d E =-.481006E-13
```

Transport needs the bands' slopes within a few kT of each edge, which a uniform mesh smooths over where a valley is narrow. So the levels were found on a 6×6×4 mesh, and its spacing was then halved, up to three times, wherever a band bends sharply near an edge. That gave 129 distinct k-points, 76 of them on the uniform mesh. 4 valence and 4 conduction bands come within 1.2 eV of the edges, and BoltzTraP2 fitted each by a Fourier series that reaches 93 Å in real space. The density, the levels and the fit took 17952 s on 16 CPUs (Intel Xeon @ 2.80GHz).

These are the levels in eV that VASP returned at those k-points, beginning with the nearest to either edge. V1 is the highest valence level and C1 the lowest conduction level.

| k | V3 | V2 | V1 | C1 | C2 | C3 |
| --- | --- | --- | --- | --- | --- | --- |
| (0, 0, 0.5) | 1.4234 | 1.7047 | 1.8939 | 5.5077 | 6.1693 | 6.5414 |
| (0.5, 0, 0) | 1.3894 | 1.6120 | 1.9809 | 6.0970 | 6.1986 | 6.5930 |
| (0.5, 0, 0.25) | 1.3936 | 1.6158 | 1.9798 | 6.0480 | 6.2025 | 6.5974 |
| (0.5, 0, 0.5) | 1.3977 | 1.6195 | 1.9788 | 6.0154 | 6.1848 | 6.6194 |
| (0.333, 0, 0) | 1.3994 | 1.6339 | 1.9611 | 5.9500 | 6.2486 | 6.5691 |
| (0.333, 0, 0.25) | 1.4049 | 1.6388 | 1.9601 | 5.9498 | 6.2578 | 6.5331 |
| (0.333, 0, −0.25) | 1.3972 | 1.6381 | 1.9596 | 5.8208 | 6.2572 | 6.6214 |
| (0.333, 0, 0.5) | 1.4028 | 1.6429 | 1.9587 | 5.8207 | 6.2540 | 6.6160 |
| (0.5, 0.167, 0) | 1.3579 | 1.6396 | 1.9587 | 6.0417 | 6.2487 | 6.6118 |
| (0, 0.083, 0.5) | 1.4154 | 1.7067 | 1.8895 | 5.5302 | 6.1748 | 6.5466 |
| (0.083, 0.083, 0.5) | 1.4145 | 1.7083 | 1.8914 | 5.5302 | 6.1797 | 6.5483 |
| (0.5, 0.167, 0.25) | 1.3656 | 1.6433 | 1.9581 | 6.0486 | 6.2463 | 6.5618 |
| (0.083, 0, 0.5) | 1.4212 | 1.6995 | 1.9000 | 5.5310 | 6.1792 | 6.5497 |
| (0.5, 0.167, −0.25) | 1.3583 | 1.6425 | 1.9571 | 5.9679 | 6.2731 | 6.6301 |
| (0.5, 0.167, 0.5) | 1.3660 | 1.6461 | 1.9565 | 5.9748 | 6.2589 | 6.6068 |
| (0.333, −0.167, 0) | 1.3574 | 1.6330 | 1.9511 | 6.0635 | 6.2660 | 6.5498 |
| (0.333, −0.167, −0.25) | 1.3610 | 1.6367 | 1.9509 | 5.9777 | 6.2661 | 6.5693 |
| (0.333, −0.167, 0.25) | 1.3650 | 1.6359 | 1.9504 | 6.0669 | 6.2442 | 6.5449 |
| (0.333, −0.167, 0.5) | 1.3684 | 1.6397 | 1.9501 | 5.9784 | 6.2445 | 6.5773 |
| (0, 0, 0.375) | 1.4245 | 1.7033 | 1.8946 | 5.5397 | 6.1710 | 6.5471 |
| (0.083, 0, −0.375) | 1.4209 | 1.6978 | 1.9004 | 5.5443 | 6.1760 | 6.5524 |
| (0.083, 0.083, −0.375) | 1.4157 | 1.7067 | 1.8921 | 5.5476 | 6.1769 | 6.5516 |
| (0.25, 0, −0.375) | 1.4059 | 1.6629 | 1.9381 | 5.6827 | 6.2316 | 6.6033 |
| (0.25, 0, 0.5) | 1.4087 | 1.6647 | 1.9380 | 5.6986 | 6.2375 | 6.6034 |
| (0, 0.083, 0.375) | 1.4151 | 1.7052 | 1.8898 | 5.5574 | 6.1756 | 6.5517 |
| (0.333, 0.167, 0) | 1.3771 | 1.6795 | 1.9281 | 5.8925 | 6.2350 | 6.6201 |
| (0.333, 0.167, 0.25) | 1.3804 | 1.6842 | 1.9268 | 5.8878 | 6.2788 | 6.5537 |
| (0.333, 0.167, −0.25) | 1.3712 | 1.6827 | 1.9261 | 5.7539 | 6.2514 | 6.6470 |
| (0.25, 0.083, −0.375) | 1.4007 | 1.6808 | 1.9256 | 5.6447 | 6.2264 | 6.5989 |
| (0.25, 0.083, 0.5) | 1.4027 | 1.6827 | 1.9254 | 5.6592 | 6.2353 | 6.5984 |
| (0.333, 0.167, 0.5) | 1.3744 | 1.6874 | 1.9249 | 5.7514 | 6.2733 | 6.6304 |
| (0, 0.083, −0.375) | 1.4177 | 1.7054 | 1.8904 | 5.5655 | 6.1775 | 6.5527 |
| (0.167, 0, 0) | 1.4201 | 1.6755 | 1.9200 | 5.8336 | 6.1868 | 6.5214 |
| (0.167, 0, 0.25) | 1.4210 | 1.6811 | 1.9187 | 5.7528 | 6.2222 | 6.5603 |
| (0.167, −0.083, 0.5) | 1.4055 | 1.6765 | 1.9184 | 5.6592 | 6.2183 | 6.5853 |
| (0.167, −0.083, −0.375) | 1.4026 | 1.6747 | 1.9184 | 5.6528 | 6.2128 | 6.5851 |
| (0.167, 0, −0.25) | 1.4145 | 1.6796 | 1.9178 | 5.6471 | 6.1954 | 6.5835 |
| (0.167, 0, 0.375) | 1.4185 | 1.6843 | 1.9173 | 5.6567 | 6.2155 | 6.5809 |
| (0.167, 0, −0.375) | 1.4138 | 1.6832 | 1.9167 | 5.5939 | 6.1990 | 6.5736 |
| (0.167, 0, 0.5) | 1.4155 | 1.6852 | 1.9165 | 5.5976 | 6.2054 | 6.5732 |
| (0.083, 0.167, 0.5) | 1.3923 | 1.7209 | 1.8743 | 5.5730 | 6.1905 | 6.5568 |
| (0.083, 0.083, 0.375) | 1.4156 | 1.7072 | 1.8921 | 5.5749 | 6.1855 | 6.5556 |
| (0.167, 0.083, −0.375) | 1.4092 | 1.6979 | 1.9053 | 5.5749 | 6.1953 | 6.5679 |
| (0.083, −0.083, 0.5) | 1.4118 | 1.6952 | 1.8996 | 5.5752 | 6.1894 | 6.5606 |
| (0.167, 0.083, 0.5) | 1.4096 | 1.6997 | 1.9049 | 5.5753 | 6.2026 | 6.5668 |
| (0.167, −0.167, 0) | 1.3770 | 1.6663 | 1.9127 | 5.9340 | 6.2451 | 6.5008 |
| (0.167, −0.167, 0.25) | 1.3839 | 1.6708 | 1.9125 | 5.8841 | 6.2683 | 6.5156 |
| (0.167, −0.167, −0.25) | 1.3728 | 1.6705 | 1.9114 | 5.7833 | 6.2370 | 6.5910 |
| (0.167, −0.167, 0.5) | 1.3798 | 1.6750 | 1.9112 | 5.7525 | 6.2406 | 6.5921 |
| (0.083, 0, 0.375) | 1.4234 | 1.6985 | 1.9009 | 5.5793 | 6.1858 | 6.5577 |
| (0.167, 0.083, 0.375) | 1.4120 | 1.6989 | 1.9057 | 5.6330 | 6.2122 | 6.5743 |
| (0.333, −0.333, −0.25) | 1.2704 | 1.6833 | 1.9056 | 6.0538 | 6.2992 | 6.5467 |
| (0.333, −0.333, 0.5) | 1.2786 | 1.6840 | 1.9050 | 6.0491 | 6.3035 | 6.5321 |
| (0.333, −0.333, 0) | 1.2581 | 1.6811 | 1.9048 | 6.0942 | 6.2955 | 6.5915 |
| (0.083, −0.083, −0.375) | 1.4101 | 1.6935 | 1.8996 | 5.5842 | 6.1859 | 6.5627 |
| (0.333, −0.333, 0.25) | 1.2664 | 1.6819 | 1.9042 | 6.0873 | 6.3069 | 6.5673 |
| (0.083, 0, −0.125) | 1.4258 | 1.6912 | 1.9035 | 5.7248 | 6.1678 | 6.5672 |
| (0.25, 0.167, −0.375) | 1.3806 | 1.7051 | 1.9033 | 5.6448 | 6.2296 | 6.5984 |
| (0.25, 0.167, 0.5) | 1.3816 | 1.7068 | 1.9029 | 5.6572 | 6.2412 | 6.5971 |
| (0.083, 0, 0.25) | 1.4263 | 1.6953 | 1.9026 | 5.6758 | 6.1902 | 6.5688 |
| (0.083, 0, −0.25) | 1.4228 | 1.6943 | 1.9019 | 5.6163 | 6.1744 | 6.5644 |
| (0.083, −0.083, 0.375) | 1.4150 | 1.6943 | 1.9005 | 5.6249 | 6.1971 | 6.5685 |
| (0, 0, 0) | 1.4310 | 1.6954 | 1.8986 | 5.8029 | 6.1498 | 6.4860 |
| (0, 0, 0.125) | 1.4299 | 1.6967 | 1.8979 | 5.7404 | 6.1634 | 6.5442 |
| (0.5, 0.333, 0) | 1.2741 | 1.7120 | 1.8969 | 5.9951 | 6.2775 | 6.6777 |
| (0.5, 0.333, 0.25) | 1.2850 | 1.7143 | 1.8966 | 5.9999 | 6.3257 | 6.5781 |
| (0, 0, 0.25) | 1.4272 | 1.7000 | 1.8962 | 5.6273 | 6.1724 | 6.5609 |
| (0.5, 0.333, −0.25) | 1.2697 | 1.7132 | 1.8956 | 5.9409 | 6.3185 | 6.6725 |
| (0.083, 0.083, −0.125) | 1.4212 | 1.7004 | 1.8954 | 5.7314 | 6.1683 | 6.5666 |
| (0.083, 0.167, −0.375) | 1.3948 | 1.7197 | 1.8752 | 5.5934 | 6.1883 | 6.5604 |
| (0.5, 0.333, 0.5) | 1.2806 | 1.7155 | 1.8953 | 5.9493 | 6.3477 | 6.6061 |
| (0.167, 0.167, 0.5) | 1.3884 | 1.7188 | 1.8841 | 5.5948 | 6.2096 | 6.5686 |
| (0.083, 0.083, −0.25) | 1.4184 | 1.7035 | 1.8938 | 5.6226 | 6.1754 | 6.5636 |
| (0, 0.167, 0.5) | 1.3915 | 1.7128 | 1.8767 | 5.5950 | 6.1904 | 6.5614 |
| (0.083, 0.083, 0.25) | 1.4185 | 1.7041 | 1.8937 | 5.6695 | 6.1885 | 6.5661 |
| (0, 0.083, 0.125) | 1.4202 | 1.6987 | 1.8929 | 5.7515 | 6.1681 | 6.5466 |
| (0, 0.083, −0.25) | 1.4208 | 1.7023 | 1.8920 | 5.6537 | 6.1800 | 6.5661 |
| (0, 0.083, 0.25) | 1.4171 | 1.7019 | 1.8912 | 5.6405 | 6.1763 | 6.5646 |
| (0.167, 0.167, −0.375) | 1.3894 | 1.7172 | 1.8848 | 5.5976 | 6.2016 | 6.5703 |
| (0.083, −0.167, 0.5) | 1.3866 | 1.6963 | 1.8905 | 5.6578 | 6.2097 | 6.5779 |
| (0.083, −0.167, −0.375) | 1.3832 | 1.6947 | 1.8903 | 5.6625 | 6.2058 | 6.5791 |
| (0.167, 0.167, 0) | 1.3971 | 1.7108 | 1.8883 | 5.8382 | 6.1839 | 6.5365 |
| (0.167, 0.167, −0.25) | 1.3923 | 1.7143 | 1.8863 | 5.6559 | 6.1956 | 6.5804 |
| (0.167, 0.167, 0.25) | 1.3932 | 1.7153 | 1.8861 | 5.7424 | 6.2221 | 6.5661 |
| (0.167, 0.167, 0.375) | 1.3901 | 1.7180 | 1.8846 | 5.6485 | 6.2190 | 6.5743 |
| (0, 0.167, 0) | 1.3974 | 1.7043 | 1.8802 | 5.8614 | 6.1784 | 6.4899 |
| (0, 0.167, −0.25) | 1.3983 | 1.7089 | 1.8792 | 5.7160 | 6.1991 | 6.5783 |
| (0, 0.167, −0.375) | 1.3951 | 1.7118 | 1.8778 | 5.6316 | 6.1945 | 6.5673 |
| (0, 0.167, 0.25) | 1.3905 | 1.7083 | 1.8777 | 5.6919 | 6.1908 | 6.5754 |
| (0, 0.167, 0.375) | 1.3895 | 1.7114 | 1.8767 | 5.6167 | 6.1903 | 6.5654 |
| (0.083, 0.167, 0.375) | 1.3921 | 1.7198 | 1.8745 | 5.6123 | 6.1953 | 6.5626 |
| (0.167, −0.333, 0.5) | 1.2873 | 1.6971 | 1.8756 | 5.9616 | 6.3038 | 6.4850 |
| (0.167, −0.333, 0.25) | 1.2859 | 1.6939 | 1.8751 | 6.0416 | 6.3392 | 6.4483 |
| (0.167, −0.333, −0.25) | 1.2723 | 1.6953 | 1.8750 | 5.9741 | 6.3115 | 6.4974 |
| (0.167, −0.333, 0) | 1.2709 | 1.6921 | 1.8744 | 6.0582 | 6.3412 | 6.4643 |
| (0.25, 0.25, −0.375) | 1.3474 | 1.7338 | 1.8725 | 5.6824 | 6.2409 | 6.6035 |
| (0.25, 0.25, 0.5) | 1.3473 | 1.7351 | 1.8718 | 5.6924 | 6.2549 | 6.6008 |
| (0.333, 0.333, 0) | 1.3026 | 1.7515 | 1.8577 | 5.9258 | 6.2513 | 6.6490 |
| (0, 0.25, 0.5) | 1.3530 | 1.7235 | 1.8573 | 5.6943 | 6.2144 | 6.5823 |
| (0, 0.25, 0.375) | 1.3490 | 1.7222 | 1.8569 | 5.7107 | 6.2131 | 6.5846 |
| (0.333, 0.333, −0.25) | 1.2946 | 1.7532 | 1.8566 | 5.8102 | 6.2672 | 6.6605 |
| (0.333, 0.333, 0.25) | 1.3023 | 1.7539 | 1.8563 | 5.9183 | 6.3139 | 6.5822 |
| (0.167, 0.25, 0.375) | 1.3540 | 1.7405 | 1.8559 | 5.7014 | 6.2339 | 6.5809 |
| (0.167, 0.25, 0.5) | 1.3536 | 1.7414 | 1.8557 | 5.6536 | 6.2249 | 6.5782 |
| (0.333, 0.333, 0.5) | 1.2943 | 1.7556 | 1.8553 | 5.8060 | 6.3078 | 6.6419 |
| (0.083, 0.25, −0.375) | 1.3598 | 1.7363 | 1.8513 | 5.6758 | 6.2084 | 6.5777 |
| (0.083, 0.25, 0.5) | 1.3558 | 1.7372 | 1.8502 | 5.6542 | 6.2094 | 6.5737 |
| (0.333, 0.5, 0.5) | 1.1864 | 1.7618 | 1.8376 | 5.9407 | 6.3479 | 6.5911 |
| (0.333, 0.5, −0.25) | 1.1914 | 1.7627 | 1.8373 | 5.9460 | 6.3015 | 6.6369 |
| (0.333, 0.5, 0.25) | 1.1918 | 1.7617 | 1.8361 | 6.0073 | 6.3495 | 6.5865 |
| (0.333, 0.5, 0) | 1.1970 | 1.7626 | 1.8356 | 6.0159 | 6.2898 | 6.6451 |
| (0, 0.333, −0.25) | 1.3100 | 1.7357 | 1.8347 | 5.9044 | 6.2689 | 6.5388 |
| (0, 0.333, 0) | 1.3007 | 1.7324 | 1.8340 | 5.9960 | 6.2563 | 6.4853 |
| (0, 0.333, 0.5) | 1.3018 | 1.7389 | 1.8335 | 5.8129 | 6.2446 | 6.5866 |
| (0, 0.333, 0.25) | 1.2924 | 1.7356 | 1.8327 | 5.8771 | 6.2437 | 6.5663 |
| (0.167, 0.333, 0) | 1.3166 | 1.7612 | 1.8248 | 5.9433 | 6.2302 | 6.5563 |
| (0.167, 0.333, −0.25) | 1.3156 | 1.7639 | 1.8246 | 5.8016 | 6.2331 | 6.6066 |
| (0.167, 0.5, 0.5) | 1.1905 | 1.7503 | 1.8238 | 5.9547 | 6.2872 | 6.5403 |
| (0.5, 0.5, 0.5) | 1.1751 | 1.7906 | 1.8238 | 5.9488 | 6.3792 | 6.6307 |
| (0.5, 0.5, 0.25) | 1.1785 | 1.7911 | 1.8231 | 5.9626 | 6.3358 | 6.6666 |
| (0.167, 0.333, 0.25) | 1.3080 | 1.7638 | 1.8227 | 5.8600 | 6.2559 | 6.5725 |
| (0.167, 0.333, 0.5) | 1.3071 | 1.7664 | 1.8225 | 5.7442 | 6.2452 | 6.5932 |
| (0.167, 0.5, −0.25) | 1.2023 | 1.7512 | 1.8224 | 5.9839 | 6.2951 | 6.5538 |
| (0.5, 0.5, 0) | 1.1721 | 1.7917 | 1.8224 | 5.9832 | 6.2799 | 6.7326 |
| (0.167, 0.5, 0.25) | 1.1814 | 1.7491 | 1.8215 | 6.0285 | 6.2977 | 6.5317 |
| (0.167, 0.5, 0) | 1.1934 | 1.7499 | 1.8201 | 6.0635 | 6.3090 | 6.5305 |
| (0, 0.5, 0.5) | 1.1824 | 1.7773 | 1.7869 | 5.9708 | 6.3143 | 6.4357 |
| (0, 0.5, 0.25) | 1.1810 | 1.7757 | 1.7852 | 6.0164 | 6.3358 | 6.4381 |
| (0, 0.5, 0) | 1.1639 | 1.7741 | 1.7835 | 6.0734 | 6.3390 | 6.4512 |

BoltzTraP2 returned 1.9808 eV for the valence band's top and 5.5079 eV for the conduction band's bottom. Their difference is a gap of 3.527 eV, against 3.553 eV in the run that relaxed the cell, which had rVV10 and other settings. A semilocal gap is too narrow, and a hybrid functional widens it by mixing in exact exchange. In separate runs in our DFT code, the dielectric-dependent hybrid of r²SCAN made this state's gap 2.409 eV wider than r²SCAN did, so for transport the two sides were moved that much further apart. That matters only for carriers that heat excites across it, and leaves the masses as they are.

A series can swing between its points, so 40 further k-points beside the edges were calculated and kept out of the fit:

| k | V1 calculated | V1 fitted | C1 calculated | C1 fitted |
| --- | --- | --- | --- | --- |
| (−0.012, −0.019, 0.257) | 1.8959 | 1.8959 | 5.6191 | 5.6191 |
| (−0.009, 0.01, 0.211) | 1.8968 | 1.8967 | 5.6589 | 5.6586 |
| (0.032, −0.015, 0.226) | 1.8978 | 1.8978 | 5.6668 | 5.6668 |
| (0.059, 0.097, 0.148) | 1.8910 | 1.8909 | 5.7516 | 5.7516 |
| (−0.012, −0.019, −0.493) | 1.8936 | 1.8937 | 5.5088 | 5.5088 |
| (−0.009, 0.01, 0.461) | 1.8940 | 1.8940 | 5.5110 | 5.5110 |
| (0.032, −0.015, 0.476) | 1.8950 | 1.8950 | 5.5163 | 5.5163 |
| (0.059, 0.097, 0.398) | 1.8879 | 1.8879 | 5.5580 | 5.5581 |
| (−0.012, 0.148, −0.493) | 1.8815 | 1.8815 | 5.5835 | 5.5834 |
| (−0.009, 0.177, 0.461) | 1.8755 | 1.8755 | 5.6102 | 5.6102 |
| (0.032, 0.151, 0.476) | 1.8774 | 1.8774 | 5.5691 | 5.5691 |
| (0.059, 0.263, 0.398) | 1.8466 | 1.8462 | 5.6972 | 5.6974 |
| (0.155, −0.019, −0.493) | 1.9149 | 1.9149 | 5.5942 | 5.5943 |
| (0.158, 0.01, 0.461) | 1.9137 | 1.9137 | 5.5968 | 5.5967 |
| (0.199, −0.015, 0.476) | 1.9256 | 1.9257 | 5.6506 | 5.6508 |
| (0.226, 0.097, 0.398) | 1.9166 | 1.9166 | 5.6770 | 5.6771 |
| (0.155, 0.148, −0.493) | 1.8874 | 1.8873 | 5.5789 | 5.5789 |
| (0.158, 0.177, 0.461) | 1.8795 | 1.8797 | 5.6065 | 5.6065 |
| (0.199, 0.151, 0.476) | 1.8952 | 1.8952 | 5.6166 | 5.6165 |
| (0.226, 0.263, 0.398) | 1.8610 | 1.8611 | 5.7282 | 5.7286 |
| (0.322, −0.019, 0.007) | 1.9595 | 1.9594 | 5.9539 | 5.9532 |
| (0.325, 0.01, −0.039) | 1.9582 | 1.9582 | 5.9139 | 5.9153 |
| (0.365, −0.015, −0.024) | 1.9682 | 1.9681 | 5.9801 | 5.9888 |
| (0.392, 0.097, −0.102) | 1.9595 | 1.9595 | 5.9064 | 5.9148 |
| (0.322, −0.019, 0.257) | 1.9585 | 1.9584 | 5.9438 | 5.9445 |
| (0.325, 0.01, 0.211) | 1.9577 | 1.9576 | 5.9518 | 5.9492 |
| (0.365, −0.015, 0.226) | 1.9675 | 1.9673 | 6.0076 | 6.0075 |
| (0.392, 0.097, 0.148) | 1.9597 | 1.9598 | 5.9962 | 5.9950 |
| (0.488, −0.019, 0.007) | 1.9806 | 1.9805 | 6.0971 | 6.0964 |
| (0.491, 0.01, −0.039) | 1.9807 | 1.9806 | 6.0883 | 6.0909 |
| (−0.468, −0.015, −0.024) | 1.9797 | 1.9795 | 6.0842 | 6.0846 |
| (−0.441, 0.097, −0.102) | 1.9730 | 1.9722 | 6.0958 | 6.0808 |
| (0.488, −0.019, 0.257) | 1.9794 | 1.9794 | 6.0488 | 6.0479 |
| (0.491, 0.01, 0.211) | 1.9800 | 1.9799 | 6.0689 | 6.0622 |
| (−0.468, −0.015, 0.226) | 1.9787 | 1.9784 | 6.0080 | 6.0186 |
| (−0.441, 0.097, 0.148) | 1.9732 | 1.9724 | 6.0687 | 6.0623 |
| (0.488, −0.019, −0.493) | 1.9785 | 1.9785 | 6.0156 | 6.0152 |
| (0.491, 0.01, 0.461) | 1.9786 | 1.9786 | 6.0164 | 6.0159 |
| (−0.468, −0.015, 0.476) | 1.9775 | 1.9774 | 5.9921 | 5.9965 |
| (−0.441, 0.097, 0.398) | 1.9719 | 1.9711 | 6.0231 | 6.0178 |

Over all the bands, weighted by how near each level is to its edge, the root mean square miss is 0.4 meV. The series doesn't overshoot the calculated edges.

#### Valleys and band edges

A valley is a minimum of a band's distance from the gap. Minima with a barrier of under 15 meV between them count as one valley, which is placed at a point of symmetry if it holds one, and its depth is that of its lowest point. These lie within 0.3 eV of their edge. Copies are those that symmetry makes, less any that are joined in that way, and more copies or bands hold more carriers at the same energy.

| Carriers | k | Depth (eV) | Copies | Bands |
| --- | --- | --- | --- | --- |
| holes | (0.5, 0, 0) | 0.000 | 1 | 1 |
| holes | (0.5, 0.5, 0) | 0.189 | 1 | 1 |
| electrons | (0, 0, 0.5) | 0.000 | 1 | 1 |

The highest valence band is 0.20 eV wide among the calculated points, and the lowest conduction band 0.59 eV.

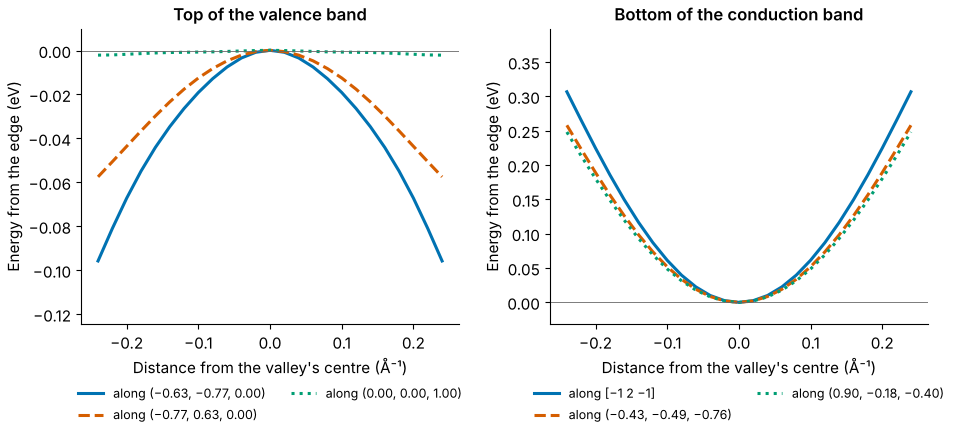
The interpolated bands of ordering F2-123 of Si3SnGeO9 (F2) near each edge, in r²SCAN, along the three principal axes of that side's conductivity. Thick lines are the band at the edge, and thin ones any of the next three that come into view. The two panels have their own scales.

The band at the holes' edge, in eV from that edge, through k = (0.5, 0, 0):

| Distance (Å⁻¹) | Along (−0.63, −0.77, 0.00) | Along (−0.77, 0.63, 0.00) | Along (0.00, 0.00, 1.00) |
| --- | --- | --- | --- |
| −0.24 | −0.0958 | −0.0575 | −0.0021 |
| −0.22 | −0.0810 | −0.0506 | −0.0020 |
| −0.20 | −0.0672 | −0.0436 | −0.0017 |
| −0.18 | −0.0549 | −0.0366 | −0.0014 |
| −0.16 | −0.0441 | −0.0298 | −0.0011 |
| −0.14 | −0.0347 | −0.0234 | −0.0009 |
| −0.12 | −0.0264 | −0.0176 | −0.0008 |
| −0.10 | −0.0191 | −0.0125 | −0.0007 |
| −0.08 | −0.0128 | −0.0082 | −0.0006 |
| −0.06 | −0.0075 | −0.0047 | −0.0004 |
| −0.04 | −0.0034 | −0.0021 | −0.0002 |
| −0.02 | −0.0008 | −0.0005 | 0.0000 |
| 0.00 | 0.0001 | 0.0001 | 0.0001 |
| 0.02 | −0.0008 | −0.0005 | 0.0000 |
| 0.04 | −0.0034 | −0.0021 | −0.0002 |
| 0.06 | −0.0075 | −0.0047 | −0.0004 |
| 0.08 | −0.0128 | −0.0082 | −0.0006 |
| 0.10 | −0.0191 | −0.0125 | −0.0007 |
| 0.12 | −0.0264 | −0.0176 | −0.0008 |
| 0.14 | −0.0347 | −0.0234 | −0.0009 |
| 0.16 | −0.0441 | −0.0298 | −0.0011 |
| 0.18 | −0.0549 | −0.0366 | −0.0014 |
| 0.20 | −0.0672 | −0.0436 | −0.0017 |
| 0.22 | −0.0810 | −0.0506 | −0.0020 |
| 0.24 | −0.0958 | −0.0575 | −0.0021 |

Its rise is its mean move away from the gap at ±0.04 Å⁻¹, and a parabola has m/mₑ = 3.81 eV Å² × k² over that rise. These masses are the fitted series' at this one point, and the next section's average over all the warm carriers. A rise that is smaller than the fit's miss of 0.4 meV gives only a rough one.

| Along | Rise (meV) | Mass (mₑ) |
| --- | --- | --- |
| (−0.63, −0.77, 0.00) | 3.50 | 1.7 |
| (−0.77, 0.63, 0.00) | 2.20 | 2.8 |
| (0.00, 0.00, 1.00) | 0.30 | 20 |

The band at the electrons' edge, in eV from that edge, through k = (0, 0, 0.5):

| Distance (Å⁻¹) | Along [−1 2 −1] | Along (−0.43, −0.49, −0.76) | Along (0.90, −0.18, −0.40) |
| --- | --- | --- | --- |
| −0.24 | 0.3066 | 0.2578 | 0.2480 |
| −0.22 | 0.2651 | 0.2230 | 0.2132 |
| −0.20 | 0.2245 | 0.1889 | 0.1801 |
| −0.18 | 0.1857 | 0.1564 | 0.1488 |
| −0.16 | 0.1495 | 0.1261 | 0.1196 |
| −0.14 | 0.1164 | 0.0983 | 0.0929 |
| −0.12 | 0.0868 | 0.0734 | 0.0690 |
| −0.10 | 0.0611 | 0.0517 | 0.0484 |
| −0.08 | 0.0394 | 0.0334 | 0.0312 |
| −0.06 | 0.0223 | 0.0188 | 0.0176 |
| −0.04 | 0.0098 | 0.0083 | 0.0078 |
| −0.02 | 0.0023 | 0.0019 | 0.0018 |
| 0.00 | −0.0002 | −0.0002 | −0.0002 |
| 0.02 | 0.0023 | 0.0019 | 0.0018 |
| 0.04 | 0.0098 | 0.0083 | 0.0078 |
| 0.06 | 0.0223 | 0.0188 | 0.0176 |
| 0.08 | 0.0394 | 0.0334 | 0.0312 |
| 0.10 | 0.0611 | 0.0517 | 0.0484 |
| 0.12 | 0.0868 | 0.0734 | 0.0690 |
| 0.14 | 0.1164 | 0.0983 | 0.0929 |
| 0.16 | 0.1495 | 0.1261 | 0.1196 |
| 0.18 | 0.1857 | 0.1564 | 0.1488 |
| 0.20 | 0.2245 | 0.1889 | 0.1801 |
| 0.22 | 0.2651 | 0.2230 | 0.2132 |
| 0.24 | 0.3066 | 0.2578 | 0.2480 |

Its rises and masses are found in the same way.

| Along | Rise (meV) | Mass (mₑ) |
| --- | --- | --- |
| [−1 2 −1] | 10.00 | 0.61 |
| (−0.43, −0.49, −0.76) | 8.50 | 0.72 |
| (0.90, −0.18, −0.40) | 8.00 | 0.76 |

#### Effective masses

The mass that counts for conduction averages over every valley and band that the carriers occupy. With one time τ between collisions, σ = ne²τ/m, so the calculated σ/τ and n give the tensor 1/m without any knowledge of τ.

For holes at 300 K, BoltzTraP2 returned these densities and conductivities, with σ/τ in 10¹⁶ S/(m s):

| Fermi level into the band (eV) | Holes per cm³ | xx | xy | xz | yy | yz | zz |
| --- | --- | --- | --- | --- | --- | --- | --- |
| −0.260 | 1.21×10¹⁶ | 0.0102 | 0.0033 | 0.0000 | 0.0115 | 0.0000 | 0.0000 |
| −0.240 | 2.63×10¹⁶ | 0.0222 | 0.0071 | 0.0000 | 0.0250 | −0.0001 | 0.0000 |
| −0.220 | 5.69×10¹⁶ | 0.0481 | 0.0154 | 0.0000 | 0.0543 | −0.0002 | 0.0001 |
| −0.200 | 1.23×10¹⁷ | 0.1042 | 0.0333 | 0.0001 | 0.1176 | −0.0004 | 0.0002 |
| −0.180 | 2.67×10¹⁷ | 0.2259 | 0.0722 | 0.0002 | 0.2548 | −0.0008 | 0.0003 |
| −0.160 | 5.79×10¹⁷ | 0.4893 | 0.1564 | 0.0003 | 0.5521 | −0.0018 | 0.0007 |
| −0.140 | 1.25×10¹⁸ | 1.0592 | 0.3386 | 0.0007 | 1.1953 | −0.0039 | 0.0016 |
| −0.120 | 2.71×10¹⁸ | 2.2896 | 0.7325 | 0.0016 | 2.5848 | −0.0084 | 0.0034 |
| −0.100 | 5.85×10¹⁸ | 4.9332 | 1.5808 | 0.0034 | 5.5737 | −0.0181 | 0.0073 |
| −0.080 | 1.26×10¹⁹ | 10.5564 | 3.3945 | 0.0072 | 11.9481 | −0.0388 | 0.0156 |
| −0.060 | 2.66×10¹⁹ | 22.2695 | 7.2146 | 0.0149 | 25.2998 | −0.0818 | 0.0326 |
| −0.040 | 5.52×10¹⁹ | 45.6651 | 15.0251 | 0.0294 | 52.2823 | −0.1677 | 0.0658 |

Between those rows, the 1.0×10¹⁷ holes per cm³ of a net doping of 10¹⁷ have this σ/τ, in the same unit:

```
    0.084451     0.026980     0.000059
    0.026980     0.095273    -0.000310
    0.000059    -0.000310     0.000125
```

Dividing by ne²/mₑ = 0.2818, also in that unit, gives 1/m in 1/mₑ:

```
    0.29969     0.09574     0.00021
    0.09574     0.33810    -0.00110
    0.00021    -0.00110     0.00044
```

Its principal masses are 2.4 along (0.63, 0.77, 0.00), 4.5 along (0.77, −0.63, 0.00) and over 30 along (0.00, 0.00, 1.00). The conductivity mass of grains side by side is their harmonic mean, 4.70 mₑ. The Fermi level lies 0.205 eV from the edge, inside the gap, where one parabolic band of free electrons would hold 8.88×10¹⁵ per cm³. The density-of-states mass is therefore (1.00×10¹⁷/8.88×10¹⁵)^(2/3) = 5.03 mₑ.

With four different tenths of the k-points left out of the fit, though never the two at the edges, the conductivity mass is 4.643, 4.690, 4.695 and 4.700. Its largest change, 0.058 mₑ, is taken as the error from the sampling.

For electrons at 300 K, BoltzTraP2 returned these densities and conductivities, with σ/τ in 10¹⁶ S/(m s):

| Fermi level into the band (eV) | Electrons per cm³ | xx | xy | xz | yy | yz | zz |
| --- | --- | --- | --- | --- | --- | --- | --- |
| −0.180 | 1.45×10¹⁶ | 0.0504 | 0.0000 | 0.0014 | 0.0603 | −0.0048 | 0.0552 |
| −0.160 | 3.13×10¹⁶ | 0.1092 | −0.0001 | 0.0031 | 0.1306 | −0.0104 | 0.1195 |
| −0.140 | 6.79×10¹⁶ | 0.2366 | −0.0002 | 0.0066 | 0.2828 | −0.0225 | 0.2589 |
| −0.120 | 1.47×10¹⁷ | 0.5119 | −0.0004 | 0.0144 | 0.6118 | −0.0486 | 0.5601 |
| −0.100 | 3.17×10¹⁷ | 1.1052 | −0.0008 | 0.0311 | 1.3208 | −0.1050 | 1.2093 |
| −0.080 | 6.82×10¹⁷ | 2.3753 | −0.0018 | 0.0668 | 2.8387 | −0.2257 | 2.5987 |
| −0.060 | 1.45×10¹⁸ | 5.0568 | −0.0040 | 0.1422 | 6.0435 | −0.4806 | 5.5313 |
| −0.040 | 3.04×10¹⁸ | 10.5638 | −0.0092 | 0.2976 | 12.6253 | −1.0046 | 11.5499 |
| −0.020 | 6.14×10¹⁸ | 21.3114 | −0.0226 | 0.6019 | 25.4715 | −2.0293 | 23.2810 |
| 0.000 | 1.18×10¹⁹ | 40.6330 | −0.0581 | 1.1528 | 48.5691 | −3.8781 | 44.3195 |
| +0.020 | 2.09×10¹⁹ | 71.7766 | −0.1501 | 2.0501 | 85.8098 | −6.8770 | 78.0902 |
| +0.040 | 3.43×10¹⁹ | 116.4830 | −0.3596 | 3.3598 | 139.2940 | −11.2254 | 126.2550 |
| +0.060 | 5.21×10¹⁹ | 174.5680 | −0.7608 | 5.1090 | 208.8360 | −16.9576 | 188.2590 |
| +0.080 | 7.41×10¹⁹ | 244.6730 | −1.4213 | 7.3098 | 292.8670 | −24.0085 | 262.1980 |

Between those rows, the 1.0×10¹⁷ electrons per cm³ of a net doping of 10¹⁷ have this σ/τ, in the same unit:

```
    0.3485    -0.0003     0.0098
   -0.0003     0.4165    -0.0331
    0.0098    -0.0331     0.3813
```

Dividing by ne²/mₑ = 0.2818, also in that unit, gives 1/m in 1/mₑ:

```
    1.237    -0.001     0.035
   -0.001     1.478    -0.117
    0.035    -0.117     1.353
```

Its principal masses are 0.65 along [−1 2 −1], 0.77 along (0.43, 0.49, 0.76) and 0.82 along (0.90, −0.18, −0.40). The conductivity mass of grains side by side is their harmonic mean, 0.737 mₑ. The Fermi level lies 0.130 eV from the edge, inside the gap, where one parabolic band of free electrons would hold 1.64×10¹⁷ per cm³. The density-of-states mass is therefore (1.00×10¹⁷/1.64×10¹⁷)^(2/3) = 0.719 mₑ.

With four different tenths of the k-points left out of the fit, though never the two at the edges, the conductivity mass is 0.7380, 0.7377, 0.7377 and 0.7383. Its largest change, 8.7×10⁻⁴ mₑ, is taken as the error from the sampling. BoltzTraP2's four fits and sums, for both carriers, took 4 s on 4 CPUs (AMD EPYC).

Hotter carriers reach further from the edge, where a band is no longer a parabola and other valleys begin:

| Carriers | T (K) | Lightest | Middle | Heaviest | Conductivity mass | Density-of-states mass |
| --- | --- | --- | --- | --- | --- | --- |
| holes | 300 | 2.40 | 4.52 | over 30 | 4.70 | 5.03 |
| holes | 600 | 2.98 | 7.35 | over 30 | 6.36 | 4.27 |
| holes | 900 | 3.79 | 10.6 | over 30 | 8.38 | 3.79 |
| electrons | 300 | 0.645 | 0.771 | 0.819 | 0.737 | 0.719 |
| electrons | 600 | 0.706 | 0.862 | 0.903 | 0.814 | 0.750 |
| electrons | 900 | 0.805 | 0.995 | 1.08 | 0.946 | 0.793 |

#### The undoped crystal

A band holds carriers as N = 2(m kT/2πħ²)^(3/2) levels at its edge would, with m the density-of-states mass above. Heat then excites nᵢ = √(N_c N_v) exp(−E_g/2kT) of each kind. The gap is 3.527 + 2.409 = 5.936 eV, with the correction from the dielectric-dependent hybrid of r²SCAN, and is kept at its value for atoms at rest. Hybrids differ in how much exact exchange they mix in, and so in the gap. In the calculation of this polymorph's optics, HSE06 widens it by 4.295 − 3.555 = 0.740 eV. That would multiply nᵢ at 300 K by exp((2.409 − 0.740) eV/2kT), which is about 1.0×10¹⁴, and shows how uncertain nᵢ is.

| T (K) | N_c (per cm³) | N_v (per cm³) | E_g/2kT | nᵢ (per cm³) | Fermi level above the valence top (eV) |
| --- | --- | --- | --- | --- | --- |
| 300 | 1.53×10¹⁹ | 2.83×10²⁰ | 114.81 | 9.06×10⁻³¹ | 3.006 |
| 600 | 4.61×10¹⁹ | 6.25×10²⁰ | 57.40 | 1.99×10⁻⁵ | 3.035 |
| 900 | 9.20×10¹⁹ | 9.63×10²⁰ | 38.27 | 7140 | 3.059 |

#### The Hall effect

With one kind of carrier alone, a Hall measurement gives n/r in place of the carriers' density n. With one time between collisions, the factor r is 1 for a single parabolic band, and departs from it where bands are warped or where light and heavy carriers conduct together. The sums were taken on a mesh of 63×63×49. For each carrier, S is the sum of v²(−∂f/∂E) along an axis, in 1/mₑ, and A is that of the slopes times the band's curvature in the plane of two axes, in 1/mₑ². For a field along axis 3, r₃ = A₁₂/(S₁S₂), and likewise for the others. None is given where the carriers would have to move along an axis with a mass over 3, since they would hop. A time that changes with energy would raise r. The fit and these sums took 2 s on 16 CPUs (AMD EPYC).

For electrons, axes 1, 2 and 3 lie along [−1 2 −1], (−0.43, −0.49, −0.76) and (0.90, −0.18, −0.39).

| T (K) | Per cm³ | S₁ | S₂ | S₃ | A₂₃ | A₁₃ | A₁₂ | r₁ | r₂ | r₃ |
| --- | --- | --- | --- | --- | --- | --- | --- | --- | --- | --- |
| 300 | 10¹⁷ | 1.549 | 1.297 | 1.222 | 1.588 | 1.897 | 2.014 | 1.00 | 1.00 | 1.00 |
| 300 | 10¹⁹ | 1.537 | 1.284 | 1.212 | 1.560 | 1.867 | 1.979 | 1.00 | 1.00 | 1.00 |
| 300 | 10²⁰ | 1.440 | 1.182 | 1.131 | 1.343 | 1.635 | 1.710 | 1.00 | 1.00 | 1.00 |
| 600 | 10¹⁷ | 1.414 | 1.154 | 1.115 | 1.317 | 1.604 | 1.669 | 1.02 | 1.02 | 1.02 |
| 600 | 10¹⁹ | 1.404 | 1.144 | 1.107 | 1.297 | 1.583 | 1.644 | 1.02 | 1.02 | 1.02 |
| 600 | 10²⁰ | 1.320 | 1.055 | 1.042 | 1.136 | 1.409 | 1.438 | 1.03 | 1.03 | 1.03 |
| 900 | 10¹⁷ | 1.226 | 0.9673 | 0.9768 | 1.033 | 1.286 | 1.297 | 1.09 | 1.08 | 1.10 |
| 900 | 10¹⁹ | 1.218 | 0.9584 | 0.9702 | 1.019 | 1.270 | 1.279 | 1.10 | 1.08 | 1.10 |
| 900 | 10²⁰ | 1.140 | 0.8800 | 0.9128 | 0.8986 | 1.135 | 1.121 | 1.12 | 1.10 | 1.12 |

### The polymorph's means

Each ordering counts by the share that it stands for at 300 K, among those that have the value.

| Ordering | Share | Holes' mass | Electrons' mass |
| --- | --- | --- | --- |
| F2-1 | 0.057 | 4.14 | 0.700 |
| F2-19 | 0.515 | 4.40 | 0.718 |
| F2-123 | 0.251 | 4.70 | 0.737 |
| Mean | 0.823 | 4.48 | 0.723 |

#### Limits

A mass's error bar is its largest change when a tenth of the k-points is left out of the fit. That covers the sampling alone, and not the functional or the model. Spin–orbit coupling is left out of F2-1, F2-19 and F2-123, though heavy elements make up much of a band edge in the run that relaxed the cell, so that side's mass is uncertain. No Boltzmann mobility of F2-1 is given for holes. The holes' conductivity mass is over 3 electron masses, so they would go only about an atomic spacing between collisions, and band transport doesn't describe them. No Boltzmann mobility of F2-1 is given for electrons. It would need the static permittivity and the elastic constants of this cell from DFT. Whether the crystal can be doped is a question for its defects.

## Thermoelectric transport

The bands are VASP's, in r²SCAN, with a Hubbard U where the polymorph has one.

### Thermoelectric transport in Si3SnGeO9 (F2)

The values are means over the orderings F2-1 (6%), F2-19 (51%) and F2-123 (25%), by the shares that they stand for at 300 K. The other 18% of the polymorph is left out, and may differ. Each is treated as a perfect crystal, so the scattering by disorder among them is left out. The bands, and any rates of scattering, are those of the calculation of the carriers.

### Ordering F2-1

#### From the bands alone

The Seebeck coefficient S is the mean entropy that a carrier takes with it, over its charge. It depends on how the time between collisions changes with energy, and not on its size, so with few carriers, all of one kind, the bands nearly settle it. Rigid bands are filled to each doping. Two simple models show how much it hangs on the scattering: one time for all carriers, and a rate in proportion to the density of states, as sound waves give. σ/τ is the conductivity for each second of that one time. A mean S is tr(σS)/tr σ, in which each direction counts by its conductivity, so off-diagonal terms can put it outside the three entries shown. The second model's rate can turn the sign of S, which is that model's doing and no prediction. Where heat excites about as many carriers as the doping gives, electrons and holes cancel in S, which then hangs on the gap and on the ratio of their times.

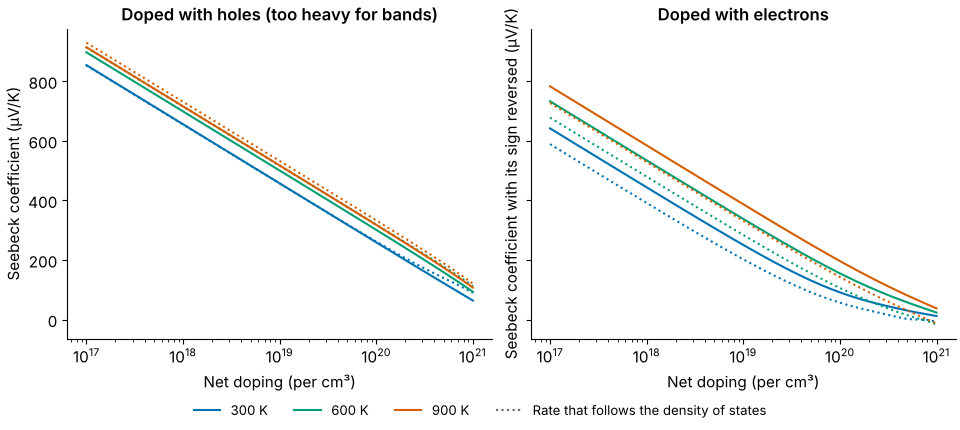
The Seebeck coefficient of ordering F2-1 of Si3SnGeO9 (F2) from its bands alone, for grains side by side. Solid lines give every carrier the same time between collisions, and dotted ones a rate of scattering in proportion to the density of states. Where the carriers are too heavy for bands, the values are only formal.

With holes, which are too heavy for band transport, so that these are formal values, BoltzTraP2's sums give the following, with S in μV/K:

| T (K) | Net doping per cm³ | Fermi level into the band (eV) | S xx | S yy | S zz | Mean S | Mean S in the second model | σ/τ (S/(m s)) |
| --- | --- | --- | --- | --- | --- | --- | --- | --- |
| 300 | 10¹⁷ | −0.206 | +865 | +809 | +819 | +854 | +853 | 6.80×10¹⁴ |
| 300 | 3×10¹⁷ | −0.178 | +770 | +714 | +724 | +760 | +759 | 2.04×10¹⁵ |
| 300 | 10¹⁸ | −0.147 | +666 | +611 | +620 | +656 | +655 | 6.80×10¹⁵ |
| 300 | 3×10¹⁸ | −0.118 | +572 | +516 | +525 | +561 | +560 | 2.04×10¹⁶ |
| 300 | 10¹⁹ | −0.087 | +468 | +412 | +422 | +457 | +457 | 6.79×10¹⁶ |
| 300 | 3×10¹⁹ | −0.058 | +373 | +317 | +327 | +363 | +363 | 2.03×10¹⁷ |
| 300 | 10²⁰ | −0.024 | +270 | +211 | +224 | +259 | +262 | 6.67×10¹⁷ |
| 300 | 3×10²⁰ | +0.013 | +175 | +110 | +126 | +165 | +176 | 1.92×10¹⁸ |
| 300 | 10²¹ | +0.079 | +70 | −6 | −8 | +64 | +90 | 5.56×10¹⁸ |
| 600 | 10¹⁷ | −0.451 | +905 | +843 | +858 | +897 | +914 | 5.78×10¹⁴ |
| 600 | 3×10¹⁷ | −0.394 | +810 | +749 | +764 | +803 | +819 | 1.73×10¹⁵ |
| 600 | 10¹⁸ | −0.332 | +707 | +645 | +660 | +699 | +715 | 5.78×10¹⁵ |
| 600 | 3×10¹⁸ | −0.275 | +612 | +550 | +565 | +604 | +621 | 1.73×10¹⁶ |
| 600 | 10¹⁹ | −0.212 | +508 | +446 | +461 | +500 | +517 | 5.77×10¹⁶ |
| 600 | 3×10¹⁹ | −0.155 | +413 | +351 | +366 | +406 | +422 | 1.73×10¹⁷ |
| 600 | 10²⁰ | −0.089 | +309 | +246 | +262 | +301 | +319 | 5.70×10¹⁷ |
| 600 | 3×10²⁰ | −0.024 | +211 | +147 | +165 | +205 | +223 | 1.66×10¹⁸ |
| 600 | 10²¹ | +0.075 | +98 | +34 | +67 | +93 | +112 | 4.94×10¹⁸ |
| 900 | 10¹⁷ | −0.706 | +920 | +866 | +908 | +914 | +930 | 5.04×10¹⁴ |
| 900 | 3×10¹⁷ | −0.621 | +825 | +772 | +814 | +820 | +835 | 1.51×10¹⁵ |
| 900 | 10¹⁸ | −0.527 | +721 | +668 | +710 | +716 | +731 | 5.04×10¹⁵ |
| 900 | 3×10¹⁸ | −0.442 | +627 | +573 | +615 | +621 | +636 | 1.51×10¹⁶ |
| 900 | 10¹⁹ | −0.348 | +523 | +469 | +512 | +518 | +533 | 5.04×10¹⁶ |
| 900 | 3×10¹⁹ | −0.262 | +428 | +374 | +417 | +423 | +438 | 1.51×10¹⁷ |
| 900 | 10²⁰ | −0.166 | +323 | +269 | +314 | +318 | +333 | 4.98×10¹⁷ |
| 900 | 3×10²⁰ | −0.071 | +225 | +172 | +224 | +221 | +236 | 1.45×10¹⁸ |
| 900 | 10²¹ | +0.060 | +111 | +62 | +148 | +108 | +121 | 4.31×10¹⁸ |

With four different tenths of the k-points left out of the fit, the mean S at 300 K and 10¹⁹ holes per cm³ is +457.5, +457.6, +457.5 and +457.5.

With electrons, BoltzTraP2's sums give the following, with S in μV/K:

| T (K) | Net doping per cm³ | Fermi level into the band (eV) | S xx | S yy | S zz | Mean S | Mean S in the second model | σ/τ (S/(m s)) |
| --- | --- | --- | --- | --- | --- | --- | --- | --- |
| 300 | 10¹⁷ | −0.129 | −642 | −643 | −640 | −642 | −589 | 4.03×10¹⁵ |
| 300 | 3×10¹⁷ | −0.100 | −548 | −548 | −546 | −547 | −495 | 1.21×10¹⁶ |
| 300 | 10¹⁸ | −0.068 | −445 | −445 | −442 | −444 | −392 | 4.03×10¹⁶ |
| 300 | 3×10¹⁸ | −0.039 | −351 | −351 | −349 | −351 | −299 | 1.21×10¹⁷ |
| 300 | 10¹⁹ | −0.003 | −251 | −251 | −249 | −251 | −202 | 4.00×10¹⁷ |
| 300 | 3×10¹⁹ | +0.037 | −167 | −167 | −164 | −166 | −123 | 1.18×10¹⁸ |
| 300 | 10²⁰ | +0.104 | −93 | −92 | −88 | −91 | −57 | 3.76×10¹⁸ |
| 300 | 3×10²⁰ | +0.214 | −49 | −50 | −37 | −46 | −18 | 1.00×10¹⁹ |
| 300 | 10²¹ | +0.412 | −16 | −17 | +21 | −12 | +7 | 2.09×10¹⁹ |
| 600 | 10¹⁷ | −0.314 | −736 | −736 | −724 | −733 | −678 | 3.73×10¹⁵ |
| 600 | 3×10¹⁷ | −0.257 | −641 | −642 | −630 | −638 | −584 | 1.12×10¹⁶ |
| 600 | 10¹⁸ | −0.194 | −538 | −538 | −526 | −535 | −480 | 3.73×10¹⁶ |
| 600 | 3×10¹⁸ | −0.137 | −443 | −444 | −432 | −440 | −386 | 1.12×10¹⁷ |
| 600 | 10¹⁹ | −0.072 | −341 | −342 | −329 | −338 | −284 | 3.70×10¹⁷ |
| 600 | 3×10¹⁹ | −0.007 | −251 | −251 | −237 | −247 | −195 | 1.10×10¹⁸ |
| 600 | 10²⁰ | +0.081 | −160 | −160 | −142 | −155 | −106 | 3.51×10¹⁸ |
| 600 | 3×10²⁰ | +0.199 | −92 | −94 | −61 | −85 | −40 | 9.29×10¹⁸ |
| 600 | 10²¹ | +0.399 | −32 | −30 | +23 | −24 | +16 | 1.95×10¹⁹ |
| 900 | 10¹⁷ | −0.523 | −790 | −790 | −765 | −783 | −727 | 3.33×10¹⁵ |
| 900 | 3×10¹⁷ | −0.438 | −695 | −696 | −670 | −689 | −633 | 9.98×10¹⁵ |
| 900 | 10¹⁸ | −0.344 | −591 | −592 | −566 | −585 | −529 | 3.32×10¹⁶ |
| 900 | 3×10¹⁸ | −0.259 | −497 | −497 | −472 | −490 | −434 | 9.96×10¹⁶ |
| 900 | 10¹⁹ | −0.163 | −394 | −394 | −368 | −387 | −332 | 3.31×10¹⁷ |
| 900 | 3×10¹⁹ | −0.072 | −301 | −302 | −275 | −294 | −239 | 9.79×10¹⁷ |
| 900 | 10²⁰ | +0.040 | −204 | −205 | −174 | −197 | −143 | 3.12×10¹⁸ |
| 900 | 3×10²⁰ | +0.172 | −124 | −125 | −84 | −115 | −64 | 8.23×10¹⁸ |
| 900 | 10²¹ | +0.375 | −47 | −43 | +7 | −38 | +13 | 1.74×10¹⁹ |

With four different tenths of the k-points left out of the fit, the mean S at 300 K and 10¹⁹ electrons per cm³ is −250.9, −251.0, −250.6 and −250.9.

### Ordering F2-19

#### From the bands alone

The Seebeck coefficient S is the mean entropy that a carrier takes with it, over its charge. It depends on how the time between collisions changes with energy, and not on its size, so with few carriers, all of one kind, the bands nearly settle it. Rigid bands are filled to each doping. Two simple models show how much it hangs on the scattering: one time for all carriers, and a rate in proportion to the density of states, as sound waves give. σ/τ is the conductivity for each second of that one time. A mean S is tr(σS)/tr σ, in which each direction counts by its conductivity, so off-diagonal terms can put it outside the three entries shown. The second model's rate can turn the sign of S, which is that model's doing and no prediction. Where heat excites about as many carriers as the doping gives, electrons and holes cancel in S, which then hangs on the gap and on the ratio of their times.

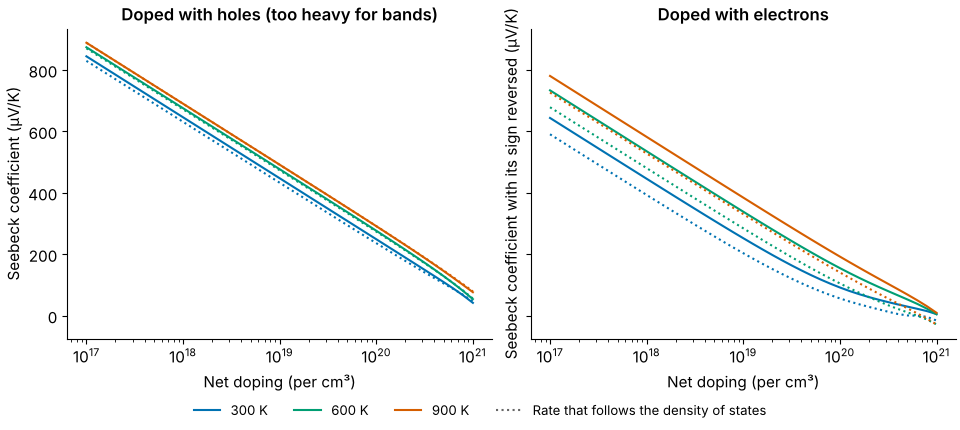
The Seebeck coefficient of ordering F2-19 of Si3SnGeO9 (F2) from its bands alone, for grains side by side. Solid lines give every carrier the same time between collisions, and dotted ones a rate of scattering in proportion to the density of states. Where the carriers are too heavy for bands, the values are only formal.

With holes, which are too heavy for band transport, so that these are formal values, BoltzTraP2's sums give the following, with S in μV/K:

| T (K) | Net doping per cm³ | Fermi level into the band (eV) | S xx | S yy | S zz | Mean S | Mean S in the second model | σ/τ (S/(m s)) |
| --- | --- | --- | --- | --- | --- | --- | --- | --- |
| 300 | 10¹⁷ | −0.204 | +822 | +850 | +796 | +845 | +830 | 6.40×10¹⁴ |
| 300 | 3×10¹⁷ | −0.176 | +728 | +755 | +701 | +750 | +735 | 1.92×10¹⁵ |
| 300 | 10¹⁸ | −0.145 | +624 | +652 | +598 | +646 | +631 | 6.40×10¹⁵ |
| 300 | 3×10¹⁸ | −0.116 | +529 | +557 | +503 | +551 | +537 | 1.92×10¹⁶ |
| 300 | 10¹⁹ | −0.085 | +425 | +453 | +400 | +448 | +433 | 6.38×10¹⁶ |
| 300 | 3×10¹⁹ | −0.056 | +330 | +358 | +306 | +353 | +339 | 1.91×10¹⁷ |
| 300 | 10²⁰ | −0.022 | +225 | +254 | +205 | +249 | +236 | 6.24×10¹⁷ |
| 300 | 3×10²⁰ | +0.015 | +126 | +158 | +118 | +154 | +145 | 1.77×10¹⁸ |
| 300 | 10²¹ | +0.080 | +6 | +38 | +7 | +42 | +47 | 4.64×10¹⁸ |
| 600 | 10¹⁷ | −0.449 | +851 | +876 | +855 | +874 | +871 | 4.69×10¹⁴ |
| 600 | 3×10¹⁷ | −0.393 | +757 | +781 | +761 | +779 | +776 | 1.41×10¹⁵ |
| 600 | 10¹⁸ | −0.330 | +653 | +677 | +657 | +676 | +672 | 4.69×10¹⁵ |
| 600 | 3×10¹⁸ | −0.273 | +558 | +582 | +562 | +581 | +577 | 1.41×10¹⁶ |
| 600 | 10¹⁹ | −0.211 | +454 | +479 | +458 | +477 | +474 | 4.68×10¹⁶ |
| 600 | 3×10¹⁹ | −0.153 | +359 | +383 | +364 | +382 | +379 | 1.40×10¹⁷ |
| 600 | 10²⁰ | −0.088 | +253 | +278 | +260 | +277 | +274 | 4.56×10¹⁷ |
| 600 | 3×10²⁰ | −0.023 | +153 | +178 | +166 | +178 | +176 | 1.29×10¹⁸ |
| 600 | 10²¹ | +0.072 | +28 | +53 | +71 | +54 | +56 | 3.22×10¹⁸ |
| 900 | 10¹⁷ | −0.706 | +868 | +890 | +909 | +889 | +889 | 3.56×10¹⁴ |
| 900 | 3×10¹⁷ | −0.621 | +773 | +796 | +814 | +794 | +794 | 1.07×10¹⁵ |
| 900 | 10¹⁸ | −0.527 | +670 | +692 | +711 | +690 | +690 | 3.56×10¹⁵ |
| 900 | 3×10¹⁸ | −0.442 | +575 | +597 | +616 | +596 | +595 | 1.07×10¹⁶ |
| 900 | 10¹⁹ | −0.348 | +471 | +493 | +512 | +492 | +492 | 3.55×10¹⁶ |
| 900 | 3×10¹⁹ | −0.262 | +376 | +398 | +418 | +397 | +397 | 1.06×10¹⁷ |
| 900 | 10²⁰ | −0.166 | +270 | +293 | +316 | +292 | +292 | 3.45×10¹⁷ |
| 900 | 3×10²⁰ | −0.072 | +171 | +195 | +226 | +193 | +194 | 9.72×10¹⁷ |
| 900 | 10²¹ | +0.056 | +52 | +80 | +149 | +77 | +80 | 2.48×10¹⁸ |

With four different tenths of the k-points left out of the fit, the mean S at 300 K and 10¹⁹ holes per cm³ is +448.4, +447.9, +448.5 and +447.6.

With electrons, BoltzTraP2's sums give the following, with S in μV/K:

| T (K) | Net doping per cm³ | Fermi level into the band (eV) | S xx | S yy | S zz | Mean S | Mean S in the second model | σ/τ (S/(m s)) |
| --- | --- | --- | --- | --- | --- | --- | --- | --- |
| 300 | 10¹⁷ | −0.129 | −644 | −645 | −642 | −644 | −591 | 3.92×10¹⁵ |
| 300 | 3×10¹⁷ | −0.101 | −550 | −551 | −547 | −549 | −496 | 1.18×10¹⁶ |
| 300 | 10¹⁸ | −0.069 | −446 | −447 | −444 | −446 | −393 | 3.92×10¹⁶ |
| 300 | 3×10¹⁸ | −0.039 | −353 | −354 | −350 | −352 | −301 | 1.17×10¹⁷ |
| 300 | 10¹⁹ | −0.004 | −253 | −254 | −250 | −252 | −204 | 3.89×10¹⁷ |
| 300 | 3×10¹⁹ | +0.036 | −168 | −169 | −165 | −168 | −124 | 1.15×10¹⁸ |
| 300 | 10²⁰ | +0.102 | −93 | −94 | −88 | −92 | −56 | 3.64×10¹⁸ |
| 300 | 3×10²⁰ | +0.209 | −50 | −53 | −33 | −46 | −15 | 9.51×10¹⁸ |
| 300 | 10²¹ | +0.399 | −4 | −14 | +27 | −5 | +16 | 1.86×10¹⁹ |
| 600 | 10¹⁷ | −0.315 | −736 | −740 | −723 | −734 | −679 | 3.59×10¹⁵ |
| 600 | 3×10¹⁷ | −0.258 | −642 | −645 | −628 | −639 | −584 | 1.08×10¹⁶ |
| 600 | 10¹⁸ | −0.196 | −538 | −542 | −525 | −535 | −481 | 3.59×10¹⁶ |
| 600 | 3×10¹⁸ | −0.138 | −444 | −447 | −430 | −441 | −386 | 1.07×10¹⁷ |
| 600 | 10¹⁹ | −0.073 | −342 | −345 | −328 | −339 | −285 | 3.56×10¹⁷ |
| 600 | 3×10¹⁹ | −0.009 | −251 | −254 | −236 | −248 | −195 | 1.05×10¹⁸ |
| 600 | 10²⁰ | +0.078 | −159 | −163 | −139 | −155 | −105 | 3.35×10¹⁸ |
| 600 | 3×10²⁰ | +0.193 | −89 | −96 | −56 | −83 | −37 | 8.69×10¹⁸ |
| 600 | 10²¹ | +0.389 | −3 | −18 | +38 | −5 | +28 | 1.66×10¹⁹ |
| 900 | 10¹⁷ | −0.526 | −785 | −791 | −761 | −781 | −727 | 3.14×10¹⁵ |
| 900 | 3×10¹⁷ | −0.441 | −690 | −697 | −666 | −686 | −632 | 9.43×10¹⁵ |
| 900 | 10¹⁸ | −0.347 | −586 | −593 | −562 | −582 | −528 | 3.14×10¹⁶ |
| 900 | 3×10¹⁸ | −0.261 | −492 | −499 | −468 | −488 | −434 | 9.41×10¹⁶ |
| 900 | 10¹⁹ | −0.166 | −389 | −395 | −364 | −385 | −331 | 3.12×10¹⁷ |
| 900 | 3×10¹⁹ | −0.075 | −296 | −303 | −270 | −291 | −238 | 9.23×10¹⁷ |
| 900 | 10²⁰ | +0.036 | −197 | −205 | −169 | −193 | −141 | 2.92×10¹⁸ |
| 900 | 3×10²⁰ | +0.166 | −112 | −122 | −76 | −108 | −60 | 7.56×10¹⁸ |
| 900 | 10²¹ | +0.373 | −8 | −23 | +32 | −10 | +28 | 1.44×10¹⁹ |

With four different tenths of the k-points left out of the fit, the mean S at 300 K and 10¹⁹ electrons per cm³ is −252.6, −252.6, −252.4 and −252.8.

### Ordering F2-123

#### From the bands alone

The Seebeck coefficient S is the mean entropy that a carrier takes with it, over its charge. It depends on how the time between collisions changes with energy, and not on its size, so with few carriers, all of one kind, the bands nearly settle it. Rigid bands are filled to each doping. Two simple models show how much it hangs on the scattering: one time for all carriers, and a rate in proportion to the density of states, as sound waves give. σ/τ is the conductivity for each second of that one time. A mean S is tr(σS)/tr σ, in which each direction counts by its conductivity, so off-diagonal terms can put it outside the three entries shown. The second model's rate can turn the sign of S, which is that model's doing and no prediction. Where heat excites about as many carriers as the doping gives, electrons and holes cancel in S, which then hangs on the gap and on the ratio of their times.

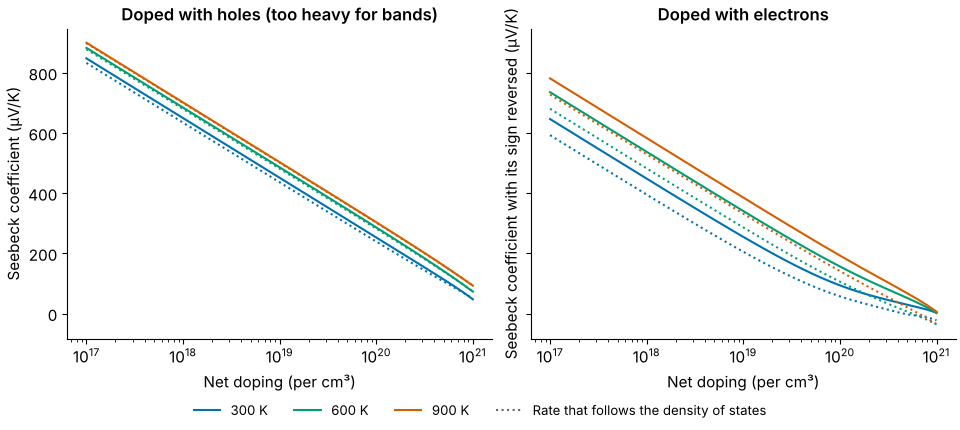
The Seebeck coefficient of ordering F2-123 of Si3SnGeO9 (F2) from its bands alone, for grains side by side. Solid lines give every carrier the same time between collisions, and dotted ones a rate of scattering in proportion to the density of states. Where the carriers are too heavy for bands, the values are only formal.

With holes, which are too heavy for band transport, so that these are formal values, BoltzTraP2's sums give the following, with S in μV/K:

| T (K) | Net doping per cm³ | Fermi level into the band (eV) | S xx | S yy | S zz | Mean S | Mean S in the second model | σ/τ (S/(m s)) |
| --- | --- | --- | --- | --- | --- | --- | --- | --- |
| 300 | 10¹⁷ | −0.205 | +831 | +856 | +823 | +848 | +833 | 5.99×10¹⁴ |
| 300 | 3×10¹⁷ | −0.177 | +736 | +761 | +728 | +753 | +738 | 1.80×10¹⁵ |
| 300 | 10¹⁸ | −0.146 | +632 | +657 | +625 | +650 | +634 | 5.99×10¹⁵ |
| 300 | 3×10¹⁸ | −0.117 | +538 | +563 | +530 | +555 | +540 | 1.80×10¹⁶ |
| 300 | 10¹⁹ | −0.086 | +434 | +459 | +427 | +451 | +436 | 5.98×10¹⁶ |
| 300 | 3×10¹⁹ | −0.057 | +339 | +364 | +334 | +356 | +342 | 1.79×10¹⁷ |
| 300 | 10²⁰ | −0.023 | +234 | +260 | +235 | +253 | +239 | 5.86×10¹⁷ |
| 300 | 3×10²⁰ | +0.014 | +137 | +165 | +151 | +158 | +147 | 1.67×10¹⁸ |
| 300 | 10²¹ | +0.078 | +22 | +47 | +58 | +47 | +50 | 4.45×10¹⁸ |
| 600 | 10¹⁷ | −0.452 | +865 | +887 | +902 | +883 | +878 | 4.43×10¹⁴ |
| 600 | 3×10¹⁷ | −0.395 | +771 | +793 | +807 | +788 | +784 | 1.33×10¹⁵ |
| 600 | 10¹⁸ | −0.333 | +667 | +689 | +704 | +684 | +680 | 4.43×10¹⁵ |
| 600 | 3×10¹⁸ | −0.276 | +572 | +594 | +609 | +590 | +585 | 1.33×10¹⁶ |
| 600 | 10¹⁹ | −0.213 | +468 | +490 | +505 | +486 | +481 | 4.42×10¹⁶ |
| 600 | 3×10¹⁹ | −0.156 | +373 | +395 | +411 | +391 | +386 | 1.32×10¹⁷ |
| 600 | 10²⁰ | −0.091 | +268 | +290 | +308 | +286 | +282 | 4.32×10¹⁷ |
| 600 | 3×10²⁰ | −0.026 | +170 | +192 | +217 | +188 | +186 | 1.22×10¹⁸ |
| 600 | 10²¹ | +0.066 | +55 | +76 | +126 | +73 | +74 | 3.20×10¹⁸ |
| 900 | 10¹⁷ | −0.711 | +885 | +904 | +944 | +900 | +898 | 3.36×10¹⁴ |
| 900 | 3×10¹⁷ | −0.626 | +790 | +809 | +849 | +805 | +804 | 1.01×10¹⁵ |
| 900 | 10¹⁸ | −0.533 | +687 | +705 | +746 | +702 | +700 | 3.36×10¹⁵ |
| 900 | 3×10¹⁸ | −0.448 | +592 | +611 | +651 | +607 | +605 | 1.01×10¹⁶ |
| 900 | 10¹⁹ | −0.354 | +488 | +507 | +547 | +503 | +501 | 3.36×10¹⁶ |
| 900 | 3×10¹⁹ | −0.268 | +393 | +412 | +453 | +408 | +407 | 1.00×10¹⁷ |
| 900 | 10²⁰ | −0.172 | +288 | +307 | +350 | +303 | +302 | 3.28×10¹⁷ |
| 900 | 3×10²⁰ | −0.079 | +191 | +210 | +257 | +206 | +205 | 9.30×10¹⁷ |
| 900 | 10²¹ | +0.044 | +78 | +98 | +159 | +92 | +93 | 2.48×10¹⁸ |

With four different tenths of the k-points left out of the fit, the mean S at 300 K and 10¹⁹ holes per cm³ is +451.6, +452.0, +452.5 and +450.6.

With electrons, BoltzTraP2's sums give the following, with S in μV/K:

| T (K) | Net doping per cm³ | Fermi level into the band (eV) | S xx | S yy | S zz | Mean S | Mean S in the second model | σ/τ (S/(m s)) |
| --- | --- | --- | --- | --- | --- | --- | --- | --- |
| 300 | 10¹⁷ | −0.130 | −647 | −647 | −645 | −646 | −593 | 3.82×10¹⁵ |
| 300 | 3×10¹⁷ | −0.101 | −552 | −553 | −550 | −552 | −498 | 1.15×10¹⁶ |
| 300 | 10¹⁸ | −0.070 | −449 | −449 | −447 | −448 | −395 | 3.82×10¹⁶ |
| 300 | 3×10¹⁸ | −0.040 | −356 | −356 | −353 | −355 | −303 | 1.14×10¹⁷ |
| 300 | 10¹⁹ | −0.005 | −256 | −256 | −253 | −255 | −205 | 3.79×10¹⁷ |
| 300 | 3×10¹⁹ | +0.034 | −171 | −171 | −168 | −170 | −126 | 1.12×10¹⁸ |
| 300 | 10²⁰ | +0.100 | −95 | −95 | −90 | −93 | −57 | 3.53×10¹⁸ |
| 300 | 3×10²⁰ | +0.203 | −51 | −51 | −36 | −47 | −15 | 9.15×10¹⁸ |
| 300 | 10²¹ | +0.383 | −8 | −6 | +25 | −3 | +23 | 1.70×10¹⁹ |
| 600 | 10¹⁷ | −0.317 | −740 | −740 | −727 | −736 | −680 | 3.46×10¹⁵ |
| 600 | 3×10¹⁷ | −0.260 | −645 | −645 | −633 | −641 | −586 | 1.04×10¹⁶ |
| 600 | 10¹⁸ | −0.198 | −541 | −541 | −529 | −537 | −482 | 3.46×10¹⁶ |
| 600 | 3×10¹⁸ | −0.140 | −447 | −447 | −435 | −443 | −388 | 1.04×10¹⁷ |
| 600 | 10¹⁹ | −0.075 | −345 | −345 | −332 | −341 | −286 | 3.43×10¹⁷ |
| 600 | 3×10¹⁹ | −0.011 | −254 | −254 | −240 | −249 | −196 | 1.01×10¹⁸ |
| 600 | 10²⁰ | +0.074 | −162 | −162 | −144 | −156 | −106 | 3.21×10¹⁸ |
| 600 | 3×10²⁰ | +0.187 | −92 | −91 | −61 | −83 | −35 | 8.25×10¹⁸ |
| 600 | 10²¹ | +0.373 | −9 | −6 | +33 | −2 | +36 | 1.50×10¹⁹ |
| 900 | 10¹⁷ | −0.529 | −789 | −788 | −766 | −782 | −728 | 2.98×10¹⁵ |
| 900 | 3×10¹⁷ | −0.444 | −694 | −693 | −671 | −687 | −633 | 8.93×10¹⁵ |
| 900 | 10¹⁸ | −0.350 | −590 | −590 | −567 | −583 | −529 | 2.98×10¹⁶ |
| 900 | 3×10¹⁸ | −0.265 | −496 | −495 | −473 | −489 | −435 | 8.91×10¹⁶ |
| 900 | 10¹⁹ | −0.170 | −393 | −392 | −369 | −385 | −332 | 2.96×10¹⁷ |
| 900 | 3×10¹⁹ | −0.079 | −300 | −299 | −275 | −292 | −239 | 8.73×10¹⁷ |
| 900 | 10²⁰ | +0.031 | −201 | −200 | −174 | −193 | −141 | 2.75×10¹⁸ |
| 900 | 3×10²⁰ | +0.159 | −116 | −115 | −82 | −107 | −58 | 7.04×10¹⁸ |
| 900 | 10²¹ | +0.358 | −14 | −11 | +27 | −6 | +35 | 1.29×10¹⁹ |

With four different tenths of the k-points left out of the fit, the mean S at 300 K and 10¹⁹ electrons per cm³ is −255.1, −254.9, −254.8 and −255.0.

#### Limits

The error bar on a Seebeck coefficient from the bands alone is its largest change when a tenth of the k-points is left out of the fit. That covers the sampling alone, and not the functional or the model. Spin–orbit coupling is left out of F2-1, F2-19 and F2-123, though heavy elements make up much of a band edge in the run that relaxed the cell, so that side's mass is uncertain. No power factor of F2-1 is given for holes. The holes' conductivity mass is over 3 electron masses, so they would go only about an atomic spacing between collisions, and band transport doesn't describe them. No power factor of F2-1 is given for electrons. It would need the static permittivity and the elastic constants of this cell from DFT. The holes are so heavy that they may hop, and the Seebeck coefficient of a band then doesn't apply. The bands are taken as rigid, and as they are at 0 K. Whether the crystal can be doped so far, or survives these temperatures, isn't decided here.
